# Simulated properties of MnAg2B12O21, polymorph S1 (part 2 of 2)

The nominal charges in MnAg2B12O21 are Mn +2, Ag +2, B +3 and O -2. A structure search gave the polymorphs and their orderings their names. “The learned potential” is the interatomic potential of that search. PET-MAD and PET-OMat are open learned potentials, and are named wherever they're used. These logs supplement a report on the compound, whose other calculations supply the inputs that aren't derived here.

S1, an ordered state, as relaxed in r²SCAN+rVV10 with no U, in fractional coordinates:
P-3; a 9.359, b 9.359, c 4.757, α 90.0, β 90.0, γ 120.0
Mn 1a 0.000 0.000 0.000
Ag 2d 0.667 0.333 0.576
B 6g 0.182 0.864 0.961
B 6g 0.598 0.990 0.700
O 6g 0.313 0.877 0.131
O 6g 0.397 0.151 0.268
O 6g 0.209 0.028 0.858
O 3f 0.500 0.000 0.500
Mn has 6 O at 1.96 Å; Ag has 9 O at 2.50–2.73 Å; B has 3 or 4 O at 1.35–1.54 Å.
By those neighbours, no two Mn share an anion; the Ag polyhedra share corners with one another and form sheets; the B polyhedra share corners with one another and form a three-dimensional network. All the bonds between cations and anions together form a three-dimensional network.

A calculation below may use another cell or other axes, or relax the structure again.

## Native point defects in polymorph S1 of MnAg₂B₁₂O₂₁

### The set-up

The host is state S1. Its space group is P-3, with 36 atoms in its smallest cell.

Each defect is put in a supercell of 108 atoms, whose edges are 10.50, 10.50 and 10.50 Å and whose angles are 101.1°, 101.1° and 101.1°. A defect lies 10.50 Å from its nearest image. The supercell's vectors are the rows (1, 1, 0), (1, 0, 1) and (1, −1, −1) in the small cell's. The cell is held at the perfect crystal's size and shape, as suits a dilute defect, and all the atoms move, with no symmetry imposed.

The energies are from VASP in r²SCAN+rVV10, with plane waves to 420 eV and lighter PAW datasets than the crystal's own relaxation had, as is usual for supercells. The supercell has one k-point, (0.230, −0.230, −0.250), chosen so that the waves of the shortest lattice vectors are small there, which is meant to average a defect level's dispersion. A second point, (0.230, 0.187, 0.250), is used to measure the error of that choice. VASP's output for the small cell, with these settings, ended as follows.

```
       N       E                     dE             d eps       ncg     rms          rms(c)
...
DAV:  15    -0.346582254696E+03    0.83829E-02   -0.14648E-02  8390   0.757E-01    0.216E+00
DAV:  16    -0.346578742807E+03    0.35119E-02   -0.35098E-03  8040   0.261E-01    0.172E+00
DAV:  17    -0.346574048762E+03    0.46940E-02   -0.23098E-03  8660   0.391E-01    0.108E+00
DAV:  18    -0.346572838862E+03    0.12099E-02   -0.11736E-03  8700   0.167E-01    0.820E-01
DAV:  19    -0.346571643766E+03    0.11951E-02   -0.42227E-04  9640   0.151E-01    0.569E-01
DAV:  20    -0.346571169107E+03    0.47466E-03   -0.43675E-04  8440   0.873E-02    0.466E-01
DAV:  21    -0.346571070963E+03    0.98144E-04   -0.46917E-05  6830   0.231E-02    0.447E-01
DAV:  22    -0.346571080024E+03   -0.90611E-05   -0.27219E-06  4420   0.570E-03
   1 F= -.34657108E+03 E0= -.34657108E+03  d E =-.497975E-15  mag=     2.9943

  free  energy   TOTEN  =      -346.57108002 eV
  energy  without entropy=     -346.57108002  energy(sigma->0) =     -346.57108002
```

The perfect supercell's runs took 6 min of wall time on 16 CPU cores. VASP's last iterations for it, and its energy in eV, were these.

```
       N       E                     dE             d eps       ncg     rms          rms(c)
...
DAV:  22    -0.103970646327E+04   -0.32884E-03   -0.39509E-05   672   0.177E-02    0.127E+00
DAV:  23    -0.103970236092E+04    0.41024E-02   -0.29189E-03  1192   0.216E-01    0.769E-01
DAV:  24    -0.103970124910E+04    0.11118E-02   -0.15012E-03   888   0.107E-01    0.564E-01
DAV:  25    -0.103970050576E+04    0.74334E-03   -0.54163E-04   832   0.914E-02    0.387E-01
DAV:  26    -0.103969991907E+04    0.58669E-03   -0.95590E-04   920   0.113E-01    0.184E-01
DAV:  27    -0.103969986540E+04    0.53662E-04   -0.45765E-04   768   0.521E-02
   1 F= -.10396999E+04 E0= -.10396999E+04  d E =-.367064E-13  mag=     8.9918

  free  energy   TOTEN  =     -1039.69986540 eV
  energy  without entropy=    -1039.69986540  energy(sigma->0) =    -1039.69986540
```

With the second sampling of k, which measures the error of the first, it gave this.

```
   1 F= -.10396811E+04 E0= -.10396811E+04  d E =-.491775E-47  mag=     9.0000
```

Its levels round the gap, in eV, were these.

```
 spin component 1
 k-point     1 :       0.2300   -0.2300   -0.2500
  band No.  band energies     occupation
    295       1.7837      1.00000
    296       1.7962      1.00000
    297       1.8424      1.00000
    298       1.8564      1.00000
    299       1.8591      1.00000
    300       1.8929      1.00000
    301       2.5239      0.00000
    302       2.5278      0.00000
    303       2.5336      0.00000
    304       2.5359      0.00000
    305       2.5524      0.00000
    306       2.5532      0.00000
 spin component 2
 k-point     1 :       0.2300   -0.2300   -0.2500
  band No.  band energies     occupation
    286       1.7597      1.00000
    287       1.7715      1.00000
    288       1.8211      1.00000
    289       1.8266      1.00000
    290       1.8385      1.00000
    291       1.8716      1.00000
    292       3.7933      0.00000
    293       3.8611      0.00000
    294       3.9236      0.00000
    295       3.9785      0.00000
    296       3.9787      0.00000
    297       3.9808      0.00000
```

It printed this electrostatic potential at each atom, as an electron's energy in eV. Its atoms are B 1 to 36, O 37 to 99, Mn 100 to 102 and Ag 103 to 108.

```
       1 -32.2716       2 -32.2717       3 -32.2715       4 -32.2719       5 -32.2718
       6 -32.2715       7 -32.1673       8 -32.1681       9 -32.1681      10 -32.1673
      11 -32.1675      12 -32.1676      13 -32.2717      14 -32.2716      15 -32.2714
      16 -32.2718      17 -32.2719      18 -32.2714      19 -32.1673      20 -32.1681
      21 -32.1682      22 -32.1672      23 -32.1676      24 -32.1675      25 -32.2716
      26 -32.2717      27 -32.2714      28 -32.2719      29 -32.2719      30 -32.2714
      31 -32.1673      32 -32.1681      33 -32.1681      34 -32.1673      35 -32.1676
      36 -32.1676      37 -76.6772      38 -76.6782      39 -76.6781      40 -76.6772
      41 -76.6791      42 -76.6790      43 -76.6029      44 -76.6026      45 -76.6027
      46 -76.6028      47 -76.6047      48 -76.6047      49 -77.2250      50 -77.2251
      51 -77.2249      52 -77.2249      53 -77.2249      54 -77.2248      55 -77.1145
      56 -77.1163      57 -77.1181      58 -76.6772      59 -76.6781      60 -76.6783
      61 -76.6772      62 -76.6790      63 -76.6792      64 -76.6028      65 -76.6028
      66 -76.6026      67 -76.6029      68 -76.6047      69 -76.6047      70 -77.2248
      71 -77.2249      72 -77.2249      73 -77.2249      74 -77.2250      75 -77.2249
      76 -77.1144      77 -77.1164      78 -77.1182      79 -76.6772      80 -76.6783
      81 -76.6782      82 -76.6772      83 -76.6791      84 -76.6790      85 -76.6029
      86 -76.6027      87 -76.6028      88 -76.6029      89 -76.6047      90 -76.6048
      91 -77.2247      92 -77.2250      93 -77.2250      94 -77.2250      95 -77.2250
      96 -77.2247      97 -77.1144      98 -77.1163      99 -77.1182     100 -79.8881
     101 -79.8883     102 -79.8883     103 -78.4676     104 -78.4674     105 -78.4675
     106 -78.4677     107 -78.4677     108 -78.4675
```

With these settings the largest force in the small cell was 0.159 eV/Å, so its atoms were relaxed again, which left 0.027 eV/Å on a 5×3×3 mesh. All the work on the small cell took 11 min of wall time on 60 CPU cores. The perfect supercell's energy is −1039.6999 eV, or −9.6269 eV per atom, against −346.5711/36 = −9.6270 from the small cell on that mesh. Defects are compared with the perfect supercell, and the second sampling shows how much of that difference cancels. The ions' moments start parallel. A Hubbard term is added, with U − J = 1.6 eV on the d shell of Mn (fitted so that the shell has HSE06's moment), in the crystal and in every phase that holds that element.

A defect's formation energy is

E_f = E_defect − E_perfect + E_corr − Σ n_i μ_i + q (E_v + E_F),

where n_i atoms of element i are added from a reservoir at the chemical potential μ_i, q is the defect's charge, E_v is the top of the valence band, E_F is the Fermi level above it, and E_corr removes what the charge owes to the cell's finite size. The sections that follow find each term.

### The band edges and the screening

These are the small cell's levels, in eV, at the k-points that hold the valence band's top and the conduction band's bottom.

```
 spin component 1
 k-point    10 :       0.2000    0.3333    0.3333
  band No.  band energies     occupation
     97       1.7417      1.00000
     98       1.7417      1.00000
     99       1.7567      1.00000
    100       1.9813      1.00000
    101       2.5340      0.00000
    102       2.5340      0.00000
    103       7.3409      0.00000

 spin component 1
 k-point     1 :       0.0000    0.0000    0.0000
  band No.  band energies     occupation
     98       1.7498      1.00000
     99       1.8333      1.00000
    100       1.8333      1.00000
    101       2.4854      0.00000
    102       2.4854      0.00000
    103       6.3058      0.00000
    104       8.0087      0.00000
```

In the small cell the valence band's top is at 1.981 eV and the conduction band's bottom at 2.485 eV, from the cell's mean electrostatic potential. That is a gap of 0.50 eV with the Hubbard term, against 0.89 eV with the fuller PAW datasets and cutoff of the crystal's own relaxation and no such term, where the spins were also parallel.

The edges aren't shifted to a hybrid functional's here, so E_v = 1.981 eV and the gap of 0.50 eV are those of r²SCAN+rVV10+U. The calculation of the optical properties, which has its error bar, gave this polymorph an HSE06 gap of 2.02 eV, 1.52 eV wider than the one used here. So a level's distance from an edge may be off by about that much, and the free carriers are probably overcounted.

A charged defect is screened by both the electrons and the relaxed ions, so its correction needs the static permittivity.

The tensor is the one that DFT gave for this polymorph's dielectric response, and its principal values are 4.8, 6.7 and 6.7.

| Static permittivity | x | y | z |
|---|---|---|---|
| x | 6.65 | 0.00 | 0.00 |
| y | 0.00 | 6.65 | 0.00 |
| z | 0.00 | 0.00 | 4.80 |

### The chemical potentials

The potentials must add up to the crystal's energy, and mustn't be so high that another phase would grow instead. From the competing phases that the structure search had relaxed in its learned potential, those that bound this region were picked, with the pure elements, and calculated with the supercells' settings. Each takes the form that that potential puts lowest at 0 K, or a nearly equal one, so molecular elements are solids or lone molecules with no thermal energy. A U suits ions and not metals, so the pure metals that have one, and their alloys, may be far too high, the more so if they ran without moments. That shifts their Δμ and every value against the pure elements, but cancels under any condition that those phases don't bound. A phase whose cell had already been relaxed in DFT, for the crystal's stability, keeps that cell, and only its atoms move. A large or difficult phase's cell was relaxed in the machine-learned potential that the table names, and only its atoms in DFT.

VASP's last line for each phase is this, with the cell that it's for.

```
Mn12Ag16O32     1 F= -.76063487E+03 E0= -.76063487E+03  d E =-.153671E-61  mag=    35.9973
O4Mn2           1 F= -.62004753E+02 E0= -.62004753E+02  d E =-.120469E-13  mag=     6.0000
B32O56Mn8       1 F= -.91233374E+03 E0= -.91233374E+03  d E =-.629155E-63  mag=    40.0000
Ag1Mn4O8        1 F= -.14531870E+03 E0= -.14530778E+03  d E =-.218323E-01  mag=    12.9995
Mn29            1 F= -.38095775E+03 E0= -.38090442E+03  d E =-.106646E+00  mag=   111.8494
B6O9            1 F= -.13424456E+03 E0= -.13424456E+03  d E =-.368234E-19
Ag12B20O36      1 F= -.74050742E+03 E0= -.74050742E+03  d E =-.488192E-15
B12O20Ag4       1 F= -.36655026E+03 E0= -.36655026E+03  d E =-.348355E-18
Ag1             1 F= -.21035940E+02 E0= -.21035164E+02  d E =-.155172E-02
B12             1 F= -.87849406E+02 E0= -.87849406E+02  d E =-.232742E-17
O2              1 F= -.11352063E+02 E0= -.11352063E+02  d E =-.307837E-23  mag=     2.0000
```

A phase's energy is its E0 over its atoms, and its formation energy is that less the pure elements' in the same proportions. For the crystal that is −9.6270 − (0.0278 × (−13.1346) + 0.0556 × (−21.0352) + 0.3333 × (−7.3208) + 0.5833 × (−5.6760)) = −2.342 eV per atom.

| Phase | Space group | Energy (eV/atom) | Formation energy (eV/atom) | In the learned potential | Source | Wall time |
|---|---|---|---|---|---|---|
| Mn₃Ag₄O₈ | R32 | −12.6772 | −1.414 | −1.140 | DFT, in PET-MAD's cell | 18 min on 60 CPU cores, with the cell held |
| MnO₂ | Pnnm | −10.3341 | −2.172 | −1.793 | DFT | 2 min on 16 CPU cores, with the cell held |
| MnB₄O₇ | Pbca | −9.5035 | −2.658 | −2.627 | DFT | 59 min on 60 CPU cores, with the cell held |
| Mn₄AgO₈ | I4/m | −11.1775 | −2.025 | −1.658 | DFT | 75 min on 16 CPU cores, with the cell's relaxation |
| Mn | I-43m | −13.1346 | 0.000 | 0.000 | DFT | 132 min on 60 CPU cores, with the cell's relaxation |
| B₂O₃ | Cmc2_1 | −8.9496 | −2.616 | −2.651 | DFT | 3 min on 60 CPU cores, with the cell held |
| Ag₃B₅O₉ | P2_12_12_1 | −10.8898 | −2.020 | −2.017 | DFT, in PET-MAD's cell | 13 min on 60 CPU cores, with the cell held |
| AgB₃O₅ | Pna2_1 | −10.1820 | −2.251 | −2.267 | DFT | 2 min on 60 CPU cores, with the cell held |
| Ag | Fm-3m | −21.0352 | 0.000 | 0.000 | DFT | 1 min on 16 CPU cores, with the cell's relaxation |
| B | R-3m | −7.3208 | 0.000 | 0.000 | DFT | 3 min on 16 CPU cores, with the cell's relaxation |
| O | a lone molecule | −5.6760 | 0.000 | 0.000 | DFT | 9 min on 16 CPU cores, with the cell held |
| MnAg₂B₁₂O₂₁ | P-3 | −9.6270 | −2.342 |  | DFT |  |

With these settings the crystal lies 54 meV per atom above a mixture of MnO₂, B₂O₃ and AgB₃O₅, so no chemical potentials make it stable. A choice has to be made, and the one made here is to raise every other phase by those 54 meV per atom. The crystal then just touches that mixture, and the potentials can move only as far as the mixture's own can. This describes a metastable crystal that is kept from splitting, and a potential can exceed its pure element's by that much.

Writing Δμ for a potential less the pure element's, the crystal requires 0.0278 Δμ(Mn) + 0.0556 Δμ(Ag) + 0.3333 Δμ(B) + 0.5833 Δμ(O) = −2.342 eV. The region's corners are these, in eV.

| Δμ(Mn) | Δμ(Ag) | Δμ(B) | Δμ(O) | Phases that it touches |
|---|---|---|---|---|
| −6.46 | −0.59 | −6.49 | 0.05 | MnO₂, B₂O₃, AgB₃O₅, O |
| −4.93 | −0.21 | −5.34 | −0.71 | MnO₂, MnB₄O₇, Mn₄AgO₈, B₂O₃, AgB₃O₅ |

Two conditions are followed in full, each the mean of the corners at one extreme. O-rich, where the crystal touches MnO₂, B₂O₃, AgB₃O₅ and O, has Δμ = −6.46 eV for Mn, −0.59 eV for Ag, −6.49 eV for B and 0.05 eV for O. O-poor, where the crystal touches MnO₂, MnB₄O₇, Mn₄AgO₈, B₂O₃ and AgB₃O₅, has Δμ = −4.93 eV for Mn, −0.21 eV for Ag, −5.34 eV for B and −0.71 eV for O.

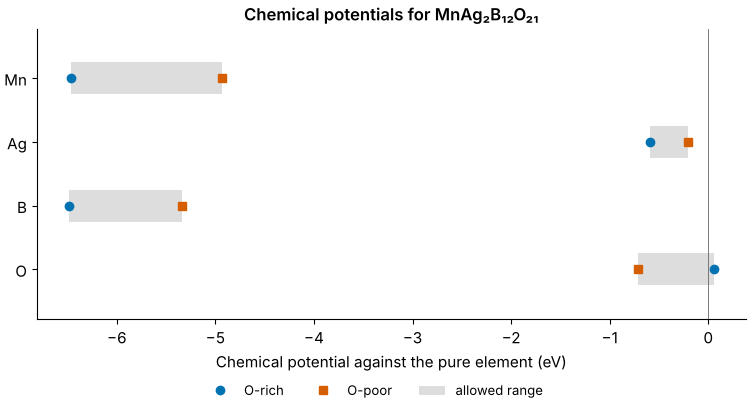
The range over which each element's chemical potential can vary, and its values under the two conditions that are used. The ranges aren't independent, since the potentials must add up to the crystal's own energy.

### Choosing each defect's site

The small cell has 8 distinct sites, and the widest corners of the atoms' Voronoi cells give 8 distinct voids. Its vectors are (0.000, 0.000, 4.757), (9.359, 0.000, 0.000) and (−4.680, 8.106, 0.000) Å.

| Site | Fractional coordinates | In the small cell | Nearest atom (Å) |
|---|---|---|---|
| Mn1 | 0.000 0.000 0.000 | 1 |  |
| Ag1 | 0.576 0.667 0.333 | 2 |  |
| B1 | 0.961 0.182 0.864 | 6 |  |
| B2 | 0.700 0.598 0.990 | 6 |  |
| O1 | 0.131 0.313 0.877 | 6 |  |
| O2 | 0.268 0.397 0.151 | 6 |  |
| O3 | 0.858 0.209 0.028 | 6 |  |
| O4 | 0.500 0.500 0.000 | 3 |  |
| void 1 | 0.500 0.976 0.985 | 2 | 2.39 |
| void 2 | 0.912 0.333 0.667 | 2 | 2.32 |
| void 3 | 0.424 0.868 0.848 | 6 | 2.13 |
| void 4 | 0.865 0.633 0.549 | 6 | 2.05 |
| void 5 | 0.469 0.066 0.245 | 6 | 2.01 |
| void 6 | 0.792 0.193 0.572 | 6 | 1.95 |
| void 7 | 0.337 0.286 0.415 | 6 | 1.91 |
| void 8 | 0.631 0.047 0.352 | 6 | 1.76 |

Every vacancy, interstitial and antisite was first relaxed, shaken and neutral, in the potential PET-MAD, with the far atoms held, and the lowest site of each kind went on to DFT. Cations and anions were put on one another's sites only where their electronegativities are close. Such a potential knows no charge states, so a charged defect may prefer another site. The table gives the energy that it returned for each, in eV, with a star where the relaxation hadn't ended. The perfect supercell's was −895.313.

| Defect | Sites | Chosen |
|---|---|---|
| Mn vacancy | Mn1 −878.533 | Mn1 |
| Mn interstitial | void 1 −905.261; void 2 −904.972; void 3 −905.363*; void 4 −902.984; void 5 −905.150; void 6 −903.526; void 7 −903.088; void 8 −904.842 | void 3 |
| Mn-on-Ag antisite | Ag1 −900.934 | Ag1 |
| Mn-on-B antisite | B1 −895.047; B2 −893.646 | B1 |
| Ag vacancy | Ag1 −890.718 | Ag1 |
| Ag interstitial | void 1 −898.188; void 2 −898.506; void 3 −898.178; void 4 −898.516*; void 5 −898.157; void 6 −898.516; void 7 −898.493; void 8 −898.138 | void 6 |
| Ag-on-Mn antisite | Mn1 −884.456 | Mn1 |
| Ag-on-B antisite | B1 −884.771; B2 −882.582 | B1 |
| B vacancy | B1 −880.725; B2 −879.623 | B1 |
| B interstitial | void 1 −901.437; void 2 −900.307*; void 3 −901.659; void 4 −901.782*; void 5 −900.633; void 6 −900.372; void 7 −902.656; void 8 −900.630 | void 7 |
| B-on-Mn antisite | Mn1 −892.634* | Mn1 |
| B-on-Ag antisite | Ag1 −895.115* | Ag1 |
| O vacancy | O1 −885.888; O2 −885.644*; O3 −887.564; O4 −883.444 | O3 |
| O interstitial | void 1 −902.935; void 2 −897.280; void 3 −902.883; void 4 −898.760; void 5 −900.215; void 6 −898.757; void 7 −896.951; void 8 −898.047 | void 1 |

Together these 48 relaxations took 3 min of wall time on 60 CPU cores.

### How a charged supercell is read

A charged supercell has a neutralising background, and its charge meets its own images. The correction is that of Kumagai and Oba: the energy of a point charge's lattice in the permittivity above is taken away, and so is q times the constant by which the potential at the far atoms differs from that point charge's. The scatter about that constant, to which strain, shifted layers and any carrier held far from the defect also add, goes into the error bar. One thing is added to their method. A host atom whose potential misses the far atoms' median by over 1.5 V, and five times their median miss, has usually changed its charge or its bonds. So it and its nearest neighbours aren't counted among the far atoms.

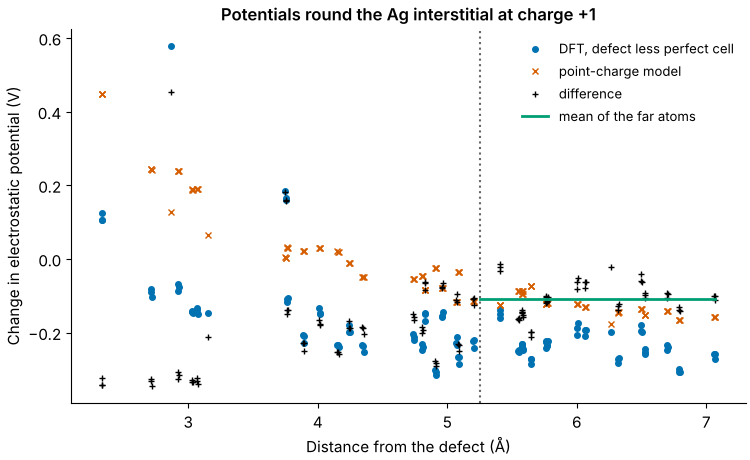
The change in potential at each atom round the Ag interstitial at charge +1, against that of a screened point charge. Beyond the dotted line, at 5.25 Å, the difference averages −0.109 V and scatters by 0.046 V.

Each defect's orbitals are measured from the perfect supercell's highest filled level, 1.893 eV, after aligning the two cells' mean potentials. Those well inside its gap, which ends at 0.63 eV on this scale, are listed, with the last filled and first empty ones. That highest level isn't E_v, since the supercell's one k-point misses the true band edges. In the same functional those lie at 0.09 and 0.59 eV on this scale. Atoms are numbered as in each supercell.

An orbital spans 1/Σw² atoms, where w are its shares in the atoms' spheres. The perfect supercell's highest filled and lowest empty orbitals span 9.7 and 10.5. A carrier counts as gone to a band if its orbital spans over 40% as many atoms as that band's, and lies no more than 0.35 eV into the gap from it. If the orbital closely resembles the band's own, twice that depth is allowed. An orbital that spans at most 12 atoms, and is centred within 3.2 Å of the defect, always counts as the defect's own. So does one that is mostly on a single ion, or whose band's edge is itself a level of single ions.

### The defects, one by one

Each energy's error bar adds these in quadrature, in this order: its change with the second sampling of k, the charge times the scatter of the far atoms' potentials, and the energy that the optimiser still expected to gain, or that of the last three steps where a large force was left. The sum goes up to the next 0.01 eV, unless it's within 0.003 eV of the one below, and is never under 0.01 eV. In VASP's lines F is the free energy and E0 the energy without smearing, which is the one used, and the count of steps starts again whenever the program did. Each defect's first charges were guessed from its ions' nominal charges or valence electrons, and go up to three steps towards neutral or just past it. The cheaper defects at least got a further charge where the last was stable and wouldn't repel another carrier, or lost a carrier to a band, and some a second start where two charges had relaxed to different structures. A transition level's error bar is found in the same way, from the difference of its two states' changes with k and from their other parts, over the change of charge.

The nominal charges, +2 for Mn, +2 for Ag, +3 for B and −2 for O, balance the formula and choose the charges and dopants that are tried. They needn't be the ions' real ones.

#### The Mn vacancy, on site Mn1

##### Charge 0

VASP printed this energy after each step of the relaxation, in eV, and then these last iterations.

```
   1 F= -.10158431E+04 E0= -.10158394E+04  d E =-.735796E-02  mag=    10.0038
   1 F= -.10149495E+04 E0= -.10149442E+04  d E =-.106362E-01  mag=     7.4017
   1 F= -.10170538E+04 E0= -.10170490E+04  d E =-.963845E-02  mag=     9.9983
   1 F= -.10153555E+04 E0= -.10153516E+04  d E =-.778418E-02  mag=    10.0001
   1 F= -.10176144E+04 E0= -.10176098E+04  d E =-.918420E-02  mag=     9.9943
   1 F= -.10170274E+04 E0= -.10170239E+04  d E =-.699004E-02  mag=     9.7549
   1 F= -.10177877E+04 E0= -.10177832E+04  d E =-.905033E-02  mag=     9.9997
   1 F= -.10176747E+04 E0= -.10176708E+04  d E =-.781745E-02  mag=    10.0003
   1 F= -.10178188E+04 E0= -.10178146E+04  d E =-.848950E-02  mag=    10.0012
   1 F= -.10177214E+04 E0= -.10177174E+04  d E =-.800733E-02  mag=     9.9971
   1 F= -.10179008E+04 E0= -.10178966E+04  d E =-.843271E-02  mag=    10.0000
   1 F= -.10177854E+04 E0= -.10177811E+04  d E =-.865342E-02  mag=     9.9938
   1 F= -.10179261E+04 E0= -.10179221E+04  d E =-.794900E-02  mag=     9.9999
   1 F= -.10178857E+04 E0= -.10178814E+04  d E =-.861085E-02  mag=    10.0174
   1 F= -.10179394E+04 E0= -.10179351E+04  d E =-.861907E-02  mag=    10.0000
   1 F= -.10179162E+04 E0= -.10179121E+04  d E =-.825611E-02  mag=    10.0000
   1 F= -.10179473E+04 E0= -.10179433E+04  d E =-.796956E-02  mag=     9.9999
   1 F= -.10179358E+04 E0= -.10179318E+04  d E =-.804903E-02  mag=    10.0000
   1 F= -.10179415E+04 E0= -.10179374E+04  d E =-.805430E-02  mag=    10.0000
   1 F= -.10179136E+04 E0= -.10179095E+04  d E =-.812235E-02  mag=    10.0000
   1 F= -.10179344E+04 E0= -.10179305E+04  d E =-.779624E-02  mag=    10.0000
   1 F= -.10179280E+04 E0= -.10179239E+04  d E =-.816582E-02  mag=    10.0000
   1 F= -.10179321E+04 E0= -.10179283E+04  d E =-.764599E-02  mag=    10.0000
   1 F= -.10179004E+04 E0= -.10178969E+04  d E =-.697680E-02  mag=    10.0000
   1 F= -.10179478E+04 E0= -.10179436E+04  d E =-.848677E-02  mag=    10.0000

       N       E                     dE             d eps       ncg     rms          rms(c)
DAV:   1    -0.101794805448E+04   -0.10179E+04   -0.60060E-03   720   0.125E-01    0.408E-01
DAV:   2    -0.101794790902E+04    0.14546E-03   -0.39291E-04   656   0.484E-02    0.363E-01
DAV:   3    -0.101794780611E+04    0.10290E-03   -0.11115E-04   672   0.192E-02
   1 F= -.10179478E+04 E0= -.10179436E+04  d E =-.848677E-02  mag=    10.0000

  free  energy   TOTEN  =     -1017.94780611 eV
  energy  without entropy=    -1017.93931934  energy(sigma->0) =    -1017.94356273
```

It started from PET-MAD's structure, with the bonds round one or two ions bent to hold the extra charge, slightly shaken. In 25 steps F fell by 2.10 eV, E0 ended at −1017.9436 eV, and the largest force ended at 0.179 eV/Å. The cell's moment is 10.00 μB, against 9.00 without the defect. The relaxation and the second sampling of k took 106 min of wall time on 16 CPU cores.

Its atoms are B 1 to 36, O 37 to 99, Mn 100 to 101 and Ag 102 to 107. These are the relaxed atoms nearest to the defect, and any others that moved far, with the moments that VASP found in their spheres.

| Atom | From the defect (Å) | Offset x, y, z (Å) | Moved (Å) | Moment (μB) |
|---|---|---|---|---|
| O53 | 2.03 | 0.78 1.76 0.64 | 0.09 | 0.40 |
| O73 | 2.04 | 1.14 −1.56 0.64 | 0.09 | 0.39 |
| O96 | 2.04 | −1.92 −0.21 0.65 | 0.09 | 0.38 |
| O91 | 2.05 | 1.93 0.25 −0.65 | 0.10 | 0.38 |
| O51 | 2.06 | −1.18 1.55 −0.65 | 0.10 | 0.38 |
| O71 | 2.06 | −0.75 −1.80 −0.65 | 0.10 | 0.39 |
| B16 | 2.52 | −2.08 −1.41 −0.17 | 0.08 | −0.02 |
| B1 | 2.52 | 2.26 −1.09 −0.19 | 0.08 | −0.02 |
| B27 | 2.52 | −0.19 2.51 −0.18 | 0.08 | −0.02 |
| B14 | 2.57 | −2.31 1.12 0.18 | 0.04 | −0.02 |
| B30 | 2.58 | 0.19 −2.56 0.17 | 0.04 | −0.02 |
| B5 | 2.58 | 2.13 1.45 0.17 | 0.04 | −0.02 |
| O89 | 3.48 | 0.43 3.20 −1.30 | 0.03 | 0.01 |
| O67 | 3.48 | −2.99 −1.24 −1.29 | 0.02 | 0.01 |

VASP's levels round the last filled one were these, in eV.

```
 spin component 1
 k-point     1 :       0.2300   -0.2300   -0.2500
  band No.  band energies     occupation
    289       1.1038      1.00000
    290       1.1252      1.00000
    291       1.1686      1.00000
    292       1.1825      1.00000
    293       1.1991      1.00000
    294       1.2431      1.00000
    295       2.1988      0.00000
    296       2.2051      0.00000
    297       2.2192      0.00000
    298       2.2227      0.00000
    299       6.3275      0.00000
    300       6.8634      0.00000
 spin component 2
 k-point     1 :       0.2300   -0.2300   -0.2500
  band No.  band energies     occupation
    279       1.2856      1.00000
    280       1.2954      1.00000
    281       1.3346      1.00000
    282       1.3467      1.00000
    283       1.3859      0.99996
    284       1.4312      0.77494
    285       1.4525      0.22510
    286       1.7982      0.00000
    287       1.8175      0.00000
    288       2.0806      0.00000
    289       3.5126      0.00000
    290       3.5810      0.00000
```

The mean potential at the atoms differs from the perfect cell's so that +0.220 eV is added to each, and the perfect cell's highest filled level, 1.893 eV, is taken away. The shares are from VASP's projections on the atoms.

| Spin | Band | Level (eV) | Filling | Atoms spanned | Largest shares |
|---|---|---|---|---|---|
| up | 294 | −0.43 | 1.00 | 8.6 | Ag105 25%, Ag102 15%, Ag107 13% |
| up | 295 | 0.53 | 0.00 | 4.4 | Mn100 43%, O49 11%, O54 11% |
| down | 284 | −0.24 | 0.77 | 6.6 | Ag105 28%, Ag102 24%, Ag106 7% |
| down | 285 | −0.22 | 0.23 | 11.9 | Ag104 15%, Ag106 14%, Ag107 13% |
| down | 286 | 0.12 | 0.00 | 7.5 | O51 22%, O96 18%, O73 18% |
| down | 287 | 0.14 | 0.00 | 7.6 | O71 23%, O53 22%, O91 11% |
| down | 288 | 0.41 | 0.00 | 7.8 | O53 16%, O91 16%, O73 15% |

The orbital that holds the hole, or part of it, spans 6.6 atoms and lies near the valence band's edge, so the hole has gone to the band. From this start the defect doesn't localise that carrier, so this isn't counted as a charge state of its own. The carrier is taken as free, which leaves out any weaker binding.

##### Charge −1

VASP printed this energy after each step of the relaxation, in eV, and then these last iterations.

```
   1 F= -.10147638E+04 E0= -.10147638E+04  d E =-.114679E-11  mag=     3.0215
   1 F= -.10141977E+04 E0= -.10141977E+04  d E =-.101420E+04  mag=     5.0046
   2 F= -.10155784E+04 E0= -.10155784E+04  d E =-.101558E+04  mag=     4.9954
   3 F= -.10145344E+04 E0= -.10145342E+04  d E =-.101453E+04  mag=     4.9998
   4 F= -.10160859E+04 E0= -.10160859E+04  d E =-.101609E+04  mag=     5.0078
   5 F= -.10157175E+04 E0= -.10157175E+04  d E =-.101572E+04  mag=     4.9838
   6 F= -.10162374E+04 E0= -.10162374E+04  d E =-.101624E+04  mag=     5.0140
   7 F= -.10160256E+04 E0= -.10160256E+04  d E =-.101603E+04  mag=     5.0249
   8 F= -.10162665E+04 E0= -.10162665E+04  d E =-.101627E+04  mag=     5.0059
   9 F= -.10162304E+04 E0= -.10162304E+04  d E =-.101623E+04  mag=     5.0056
  10 F= -.10163259E+04 E0= -.10163259E+04  d E =-.101633E+04  mag=     5.0098
  11 F= -.10162705E+04 E0= -.10162705E+04  d E =-.101627E+04  mag=     5.0010
  12 F= -.10163373E+04 E0= -.10163373E+04  d E =-.101634E+04  mag=     5.0031
  13 F= -.10163015E+04 E0= -.10163015E+04  d E =-.101630E+04  mag=     4.9999
  14 F= -.10163478E+04 E0= -.10163478E+04  d E =-.101635E+04  mag=     4.9990
  15 F= -.10163295E+04 E0= -.10163295E+04  d E =-.101633E+04  mag=     4.9995
  16 F= -.10163422E+04 E0= -.10163422E+04  d E =-.101634E+04  mag=     5.0001
  17 F= -.10162944E+04 E0= -.10162944E+04  d E =-.101629E+04  mag=     5.0016
  18 F= -.10163443E+04 E0= -.10163443E+04  d E =-.101634E+04  mag=     5.0003
  19 F= -.10163322E+04 E0= -.10163322E+04  d E =-.101633E+04  mag=     5.0013
  20 F= -.10163367E+04 E0= -.10163367E+04  d E =-.101634E+04  mag=     5.0009
  21 F= -.10163093E+04 E0= -.10163093E+04  d E =-.101631E+04  mag=     5.0003
   1 F= -.10163367E+04 E0= -.10163367E+04  d E =-.912855E-13  mag=     5.0000

       N       E                     dE             d eps       ncg     rms          rms(c)
...
DAV:   7    -0.101634363376E+04    0.79732E-02   -0.80962E-02  1272   0.700E-01    0.880E-01
DAV:   8    -0.101633928970E+04    0.43441E-02   -0.11848E-02  1336   0.386E-01    0.603E-01
DAV:   9    -0.101633727185E+04    0.20178E-02   -0.13221E-02  1272   0.363E-01    0.251E-01
DAV:  10    -0.101633684794E+04    0.42391E-03   -0.27836E-03  1392   0.179E-01    0.182E-01
DAV:  11    -0.101633671329E+04    0.13464E-03   -0.22341E-03  1272   0.166E-01    0.997E-02
DAV:  12    -0.101633673102E+04   -0.17723E-04   -0.61960E-04   824   0.796E-02
   1 F= -.10163367E+04 E0= -.10163367E+04  d E =-.912855E-13  mag=     5.0000

  free  energy   TOTEN  =     -1016.33673102 eV
  energy  without entropy=    -1016.33673102  energy(sigma->0) =    -1016.33673102
```

It has 1 hole more than the nominal charges would give. It started from the perfect crystal's positions, with the bonds round one or two ions bent to hold the extra charge, slightly shaken. In 23 steps F fell by 1.57 eV, E0 ended at −1016.3367 eV, and the largest force ended at 0.310 eV/Å. The cell's moment is 5.00 μB, against 9.00 without the defect. The relaxation and the second sampling of k took 51 min of wall time on 16 CPU cores.

Its atoms are B 1 to 36, O 37 to 99, Mn 100 to 101 and Ag 102 to 107. These are the relaxed atoms nearest to the defect, and any others that moved far, with the moments that VASP found in their spheres.

| Atom | From the defect (Å) | Offset x, y, z (Å) | Moved (Å) | Moment (μB) |
|---|---|---|---|---|
| O53 | 2.00 | 0.81 1.71 0.66 | 0.09 | 0.39 |
| O73 | 2.01 | 1.08 −1.55 0.68 | 0.09 | −0.36 |
| O96 | 2.01 | −1.89 −0.16 0.67 | 0.10 | −0.40 |
| O91 | 2.06 | 1.93 0.32 −0.63 | 0.14 | 0.35 |
| O71 | 2.06 | −0.70 −1.83 −0.63 | 0.13 | −0.38 |
| O51 | 2.07 | −1.25 1.52 −0.63 | 0.15 | −0.33 |
| B1 | 2.44 | 2.19 −1.05 −0.16 | 0.17 | 0.00 |
| B27 | 2.44 | −0.19 2.43 −0.17 | 0.16 | 0.00 |
| B16 | 2.45 | −2.02 −1.38 −0.16 | 0.15 | 0.02 |
| B30 | 2.63 | 0.21 −2.62 0.20 | 0.04 | 0.02 |
| B14 | 2.65 | −2.38 1.14 0.20 | 0.06 | 0.02 |
| B5 | 2.65 | 2.18 1.50 0.19 | 0.06 | −0.02 |
| O44 | 3.39 | 2.49 −1.90 −1.30 | 0.13 | 0.01 |
| O89 | 3.39 | 0.41 3.11 −1.30 | 0.12 | −0.01 |

VASP's levels round the last filled one were these, in eV.

```
 spin component 1
 k-point     1 :       0.2300   -0.2300   -0.2500
  band No.  band energies     occupation
    287       1.5066      1.00000
    288       1.5194      1.00000
    289       1.5530      1.00000
    290       1.5829      1.00000
    291       1.6104      1.00000
    292       1.6448      1.00000
    293       1.9559      0.00000
    294       2.1239      0.00000
    295       2.1318      0.00000
    296       2.1394      0.00000
    297       2.1542      0.00000
    298       2.1610      0.00000
 spin component 2
 k-point     1 :       0.2300   -0.2300   -0.2500
  band No.  band energies     occupation
    282       1.4646      1.00000
    283       1.4941      1.00000
    284       1.5266      1.00000
    285       1.5474      1.00000
    286       1.5706      1.00000
    287       1.6144      1.00000
    288       2.1461      0.00000
    289       3.4790      0.00000
    290       3.5486      0.00000
    291       3.6202      0.00000
    292       3.6238      0.00000
    293       3.6272      0.00000
```

The mean potential at the atoms differs from the perfect cell's so that +0.197 eV is added to each, and the perfect cell's highest filled level, 1.893 eV, is taken away. The shares are from VASP's projections on the atoms.

| Spin | Band | Level (eV) | Filling | Atoms spanned | Largest shares |
|---|---|---|---|---|---|
| up | 292 | −0.05 | 1.00 | 8 | Ag102 21%, Ag104 20%, Ag106 18% |
| up | 293 | 0.26 | 0.00 | 7.1 | O73 22%, O51 20%, O96 15% |
| up | 294 | 0.43 | 0.00 | 7.1 | Mn100 31%, Mn101 14%, O74 8% |
| up | 295 | 0.44 | 0.00 | 7.4 | Mn100 31%, Mn101 12%, O94 9% |
| up | 296 | 0.44 | 0.00 | 9.2 | Mn101 23%, Mn100 18%, O70 6% |
| up | 297 | 0.46 | 0.00 | 5.2 | Mn101 39%, O52 10%, O93 10% |
| up | 298 | 0.47 | 0.00 | 10.9 | O96 17%, O71 16%, Mn100 10% |
| down | 287 | −0.08 | 1.00 | 3.4 | Ag106 53%, Ag105 7%, Ag102 6% |
| down | 288 | 0.45 | 0.00 | 3 | O53 43%, O91 39%, O39 4% |

VASP's potentials at the atoms were these, in eV.

```
       1 -31.8520       2 -32.6703       3 -32.6683       4 -32.6705       5 -31.8415
       6 -32.6457       7 -32.5628       8 -32.5293       9 -32.5467      10 -32.1535
      11 -32.0985      12 -32.5602      13 -32.6576      14 -31.8553      15 -32.6640
      16 -31.8716      17 -32.6452      18 -32.6679      19 -32.0996      20 -32.5478
      21 -32.5565      22 -32.5623      23 -32.5278      24 -32.1895      25 -32.6751
      26 -32.6600      27 -31.8569      28 -32.6657      29 -32.6690      30 -31.8418
      31 -32.5383      32 -32.0928      33 -32.1709      34 -32.5602      35 -32.5673
      36 -32.5438      37 -77.0814      38 -77.0694      39 -76.6243      40 -76.5845
      41 -77.0189      42 -77.0667      43 -76.5457      44 -76.3510      45 -76.9704
      46 -76.9954      47 -76.9316      48 -76.9812      49 -77.5691      50 -77.6278
      51 -76.5977      52 -77.5714      53 -76.7475      54 -77.6376      55 -77.1813
      56 -77.1985      57 -77.4728      58 -76.5911      59 -76.5851      60 -77.0769
      61 -77.0293      62 -77.0486      63 -77.0725      64 -76.9853      65 -76.9558
      66 -76.5845      67 -76.3627      68 -76.9691      69 -76.9912      70 -77.6372
      71 -76.7100      72 -77.6231      73 -76.6679      74 -77.6063      75 -77.5764
      76 -77.4734      77 -77.4585      78 -77.4917      79 -77.0917      80 -77.0213
      81 -77.0586      82 -77.0722      83 -76.5829      84 -76.6283      85 -76.9981
      86 -76.9928      87 -76.9923      88 -76.9510      89 -76.3530      90 -76.5508
      91 -76.6682      92 -77.5899      93 -77.6337      94 -77.5948      95 -77.5654
      96 -76.7629      97 -77.4755      98 -77.5020      99 -77.1780     100 -80.2415
     101 -80.2441     102 -78.8431     103 -78.9197     104 -78.8464     105 -78.8568
     106 -78.8000     107 -78.9203
```

The point-charge model gives +0.334 eV for the images. Beyond 5.25 Å the 54 far atoms' potentials differ from the model's by +0.268 V, with a scatter of 0.028 V. So E_corr = 0.334 − (−1)(0.268) = +0.602 eV.

E_defect − E_perfect = −1016.3367 − (−1039.6999) = 23.363 eV.

With the second sampling of k the same atoms gave this.

```
   1 F= -.10163191E+04 E0= -.10163191E+04  d E =-.157502E-21  mag=     5.0000
```

There the difference is −1016.3191 − (−1039.6811) = 23.362 eV. The error bar is √(0.001² + 0.028² + 0.017²), which is rounded to 0.03 eV.

Against the pure elements, with E_F = 0, E_f = 23.363 + (0.602) + (−13.135) + (−1)(1.981) = 8.85 ± 0.03 eV. It becomes 8.85 + (−6.46) = 2.39 eV when O-rich and 8.85 + (−4.93) = 3.91 eV when O-poor.

##### Charge −2

VASP printed this energy after each step of the relaxation, in eV, and then these last iterations.

```
   1 F= -.10133791E+04 E0= -.10133738E+04  d E =-.104349E-01  mag=     4.0000
   1 F= -.10130984E+04 E0= -.10130939E+04  d E =-.101310E+04  mag=     4.0000
   2 F= -.10141688E+04 E0= -.10141636E+04  d E =-.101417E+04  mag=     4.0000
   3 F= -.10125521E+04 E0= -.10125473E+04  d E =-.101255E+04  mag=     4.0000
   4 F= -.10143521E+04 E0= -.10143478E+04  d E =-.101435E+04  mag=     4.0000
   5 F= -.10142345E+04 E0= -.10142305E+04  d E =-.101423E+04  mag=     4.0000
   6 F= -.10144835E+04 E0= -.10144791E+04  d E =-.101448E+04  mag=     4.0000
   7 F= -.10139345E+04 E0= -.10139311E+04  d E =-.101393E+04  mag=     4.0000
   8 F= -.10144827E+04 E0= -.10144789E+04  d E =-.101448E+04  mag=     4.0000
   9 F= -.10143493E+04 E0= -.10143453E+04  d E =-.101435E+04  mag=     4.0000
  10 F= -.10145483E+04 E0= -.10145443E+04  d E =-.101455E+04  mag=     4.0000
  11 F= -.10145192E+04 E0= -.10145153E+04  d E =-.101452E+04  mag=     4.0000
  12 F= -.10145545E+04 E0= -.10145505E+04  d E =-.101455E+04  mag=     4.0000
  13 F= -.10144360E+04 E0= -.10144336E+04  d E =-.101444E+04  mag=     4.0000
  14 F= -.10145551E+04 E0= -.10145517E+04  d E =-.101456E+04  mag=     4.0000
  15 F= -.10145281E+04 E0= -.10145245E+04  d E =-.101453E+04  mag=     4.0000
  16 F= -.10145599E+04 E0= -.10145566E+04  d E =-.101456E+04  mag=     4.0000
  17 F= -.10144702E+04 E0= -.10144674E+04  d E =-.101447E+04  mag=     4.0000
  18 F= -.10145604E+04 E0= -.10145570E+04  d E =-.101456E+04  mag=     4.0000
  19 F= -.10144665E+04 E0= -.10144637E+04  d E =-.101447E+04  mag=     4.0000
   1 F= -.10145058E+04 E0= -.10145038E+04  d E =-.404086E-02  mag=     4.0000
   1 F= -.10145677E+04 E0= -.10145643E+04  d E =-.672390E-02  mag=     4.0000

       N       E                     dE             d eps       ncg     rms          rms(c)
DAV:   1    -0.101457281727E+04   -0.10146E+04   -0.54628E-02   792   0.147E-01    0.477E+00
DAV:   2    -0.101457109069E+04    0.17266E-02   -0.25496E-03   760   0.146E-01    0.448E+00
DAV:   3    -0.101456838006E+04    0.27106E-02   -0.63531E-03   616   0.797E-02    0.262E+00
DAV:   4    -0.101456766715E+04    0.71291E-03   -0.49328E-03   608   0.593E-02
   1 F= -.10145677E+04 E0= -.10145643E+04  d E =-.672390E-02  mag=     4.0000

  free  energy   TOTEN  =     -1014.56766715 eV
  energy  without entropy=    -1014.56094325  energy(sigma->0) =    -1014.56430520
```

It started from the perfect crystal's positions, slightly shaken. In 22 steps F fell by 1.19 eV, E0 ended at −1014.5643 eV, and the largest force ended at 0.210 eV/Å. The relaxation hadn't ended, with about 0.06 eV still to gain, so the energy is an upper bound. The cell's moment is 4.00 μB, against 9.00 without the defect. The relaxation and the second sampling of k took 104 min of wall time on 16 CPU cores.

Its atoms are B 1 to 36, O 37 to 99, Mn 100 to 101 and Ag 102 to 107. These are the relaxed atoms nearest to the defect, and any others that moved far, with the moments that VASP found in their spheres.

| Atom | From the defect (Å) | Offset x, y, z (Å) | Moved (Å) | Moment (μB) |
|---|---|---|---|---|
| O53 | 2.03 | 0.75 1.78 0.63 | 0.09 | −0.33 |
| O73 | 2.05 | 1.16 −1.55 0.65 | 0.10 | −0.36 |
| O51 | 2.06 | −1.17 1.55 −0.66 | 0.10 | −0.35 |
| O71 | 2.06 | −0.75 −1.81 −0.65 | 0.11 | −0.33 |
| O96 | 2.07 | −1.94 −0.23 0.66 | 0.11 | −0.24 |
| O91 | 2.08 | 1.96 0.23 −0.68 | 0.12 | −0.25 |
| B16 | 2.51 | −2.07 −1.42 −0.17 | 0.09 | 0.02 |
| B5 | 2.52 | 2.08 1.42 0.16 | 0.09 | 0.02 |
| B1 | 2.53 | 2.28 −1.09 −0.19 | 0.07 | 0.02 |
| B14 | 2.53 | −2.28 1.08 0.18 | 0.06 | 0.02 |
| B27 | 2.54 | −0.20 2.53 −0.19 | 0.06 | 0.02 |
| B30 | 2.56 | 0.20 −2.54 0.18 | 0.04 | 0.02 |
| O67 | 3.49 | −3.00 −1.24 −1.29 | 0.02 | −0.01 |
| O43 | 3.49 | 3.00 1.24 1.28 | 0.01 | −0.01 |

VASP's levels round the last filled one were these, in eV.

```
 spin component 1
 k-point     1 :       0.2300   -0.2300   -0.2500
  band No.  band energies     occupation
    287       1.4416      1.00000
    288       1.4555      1.00000
    289       1.4871      1.00000
    290       1.5066      1.00000
    291       1.5412      1.00000
    292       1.7087      0.84566
    293       1.7375      0.15427
    294       1.7770      0.00007
    295       1.8758      0.00000
    296       2.0619      0.00000
    297       2.1378      0.00000
    298       2.7727      0.00000
 spin component 2
 k-point     1 :       0.2300   -0.2300   -0.2500
  band No.  band energies     occupation
    283       1.3306      1.00000
    284       1.3458      1.00000
    285       1.3798      1.00000
    286       1.3960      1.00000
    287       1.4211      1.00000
    288       1.4404      1.00000
    289       3.6806      0.00000
    290       3.7903      0.00000
    291       3.8326      0.00000
    292       4.4717      0.00000
    293       4.5595      0.00000
    294       4.6151      0.00000
```

The mean potential at the atoms differs from the perfect cell's so that +0.137 eV is added to each, and the perfect cell's highest filled level, 1.893 eV, is taken away. The shares are from VASP's projections on the atoms.

| Spin | Band | Level (eV) | Filling | Atoms spanned | Largest shares |
|---|---|---|---|---|---|
| up | 292 | −0.05 | 0.85 | 12.7 | Mn100 21%, O74 9%, O92 9% |
| up | 293 | −0.02 | 0.15 | 9 | Mn101 28%, O50 10%, O95 10% |
| up | 295 | 0.12 | 0.00 | 8.1 | O73 19%, O51 18%, O71 16% |
| up | 296 | 0.31 | 0.00 | 8.1 | O73 16%, O51 15%, O53 15% |
| up | 297 | 0.38 | 0.00 | 3.5 | Mn101 49%, O70 12%, O75 12% |
| down | 288 | −0.32 | 1.00 | 7.6 | Ag106 29%, Ag103 13%, Ag104 9% |
| down | 289 | 1.93 | 0.00 | 1.1 | Mn101 94% |

The defect, or an ion beside it, has taken one or more electrons from the host, each of which leaves a hole. The orbital that holds the hole, or part of it, spans 9 atoms and lies near the valence band's edge, so the hole has gone to the band. From this start the defect doesn't localise that carrier, so this isn't counted as a charge state of its own. The carrier is taken as free, which leaves out any weaker binding.

##### Charge −3

VASP printed this energy after each step of the relaxation, in eV, and then these last iterations.

```
   1 F= -.10107938E+04 E0= -.10107887E+04  d E =-.102434E-01  mag=     7.0000
   1 F= -.10109198E+04 E0= -.10109173E+04  d E =-.101092E+04  mag=     7.0000
   2 F= -.10106421E+04 E0= -.10106386E+04  d E =-.101064E+04  mag=     7.3297
   3 F= -.10122519E+04 E0= -.10122497E+04  d E =-.101225E+04  mag=     7.0000
   4 F= -.10114323E+04 E0= -.10114296E+04  d E =-.101143E+04  mag=     7.0000
   5 F= -.10125626E+04 E0= -.10125606E+04  d E =-.101256E+04  mag=     7.0000
   6 F= -.10125963E+04 E0= -.10125939E+04  d E =-.101260E+04  mag=     7.0000
   7 F= -.10124752E+04 E0= -.10124735E+04  d E =-.101248E+04  mag=     7.0000
   8 F= -.10127567E+04 E0= -.10127549E+04  d E =-.101276E+04  mag=     7.0000
   9 F= -.10124918E+04 E0= -.10124898E+04  d E =-.101249E+04  mag=     7.0000
  10 F= -.10128459E+04 E0= -.10128441E+04  d E =-.101285E+04  mag=     7.0000
  11 F= -.10126698E+04 E0= -.10126690E+04  d E =-.101267E+04  mag=     7.0000
  12 F= -.10128762E+04 E0= -.10128745E+04  d E =-.101288E+04  mag=     7.0000
  13 F= -.10127786E+04 E0= -.10127774E+04  d E =-.101278E+04  mag=     7.0000
  14 F= -.10128892E+04 E0= -.10128878E+04  d E =-.101289E+04  mag=     7.0000
  15 F= -.10127844E+04 E0= -.10127830E+04  d E =-.101278E+04  mag=     7.0000
  16 F= -.10128979E+04 E0= -.10128966E+04  d E =-.101290E+04  mag=     7.0000
  17 F= -.10128093E+04 E0= -.10128083E+04  d E =-.101281E+04  mag=     7.0000
  18 F= -.10128853E+04 E0= -.10128841E+04  d E =-.101289E+04  mag=     7.0000
  19 F= -.10128693E+04 E0= -.10128683E+04  d E =-.101287E+04  mag=     7.0000
  20 F= -.10128447E+04 E0= -.10128436E+04  d E =-.101284E+04  mag=     7.0000
  21 F= -.10128877E+04 E0= -.10128867E+04  d E =-.101289E+04  mag=     7.0000
  22 F= -.10127456E+04 E0= -.10127447E+04  d E =-.101275E+04  mag=     7.0000
  23 F= -.10128997E+04 E0= -.10128987E+04  d E =-.101290E+04  mag=     7.0000
   1 F= -.10129017E+04 E0= -.10129007E+04  d E =-.186946E-02  mag=     7.0000

       N       E                     dE             d eps       ncg     rms          rms(c)
DAV:   1    -0.101290171051E+04   -0.10129E+04   -0.20106E-03   664   0.960E-02    0.207E-01
DAV:   2    -0.101290169350E+04    0.17014E-04   -0.23383E-04   640   0.320E-02    0.200E-01
DAV:   3    -0.101290166656E+04    0.26934E-04   -0.44055E-05   640   0.136E-02
   1 F= -.10129017E+04 E0= -.10129007E+04  d E =-.186946E-02  mag=     7.0000

  free  energy   TOTEN  =     -1012.90166656 eV
  energy  without entropy=    -1012.89979710  energy(sigma->0) =    -1012.90073183
```

It started from the perfect crystal's positions, with the bonds round one or two ions bent to hold the extra charge, slightly shaken. In 25 steps F fell by 2.11 eV, E0 ended at −1012.9007 eV, and the largest force ended at 0.387 eV/Å. The cell's moment is 7.00 μB, against 9.00 without the defect. The relaxation and the second sampling of k took 123 min of wall time on 16 CPU cores.

Its atoms are B 1 to 36, O 37 to 99, Mn 100 to 101 and Ag 102 to 107. These are the relaxed atoms nearest to the defect, and any others that moved far, with the moments that VASP found in their spheres.

| Atom | From the defect (Å) | Offset x, y, z (Å) | Moved (Å) | Moment (μB) |
|---|---|---|---|---|
| O73 | 1.99 | 1.11 −1.53 0.62 | 0.07 | 0.37 |
| O51 | 2.03 | −1.13 1.56 −0.63 | 0.10 | −0.35 |
| O71 | 2.03 | −0.73 −1.79 −0.64 | 0.08 | 0.36 |
| O53 | 2.07 | 0.80 1.80 0.64 | 0.13 | −0.34 |
| O96 | 2.12 | −1.99 −0.20 0.70 | 0.16 | −0.10 |
| O91 | 2.18 | 2.04 0.26 −0.70 | 0.22 | −0.07 |
| B16 | 2.48 | −2.06 −1.37 −0.13 | 0.14 | −0.01 |
| B1 | 2.50 | 2.26 −1.05 −0.20 | 0.10 | −0.01 |
| B14 | 2.53 | −2.27 1.09 0.19 | 0.08 | 0.01 |
| B27 | 2.55 | −0.17 2.54 −0.17 | 0.07 | 0.02 |
| B5 | 2.56 | 2.13 1.42 0.14 | 0.08 | 0.01 |
| B30 | 2.58 | 0.20 −2.57 0.16 | 0.03 | −0.02 |
| O67 | 3.45 | −2.96 −1.22 −1.28 | 0.06 | 0.01 |
| O44 | 3.49 | 2.58 −1.98 −1.29 | 0.02 | −0.01 |

VASP's levels round the last filled one were these, in eV.

```
 spin component 1
 k-point     1 :       0.2300   -0.2300   -0.2500
  band No.  band energies     occupation
    289       1.3789      1.00000
    290       1.4093      1.00000
    291       1.4346      1.00000
    292       1.4634      1.00000
    293       1.4930      0.99994
    294       1.5204      0.97113
    295       1.5740      0.02893
    296       1.9325      0.00000
    297       2.9339      0.00000
    298       2.9469      0.00000
    299       6.3754      0.00000
    300       6.9636      0.00000
 spin component 2
 k-point     1 :       0.2300   -0.2300   -0.2500
  band No.  band energies     occupation
    282       1.2638      1.00000
    283       1.2952      1.00000
    284       1.3137      1.00000
    285       1.3491      1.00000
    286       1.3801      1.00000
    287       1.4198      1.00000
    288       2.0791      0.00000
    289       4.5457      0.00000
    290       4.6663      0.00000
    291       4.7129      0.00000
    292       4.7299      0.00000
    293       4.8674      0.00000
```

The mean potential at the atoms differs from the perfect cell's so that +0.080 eV is added to each, and the perfect cell's highest filled level, 1.893 eV, is taken away. The shares are from VASP's projections on the atoms.

| Spin | Band | Level (eV) | Filling | Atoms spanned | Largest shares |
|---|---|---|---|---|---|
| up | 294 | −0.29 | 0.97 | 13.3 | Ag104 20%, Mn101 9%, Ag107 9% |
| up | 295 | −0.24 | 0.03 | 18.6 | Ag102 13%, Ag105 11%, Ag103 8% |
| up | 296 | 0.12 | 0.00 | 4.1 | O53 35%, O51 33%, O96 6% |
| down | 287 | −0.39 | 1.00 | 4.7 | Ag107 37%, Ag104 26%, O84 5% |
| down | 288 | 0.27 | 0.00 | 3.1 | O73 40%, O71 39%, O58 4% |

The defect, or an ion beside it, has taken one or more electrons from the host, each of which leaves a hole. The orbital that holds the hole, or part of it, spans 18.6 atoms and lies near the valence band's edge, so the hole has gone to the band. From this start the defect doesn't localise that carrier, so this isn't counted as a charge state of its own. The carrier is taken as free, which leaves out any weaker binding.

##### Charge −4

VASP printed this energy after each step of the relaxation, in eV, and then these last iterations.

```
   1 F= -.10085004E+04 E0= -.10084969E+04  d E =-.685253E-02  mag=     8.0000
   1 F= -.10091593E+04 E0= -.10091550E+04  d E =-.100916E+04  mag=     7.6765
   2 F= -.10085605E+04 E0= -.10085574E+04  d E =-.100856E+04  mag=     7.7953
   3 F= -.10105532E+04 E0= -.10105532E+04  d E =-.101055E+04  mag=     7.9996
   4 F= -.10081673E+04 E0= -.10081673E+04  d E =-.100817E+04  mag=     8.0000
   5 F= -.10106805E+04 E0= -.10106805E+04  d E =-.101068E+04  mag=     8.0000
   6 F= -.10102554E+04 E0= -.10102554E+04  d E =-.101026E+04  mag=     8.0000
   7 F= -.10109485E+04 E0= -.10109485E+04  d E =-.101095E+04  mag=     8.0000
   8 F= -.10109227E+04 E0= -.10109227E+04  d E =-.101092E+04  mag=     8.0000
   9 F= -.10111657E+04 E0= -.10111657E+04  d E =-.101117E+04  mag=     8.0000
  10 F= -.10107934E+04 E0= -.10107934E+04  d E =-.101079E+04  mag=     8.0000
  11 F= -.10112022E+04 E0= -.10112022E+04  d E =-.101120E+04  mag=     8.0000
  12 F= -.10111610E+04 E0= -.10111610E+04  d E =-.101116E+04  mag=     8.0000
  13 F= -.10112330E+04 E0= -.10112330E+04  d E =-.101123E+04  mag=     8.0000
  14 F= -.10111349E+04 E0= -.10111349E+04  d E =-.101113E+04  mag=     8.0000
  15 F= -.10112684E+04 E0= -.10112684E+04  d E =-.101127E+04  mag=     8.0000
  16 F= -.10111981E+04 E0= -.10111981E+04  d E =-.101120E+04  mag=     8.0000
  17 F= -.10112930E+04 E0= -.10112930E+04  d E =-.101129E+04  mag=     8.0000
  18 F= -.10112446E+04 E0= -.10112446E+04  d E =-.101124E+04  mag=     8.0000
  19 F= -.10113022E+04 E0= -.10113022E+04  d E =-.101130E+04  mag=     8.0000
  20 F= -.10112569E+04 E0= -.10112569E+04  d E =-.101126E+04  mag=     8.0000
  21 F= -.10112940E+04 E0= -.10112940E+04  d E =-.101129E+04  mag=     8.0000
  22 F= -.10112942E+04 E0= -.10112942E+04  d E =-.101129E+04  mag=     8.0000
  23 F= -.10112504E+04 E0= -.10112504E+04  d E =-.101125E+04  mag=     8.0000
  24 F= -.10112843E+04 E0= -.10112843E+04  d E =-.101128E+04  mag=     8.0000
  25 F= -.10112583E+04 E0= -.10112583E+04  d E =-.101126E+04  mag=     8.0000
  26 F= -.10113009E+04 E0= -.10113009E+04  d E =-.101130E+04  mag=     8.0000
   1 F= -.10113014E+04 E0= -.10113014E+04  d E =-.366533E-13  mag=     8.0000

       N       E                     dE             d eps       ncg     rms          rms(c)
DAV:   1    -0.101130144118E+04   -0.10113E+04   -0.14092E-05   640   0.787E-03    0.107E-02
DAV:   2    -0.101130144100E+04    0.17578E-06   -0.27672E-06   640   0.363E-03    0.101E-02
DAV:   3    -0.101130144095E+04    0.52547E-07   -0.75599E-07   628   0.155E-03
   1 F= -.10113014E+04 E0= -.10113014E+04  d E =-.366533E-13  mag=     8.0000

  free  energy   TOTEN  =     -1011.30144095 eV
  energy  without entropy=    -1011.30144095  energy(sigma->0) =    -1011.30144095
```

It has 2 electrons more than the nominal charges would give. It started from the perfect crystal's positions, with the bonds round one or two ions bent to hold the extra charge, slightly shaken. In 28 steps F fell by 2.80 eV, E0 ended at −1011.3014 eV, and the largest force ended at 0.167 eV/Å. The cell's moment is 8.00 μB, against 9.00 without the defect. The relaxation and the second sampling of k took 127 min of wall time on 16 CPU cores.

Its atoms are B 1 to 36, O 37 to 99, Mn 100 to 101 and Ag 102 to 107. These are the relaxed atoms nearest to the defect, and any others that moved far, with the moments that VASP found in their spheres.

| Atom | From the defect (Å) | Offset x, y, z (Å) | Moved (Å) | Moment (μB) |
|---|---|---|---|---|
| O51 | 1.99 | −1.11 1.53 −0.62 | 0.08 | 0.34 |
| O73 | 1.99 | 1.10 −1.54 0.62 | 0.08 | −0.34 |
| O53 | 2.06 | 0.76 1.80 0.65 | 0.11 | 0.35 |
| O71 | 2.07 | −0.77 −1.81 −0.65 | 0.12 | −0.35 |
| O91 | 2.16 | 2.02 0.25 −0.71 | 0.19 | 0.00 |
| O96 | 2.16 | −2.03 −0.25 0.71 | 0.20 | 0.00 |
| B1 | 2.50 | 2.25 −1.06 −0.20 | 0.10 | 0.01 |
| B14 | 2.50 | −2.26 1.05 0.20 | 0.10 | −0.01 |
| B5 | 2.52 | 2.09 1.40 0.13 | 0.11 | −0.01 |
| B16 | 2.52 | −2.10 −1.40 −0.13 | 0.10 | 0.01 |
| B27 | 2.56 | −0.19 2.55 −0.17 | 0.05 | −0.02 |
| B30 | 2.57 | 0.18 −2.56 0.17 | 0.05 | 0.02 |
| O43 | 3.49 | 3.00 1.22 1.28 | 0.01 | 0.01 |
| O67 | 3.49 | −3.01 −1.22 −1.28 | 0.01 | −0.01 |

VASP's levels round the last filled one were these, in eV.

```
 spin component 1
 k-point     1 :       0.2300   -0.2300   -0.2500
  band No.  band energies     occupation
    290       1.4969      1.00000
    291       1.5330      1.00000
    292       1.5571      1.00000
    293       1.5749      1.00000
    294       1.6138      1.00000
    295       1.6547      1.00000
    296       2.0653      0.00000
    297       2.9678      0.00000
    298       2.9932      0.00000
    299       6.3814      0.00000
    300       6.9844      0.00000
    301       7.0883      0.00000
 spin component 2
 k-point     1 :       0.2300   -0.2300   -0.2500
  band No.  band energies     occupation
    282       1.4867      1.00000
    283       1.5180      1.00000
    284       1.5353      1.00000
    285       1.5569      1.00000
    286       1.6056      1.00000
    287       1.6414      1.00000
    288       2.0724      0.00000
    289       4.5837      0.00000
    290       4.6972      0.00000
    291       4.7500      0.00000
    292       4.7645      0.00000
    293       4.9190      0.00000
```

The mean potential at the atoms differs from the perfect cell's so that +0.051 eV is added to each, and the perfect cell's highest filled level, 1.893 eV, is taken away. The shares are from VASP's projections on the atoms.

| Spin | Band | Level (eV) | Filling | Atoms spanned | Largest shares |
|---|---|---|---|---|---|
| up | 295 | −0.19 | 1.00 | 6.7 | Ag105 32%, Ag102 17%, Ag104 9% |
| up | 296 | 0.22 | 0.00 | 3.6 | O71 37%, O73 37%, O96 4% |
| down | 287 | −0.20 | 1.00 | 6.7 | Ag105 29%, Ag102 22%, Ag103 8% |
| down | 288 | 0.23 | 0.00 | 3.6 | O53 37%, O51 37%, O96 4% |

VASP's potentials at the atoms were these, in eV.

```
       1 -31.6219       2 -32.6959       3 -32.3758       4 -32.4292       5 -31.6389
       6 -32.4016       7 -32.6744       8 -32.4808       9 -32.4898      10 -32.1466
      11 -32.1935      12 -32.6574      13 -32.6960      14 -31.6199      15 -32.3943
      16 -31.6367      17 -32.4286      18 -32.3857      19 -32.1494      20 -32.4833
      21 -32.4737      22 -32.6706      23 -32.6517      24 -32.1952      25 -32.6561
      26 -32.6528      27 -31.7744      28 -32.4243      29 -32.4164      30 -31.7738
      31 -32.6285      32 -32.1792      33 -32.1771      34 -32.6295      35 -32.6233
      36 -32.6170      37 -77.0720      38 -76.9623      39 -76.6034      40 -76.4860
      41 -76.9459      42 -76.9590      43 -76.4189      44 -76.4520      45 -77.0647
      46 -77.0431      47 -76.9136      48 -76.9246      49 -77.2315      50 -76.5149
      51 -76.4978      52 -77.2400      53 -76.5073      54 -77.2592      55 -77.2315
      56 -77.2602      57 -77.4789      58 -76.4825      59 -76.6023      60 -76.9560
      61 -77.0633      62 -76.9556      63 -76.9302      64 -77.0397      65 -77.0451
      66 -76.4556      67 -76.4242      68 -76.9186      69 -76.8918      70 -77.2329
      71 -76.5060      72 -77.2157      73 -76.4902      74 -76.5206      75 -77.2349
      76 -77.5675      77 -77.5695      78 -77.4761      79 -77.1503      80 -77.0069
      81 -77.0306      82 -77.1472      83 -76.5539      84 -76.5534      85 -76.9707
      86 -77.0217      87 -77.0063      88 -76.9702      89 -76.5072      90 -76.5038
      91 -75.5305      92 -76.5151      93 -77.2543      94 -77.2650      95 -76.5008
      96 -75.5248      97 -77.5666      98 -77.5690      99 -77.2365     100 -78.8426
     101 -78.8282     102 -78.8040     103 -78.8435     104 -78.8460     105 -78.7962
     106 -78.9810     107 -78.9830
```

The point-charge model gives +5.345 eV for the images. Beyond 5.25 Å the 52 far atoms' potentials differ from the model's by −0.194 V, with a scatter of 0.289 V. So E_corr = 5.345 − (−4)(−0.194) = +4.569 eV.

E_defect − E_perfect = −1011.3014 − (−1039.6999) = 28.398 eV.

With the second sampling of k the same atoms gave this.

```
   1 F= -.10112939E+04 E0= -.10112939E+04  d E =-.414476E-22  mag=     8.0000
```

There the difference is −1011.2939 − (−1039.6811) = 28.387 eV. The error bar is √(0.011² + 1.156² + 0.007²), which is rounded to 1.16 eV.

Against the pure elements, with E_F = 0, E_f = 28.398 + (4.569) + (−13.135) + (−4)(1.981) = 11.91 ± 1.16 eV. It becomes 11.91 + (−6.46) = 5.45 eV when O-rich and 11.91 + (−4.93) = 6.97 eV when O-poor.

##### Its transition levels

Of these states, that at −1 is lowest for every Fermi level in the gap.

#### The Mn interstitial, from void 3

##### Charge +2

VASP printed this energy after each step of the relaxation, in eV, and then these last iterations.

```
   1 F= -.10569159E+04 E0= -.10569146E+04  d E =-.256754E-02  mag=    14.0000
   1 F= -.10589893E+04 E0= -.10589872E+04  d E =-.105899E+04  mag=    14.0000
   2 F= -.10594874E+04 E0= -.10594863E+04  d E =-.105949E+04  mag=    14.0000
   3 F= -.10582807E+04 E0= -.10582794E+04  d E =-.105828E+04  mag=    14.0000
   4 F= -.10601625E+04 E0= -.10601621E+04  d E =-.106016E+04  mag=    14.0000
   5 F= -.10596617E+04 E0= -.10596617E+04  d E =-.105966E+04  mag=    14.0000
   6 F= -.10604826E+04 E0= -.10604824E+04  d E =-.106048E+04  mag=    14.0000
   7 F= -.10601872E+04 E0= -.10601868E+04  d E =-.106019E+04  mag=    14.0000
   8 F= -.10606174E+04 E0= -.10606168E+04  d E =-.106062E+04  mag=    14.0000
   9 F= -.10605291E+04 E0= -.10605277E+04  d E =-.106053E+04  mag=    14.0000
  10 F= -.10607394E+04 E0= -.10607380E+04  d E =-.106074E+04  mag=    14.0000
  11 F= -.10606543E+04 E0= -.10606522E+04  d E =-.106065E+04  mag=    14.0000
  12 F= -.10607967E+04 E0= -.10607951E+04  d E =-.106080E+04  mag=    14.0000
  13 F= -.10606074E+04 E0= -.10606054E+04  d E =-.106061E+04  mag=    14.0000
  14 F= -.10608240E+04 E0= -.10608216E+04  d E =-.106082E+04  mag=    14.0000
  15 F= -.10606039E+04 E0= -.10606017E+04  d E =-.106060E+04  mag=    14.0000
  16 F= -.10608517E+04 E0= -.10608494E+04  d E =-.106085E+04  mag=    14.0000
  17 F= -.10607996E+04 E0= -.10607973E+04  d E =-.106080E+04  mag=    14.0000
  18 F= -.10608815E+04 E0= -.10608793E+04  d E =-.106088E+04  mag=    14.0000
  19 F= -.10606970E+04 E0= -.10606953E+04  d E =-.106070E+04  mag=    14.0000
  20 F= -.10609011E+04 E0= -.10608988E+04  d E =-.106090E+04  mag=    14.0000
  21 F= -.10607487E+04 E0= -.10607464E+04  d E =-.106075E+04  mag=    14.0000
  22 F= -.10609205E+04 E0= -.10609180E+04  d E =-.106092E+04  mag=    14.0000
  23 F= -.10608129E+04 E0= -.10608101E+04  d E =-.106081E+04  mag=    14.0000
  24 F= -.10609278E+04 E0= -.10609253E+04  d E =-.106093E+04  mag=    14.0000
  25 F= -.10607383E+04 E0= -.10607356E+04  d E =-.106074E+04  mag=    14.0000
  26 F= -.10609128E+04 E0= -.10609105E+04  d E =-.106091E+04  mag=    14.0000
  27 F= -.10608118E+04 E0= -.10608092E+04  d E =-.106081E+04  mag=    14.0000
  28 F= -.10609270E+04 E0= -.10609246E+04  d E =-.106093E+04  mag=    14.0000
  29 F= -.10608517E+04 E0= -.10608493E+04  d E =-.106085E+04  mag=    14.0000
  30 F= -.10609250E+04 E0= -.10609223E+04  d E =-.106092E+04  mag=    14.0000
  31 F= -.10608545E+04 E0= -.10608517E+04  d E =-.106085E+04  mag=    14.0000
   1 F= -.10609344E+04 E0= -.10609318E+04  d E =-.521725E-02  mag=    14.0000
   1 F= -.10609052E+04 E0= -.10609030E+04  d E =-.443690E-02  mag=    14.0000
   1 F= -.10609383E+04 E0= -.10609357E+04  d E =-.509045E-02  mag=    14.0000
   1 F= -.10609026E+04 E0= -.10609004E+04  d E =-.436221E-02  mag=    14.0000
   1 F= -.10609397E+04 E0= -.10609370E+04  d E =-.542279E-02  mag=    14.0000
   1 F= -.10609000E+04 E0= -.10608972E+04  d E =-.550329E-02  mag=    14.0000
   1 F= -.10609401E+04 E0= -.10609377E+04  d E =-.494061E-02  mag=    14.0000
   1 F= -.10609096E+04 E0= -.10609064E+04  d E =-.642692E-02  mag=    14.0000
   1 F= -.10609403E+04 E0= -.10609384E+04  d E =-.382853E-02  mag=    14.0000

       N       E                     dE             d eps       ncg     rms          rms(c)
DAV:   1    -0.106094112978E+04   -0.10609E+04   -0.12310E-02   784   0.162E-01    0.785E-01
DAV:   2    -0.106094052025E+04    0.60953E-03   -0.92782E-04   696   0.669E-02    0.642E-01
DAV:   3    -0.106094026955E+04    0.25070E-03   -0.34810E-04   664   0.305E-02
   1 F= -.10609403E+04 E0= -.10609384E+04  d E =-.382853E-02  mag=    14.0000

  free  energy   TOTEN  =     -1060.94026955 eV
  energy  without entropy=    -1060.93644102  energy(sigma->0) =    -1060.93835528
```

It started from PET-MAD's structure, slightly shaken. In 41 steps F fell by 4.02 eV, E0 ended at −1060.9384 eV, and the largest force ended at 0.181 eV/Å. The cell's moment is 14.00 μB, against 9.00 without the defect. The relaxation and the second sampling of k took 280 min of wall time on 16 CPU cores.

Its atoms are B 1 to 36, O 37 to 99, Mn 100 to 103 and Ag 104 to 109. These are the relaxed atoms nearest to the defect, and any others that moved far, with the moments that VASP found in their spheres.

| Atom | From the defect (Å) | Offset x, y, z (Å) | Moved (Å) | Moment (μB) |
|---|---|---|---|---|
| Mn103 (the defect's) | 0.00 | 0.00 0.00 0.00 |  | 3.88 |
| O94 | 1.91 | 1.59 −0.18 −1.04 | 0.86 | −0.03 |
| O50 | 1.94 | 0.45 −0.57 1.79 | 0.05 | 0.04 |
| O54 | 1.94 | −0.98 0.72 −1.51 | 0.33 | 0.02 |
| O46 | 1.96 | −1.60 0.18 1.10 | 0.41 | −0.01 |
| O48 | 2.37 | 0.31 −2.14 −0.96 | 0.38 | 0.05 |
| B4 | 2.55 | −0.90 −0.20 2.38 | 0.18 | 0.01 |
| B6 | 2.61 | 1.14 −1.36 −1.91 | 0.27 | 0.01 |
| B9 | 2.74 | −1.05 −2.29 −1.08 | 0.50 | 0.00 |
| B28 | 2.88 | −1.12 −0.40 −2.62 | 0.22 | 0.01 |
| Mn101 | 2.96 | 1.14 1.14 −2.49 | 0.23 | 3.89 |
| B7 | 3.02 | −2.51 1.28 1.09 | 0.24 | 0.00 |
| O92 | 3.05 | 0.32 −0.61 −2.97 | 0.11 | −0.04 |
| O42 | 3.06 | −1.72 −1.54 −2.01 | 0.45 | 0.00 |
| Mn102 | 3.38 | 1.25 1.31 2.86 | 0.41 | 3.85 |
| O87 | 3.39 | −1.48 2.96 −0.73 | 0.30 | 0.00 |
| O57 | 3.44 | −1.81 −2.92 −0.16 | 0.66 | 0.00 |
| O80 | 3.94 | 2.13 −2.16 −2.52 | 0.43 | −0.01 |
| B36 | 4.28 | −0.86 4.16 −0.52 | 0.35 | 0.00 |
| B8 | 4.35 | −2.08 −3.71 0.93 | 0.34 | 0.00 |
| O60 | 4.72 | 0.20 4.53 −1.31 | 0.37 | −0.01 |
| O41 | 4.82 | −1.10 −4.44 1.54 | 0.38 | 0.00 |
| B13 | 4.86 | 3.98 0.18 −2.77 | 0.62 | 0.01 |
| O95 | 5.06 | 2.08 3.23 3.30 | 0.46 | 0.04 |

These pairs are much closer than any of their kind in the perfect crystal: Mn–Mn at 2.96 Å and Mn–Mn at 3.38 Å.

VASP's levels round the last filled one were these, in eV.

```
 spin component 1
 k-point     1 :       0.2300   -0.2300   -0.2500
  band No.  band energies     occupation
    303       1.9133      1.00000
    304       1.9736      1.00000
    305       1.9911      1.00000
    306       2.0143      0.99999
    307       2.0312      0.99922
    308       2.0550      0.93058
    309       2.0967      0.07021
    310       2.6666      0.00000
    311       2.9248      0.00000
    312       2.9623      0.00000
    313       3.0551      0.00000
    314       3.4013      0.00000
 spin component 2
 k-point     1 :       0.2300   -0.2300   -0.2500
  band No.  band energies     occupation
    289       1.7471      1.00000
    290       1.7937      1.00000
    291       1.8169      1.00000
    292       1.8477      1.00000
    293       1.8788      1.00000
    294       1.9539      1.00000
    295       4.1727      0.00000
    296       4.2202      0.00000
    297       4.3655      0.00000
    298       4.3746      0.00000
    299       4.4236      0.00000
    300       4.6159      0.00000
```

The mean potential at the atoms differs from the perfect cell's so that −0.213 eV is added to each, and the perfect cell's highest filled level, 1.893 eV, is taken away. The shares are from VASP's projections on the atoms.

| Spin | Band | Level (eV) | Filling | Atoms spanned | Largest shares |
|---|---|---|---|---|---|
| up | 308 | −0.05 | 0.93 | 6.5 | Ag107 33%, Ag106 15%, Ag105 10% |
| up | 309 | −0.01 | 0.07 | 8.4 | Ag106 24%, Ag109 18%, Ag108 10% |
| down | 294 | −0.15 | 1.00 | 1.9 | Ag104 72%, O41 6%, Ag107 4% |
| down | 295 | 2.07 | 0.00 | 2.2 | Mn103 65%, Mn100 19%, Mn101 5% |

The defect, or an ion beside it, has taken one or more electrons from the host, each of which leaves a hole. The orbital that holds the hole, or part of it, spans 8.4 atoms and lies near the valence band's edge, so the hole has gone to the band. From this start the defect doesn't localise that carrier, so this isn't counted as a charge state of its own. The carrier is taken as free, which leaves out any weaker binding.

##### Charge +1

VASP printed this energy after each step of the relaxation, in eV, and then these last iterations.

```
   1 F= -.10553368E+04 E0= -.10553327E+04  d E =-.817756E-02  mag=    15.0000
   1 F= -.10570134E+04 E0= -.10570126E+04  d E =-.105701E+04  mag=    15.0000
   2 F= -.10574963E+04 E0= -.10574962E+04  d E =-.105750E+04  mag=    15.0000
   3 F= -.10565339E+04 E0= -.10565339E+04  d E =-.105653E+04  mag=    15.0000
   4 F= -.10580905E+04 E0= -.10580903E+04  d E =-.105809E+04  mag=    15.0000
   5 F= -.10570432E+04 E0= -.10570422E+04  d E =-.105704E+04  mag=    15.0000
   6 F= -.10583299E+04 E0= -.10583297E+04  d E =-.105833E+04  mag=    15.0000
   7 F= -.10579191E+04 E0= -.10579190E+04  d E =-.105792E+04  mag=    15.0000
   8 F= -.10584480E+04 E0= -.10584477E+04  d E =-.105845E+04  mag=    15.0000
   9 F= -.10581214E+04 E0= -.10581200E+04  d E =-.105812E+04  mag=    15.0000
  10 F= -.10584638E+04 E0= -.10584636E+04  d E =-.105846E+04  mag=    15.0000
  11 F= -.10583817E+04 E0= -.10583808E+04  d E =-.105838E+04  mag=    15.0000
  12 F= -.10585583E+04 E0= -.10585578E+04  d E =-.105856E+04  mag=    15.0000
  13 F= -.10585731E+04 E0= -.10585722E+04  d E =-.105857E+04  mag=    15.0000
  14 F= -.10584375E+04 E0= -.10584366E+04  d E =-.105844E+04  mag=    15.0000
  15 F= -.10586065E+04 E0= -.10586058E+04  d E =-.105861E+04  mag=    15.0000
  16 F= -.10585476E+04 E0= -.10585470E+04  d E =-.105855E+04  mag=    15.0000
  17 F= -.10586295E+04 E0= -.10586289E+04  d E =-.105863E+04  mag=    15.0000
  18 F= -.10585425E+04 E0= -.10585415E+04  d E =-.105854E+04  mag=    15.0000
  19 F= -.10586398E+04 E0= -.10586391E+04  d E =-.105864E+04  mag=    15.0000
  20 F= -.10586269E+04 E0= -.10586262E+04  d E =-.105863E+04  mag=    15.0000
  21 F= -.10586242E+04 E0= -.10586232E+04  d E =-.105862E+04  mag=    15.0000
  22 F= -.10584907E+04 E0= -.10584893E+04  d E =-.105849E+04  mag=    15.0000
  23 F= -.10586292E+04 E0= -.10586281E+04  d E =-.105863E+04  mag=    15.0000
  24 F= -.10583967E+04 E0= -.10583960E+04  d E =-.105840E+04  mag=    15.0000
  25 F= -.10586372E+04 E0= -.10586364E+04  d E =-.105864E+04  mag=    15.0000
  26 F= -.10586183E+04 E0= -.10586174E+04  d E =-.105862E+04  mag=    15.0000
   1 F= -.10586196E+04 E0= -.10586188E+04  d E =-.170794E-02  mag=    15.0000
   1 F= -.10586418E+04 E0= -.10586411E+04  d E =-.144155E-02  mag=    15.0000

       N       E                     dE             d eps       ncg     rms          rms(c)
DAV:   1    -0.105864220351E+04   -0.10586E+04   -0.12990E-02   824   0.149E-01    0.603E-01
DAV:   2    -0.105864199147E+04    0.21204E-03   -0.50106E-04   680   0.528E-02    0.542E-01
DAV:   3    -0.105864182816E+04    0.16331E-03   -0.19572E-04   688   0.240E-02
   1 F= -.10586418E+04 E0= -.10586411E+04  d E =-.144155E-02  mag=    15.0000

  free  energy   TOTEN  =     -1058.64182816 eV
  energy  without entropy=    -1058.64038661  energy(sigma->0) =    -1058.64110738
```

It started from PET-MAD's structure, with the bonds round one or two ions bent to hold the extra charge, slightly shaken. In 29 steps F fell by 3.31 eV, E0 ended at −1058.6411 eV, and the largest force ended at 0.162 eV/Å. The cell's moment is 15.00 μB, against 9.00 without the defect. The relaxation and the second sampling of k took 132 min of wall time on 16 CPU cores.

Its atoms are B 1 to 36, O 37 to 99, Mn 100 to 103 and Ag 104 to 109. These are the relaxed atoms nearest to the defect, and any others that moved far, with the moments that VASP found in their spheres.

| Atom | From the defect (Å) | Offset x, y, z (Å) | Moved (Å) | Moment (μB) |
|---|---|---|---|---|
| Mn103 (the defect's) | 0.00 | 0.00 0.00 0.00 |  | 4.47 |
| O50 | 2.06 | 0.41 −0.45 1.97 | 0.21 | −0.01 |
| O94 | 2.08 | 1.65 −0.16 −1.25 | 0.64 | −0.01 |
| O54 | 2.09 | −1.11 0.78 −1.60 | 0.34 | 0.05 |
| O46 | 2.13 | −1.75 0.10 1.22 | 0.28 | 0.01 |
| O48 | 2.30 | 0.27 −2.06 −0.99 | 0.33 | 0.03 |
| B6 | 2.63 | 1.09 −1.31 −2.00 | 0.22 | 0.01 |
| B4 | 2.68 | −1.01 −0.18 2.47 | 0.25 | 0.01 |
| B9 | 2.73 | −1.09 −2.24 −1.11 | 0.45 | 0.00 |
| B28 | 2.94 | −1.23 −0.35 −2.65 | 0.23 | 0.01 |
| Mn101 | 2.96 | 1.02 1.15 −2.53 | 0.26 | 3.87 |
| O92 | 3.10 | 0.21 −0.58 −3.03 | 0.15 | −0.04 |
| O42 | 3.10 | −1.79 −1.52 −2.02 | 0.44 | 0.00 |
| B7 | 3.11 | −2.65 1.17 1.13 | 0.13 | 0.00 |
| Mn102 | 3.29 | 1.12 1.26 2.82 | 0.36 | 3.83 |
| O57 | 3.44 | −1.82 −2.92 −0.19 | 0.59 | 0.00 |
| B8 | 4.34 | −2.12 −3.68 0.91 | 0.30 | 0.00 |
| O60 | 4.75 | 0.12 4.55 −1.38 | 0.31 | −0.01 |
| O41 | 4.79 | −1.15 −4.38 1.56 | 0.33 | 0.00 |
| B13 | 4.79 | 3.83 0.23 −2.86 | 0.63 | 0.00 |
| O64 | 5.00 | 4.14 2.50 −1.27 | 0.31 | 0.00 |
| O77 | 5.25 | −1.49 5.02 0.34 | 0.35 | −0.01 |

These pairs are much closer than any of their kind in the perfect crystal: Mn–Mn at 2.96 Å and Mn–Mn at 3.29 Å.

VASP's levels round the last filled one were these, in eV.

```
 spin component 1
 k-point     1 :       0.2300   -0.2300   -0.2500
  band No.  band energies     occupation
    304       1.9288      1.00000
    305       2.0049      1.00000
    306       2.0165      1.00000
    307       2.0441      1.00000
    308       2.0669      0.99983
    309       2.0888      0.97900
    310       2.1463      0.02117
    311       2.8283      0.00000
    312       2.8565      0.00000
    313       3.2266      0.00000
    314       3.4199      0.00000
    315       6.6422      0.00000
 spin component 2
 k-point     1 :       0.2300   -0.2300   -0.2500
  band No.  band energies     occupation
    289       1.8170      1.00000
    290       1.8396      1.00000
    291       1.8759      1.00000
    292       1.8798      1.00000
    293       1.9415      1.00000
    294       1.9973      1.00000
    295       4.0972      0.00000
    296       4.2535      0.00000
    297       4.2610      0.00000
    298       4.8808      0.00000
    299       5.0865      0.00000
    300       5.0926      0.00000
```

The mean potential at the atoms differs from the perfect cell's so that −0.246 eV is added to each, and the perfect cell's highest filled level, 1.893 eV, is taken away. The shares are from VASP's projections on the atoms.

| Spin | Band | Level (eV) | Filling | Atoms spanned | Largest shares |
|---|---|---|---|---|---|
| up | 309 | −0.05 | 0.98 | 5.7 | Ag107 35%, Ag109 18%, Ag106 11% |
| up | 310 | 0.01 | 0.02 | 14.8 | Ag106 13%, Ag105 13%, Mn103 10% |
| down | 294 | −0.14 | 1.00 | 2.2 | Ag107 67%, O60 7%, Ag104 6% |
| down | 295 | 1.96 | 0.00 | 1.2 | Mn100 92% |

The defect, or an ion beside it, has taken one or more electrons from the host, each of which leaves a hole. The orbital that holds the hole, or part of it, spans 14.8 atoms and lies near the valence band's edge, so the hole has gone to the band. From this start the defect doesn't localise that carrier, so this isn't counted as a charge state of its own. The carrier is taken as free, which leaves out any weaker binding.

##### Charge 0

VASP printed this energy after each step of the relaxation, in eV, and then these last iterations.

```
   1 F= -.10526197E+04 E0= -.10526176E+04  d E =-.405475E-02  mag=    15.9999
   1 F= -.10515454E+04 E0= -.10515401E+04  d E =-.105155E+04  mag=    10.6193
   1 F= -.10546040E+04 E0= -.10545999E+04  d E =-.821863E-02  mag=    16.0000
   1 F= -.10548791E+04 E0= -.10548765E+04  d E =-.534388E-02  mag=    16.0000
   1 F= -.10545395E+04 E0= -.10545384E+04  d E =-.219509E-02  mag=    16.0273
   1 F= -.10555001E+04 E0= -.10554979E+04  d E =-.452525E-02  mag=    16.0000
   1 F= -.10560440E+04 E0= -.10560440E+04  d E =-.480827E-15  mag=    16.0159
   1 F= -.10551659E+04 E0= -.10551659E+04  d E =-.109487E-17  mag=    16.0063
   1 F= -.10562463E+04 E0= -.10562463E+04  d E =-.110948E-22  mag=    16.0000
   1 F= -.10562379E+04 E0= -.10562379E+04  d E =-.792034E-26  mag=    16.0015
   1 F= -.10561982E+04 E0= -.10561982E+04  d E =-.428777E-15  mag=    16.0005
   1 F= -.10563812E+04 E0= -.10563812E+04  d E =-.142063E-21  mag=    16.0000
   1 F= -.10563513E+04 E0= -.10563513E+04  d E =-.144643E-19  mag=    16.0000
   1 F= -.10564410E+04 E0= -.10564410E+04  d E =-.405186E-20  mag=    15.9988
   1 F= -.10564265E+04 E0= -.10564265E+04  d E =-.191188E-17  mag=    15.9983
   1 F= -.10564160E+04 E0= -.10564160E+04  d E =-.309115E-20  mag=    16.0000
   1 F= -.10563972E+04 E0= -.10563972E+04  d E =-.125235E-22  mag=    16.0000
   1 F= -.10564004E+04 E0= -.10564004E+04  d E =-.659418E-21  mag=    15.9992
   1 F= -.10563393E+04 E0= -.10563393E+04  d E =-.426691E-21  mag=    16.0007
   1 F= -.10564666E+04 E0= -.10564666E+04  d E =-.262888E-21  mag=    16.0000
   1 F= -.10564088E+04 E0= -.10564088E+04  d E =-.689173E-22  mag=    16.0000
   1 F= -.10564885E+04 E0= -.10564885E+04  d E =-.577606E-22  mag=    16.0000
   1 F= -.10564494E+04 E0= -.10564494E+04  d E =-.211373E-21  mag=    15.9979
   1 F= -.10564953E+04 E0= -.10564953E+04  d E =-.126155E-21  mag=    16.0000
   1 F= -.10564849E+04 E0= -.10564849E+04  d E =-.646338E-23  mag=    16.0000
   1 F= -.10564962E+04 E0= -.10564962E+04  d E =-.157593E-23  mag=    16.0000
   1 F= -.10564657E+04 E0= -.10564657E+04  d E =-.193642E-21  mag=    15.9999
   1 F= -.10564953E+04 E0= -.10564953E+04  d E =-.106733E-22  mag=    16.0000
   1 F= -.10564934E+04 E0= -.10564934E+04  d E =-.219988E-24  mag=    16.0000
   1 F= -.10564901E+04 E0= -.10564901E+04  d E =-.425763E-23  mag=    16.0000
   1 F= -.10564915E+04 E0= -.10564915E+04  d E =-.312015E-23  mag=    16.0000

       N       E                     dE             d eps       ncg     rms          rms(c)
...
DAV:   5    -0.105650088595E+04   -0.13010E-01   -0.36704E-01  1344   0.136E+00    0.100E+00
DAV:   6    -0.105649838374E+04    0.25022E-02   -0.18556E-02  1384   0.361E-01    0.760E-01
DAV:   7    -0.105649344955E+04    0.49342E-02   -0.16081E-02  1448   0.366E-01    0.435E-01
DAV:   8    -0.105649227575E+04    0.11738E-02   -0.70614E-03  1440   0.242E-01    0.267E-01
DAV:   9    -0.105649173050E+04    0.54525E-03   -0.10153E-03  1024   0.156E-01    0.152E-01
DAV:  10    -0.105649152399E+04    0.20650E-03   -0.12655E-03  1144   0.138E-01
   1 F= -.10564915E+04 E0= -.10564915E+04  d E =-.312015E-23  mag=    16.0000

  free  energy   TOTEN  =     -1056.49152399 eV
  energy  without entropy=    -1056.49152399  energy(sigma->0) =    -1056.49152399
```

It has 2 electrons more than the nominal charges would give. It started from PET-MAD's structure, with the bonds round one or two ions bent to hold the extra charge, slightly shaken. In 31 steps F fell by 3.87 eV, E0 ended at −1056.4915 eV, and the largest force ended at 0.188 eV/Å. The cell's moment is 16.00 μB, against 9.00 without the defect. The relaxation and the second sampling of k took 216 min of wall time on 16 CPU cores.

Its atoms are B 1 to 36, O 37 to 99, Mn 100 to 103 and Ag 104 to 109. These are the relaxed atoms nearest to the defect, and any others that moved far, with the moments that VASP found in their spheres.

| Atom | From the defect (Å) | Offset x, y, z (Å) | Moved (Å) | Moment (μB) |
|---|---|---|---|---|
| Mn103 (the defect's) | 0.00 | 0.00 0.00 0.00 |  | 4.58 |
| O50 | 2.05 | 0.30 −0.43 1.99 | 0.25 | 0.01 |
| O94 | 2.11 | 1.61 −0.18 −1.36 | 0.52 | 0.01 |
| O54 | 2.13 | −1.17 0.77 −1.61 | 0.29 | 0.07 |
| O46 | 2.22 | −1.86 0.12 1.20 | 0.31 | 0.02 |
| O48 | 2.28 | 0.19 −2.03 −1.03 | 0.30 | 0.03 |
| B6 | 2.65 | 1.00 −1.32 −2.08 | 0.18 | 0.01 |
| B4 | 2.71 | −1.13 −0.16 2.46 | 0.26 | 0.01 |
| B9 | 2.76 | −1.17 −2.22 −1.14 | 0.43 | 0.00 |
| Mn101 | 2.95 | 0.92 1.15 −2.56 | 0.28 | 3.86 |
| B28 | 3.00 | −1.32 −0.34 −2.67 | 0.22 | 0.01 |
| O92 | 3.15 | 0.10 −0.58 −3.09 | 0.17 | −0.04 |
| O42 | 3.18 | −1.88 −1.52 −2.06 | 0.45 | 0.00 |
| B7 | 3.21 | −2.76 1.19 1.12 | 0.15 | 0.00 |
| Mn102 | 3.27 | 0.99 1.26 2.85 | 0.40 | 3.87 |
| O57 | 3.47 | −1.87 −2.91 −0.21 | 0.55 | 0.00 |
| O52 | 4.05 | 2.22 −0.50 3.35 | 0.32 | 0.05 |
| O49 | 4.58 | 3.01 1.35 −3.18 | 0.34 | 0.04 |
| B13 | 4.69 | 3.73 0.23 −2.83 | 0.61 | 0.00 |
| O41 | 4.80 | −1.24 −4.37 1.55 | 0.32 | 0.00 |
| O64 | 4.91 | 4.02 2.52 −1.28 | 0.31 | 0.00 |

These pairs are much closer than any of their kind in the perfect crystal: Mn–Mn at 2.95 Å and Mn–Mn at 3.27 Å.

VASP's levels round the last filled one were these, in eV.

```
 spin component 1
 k-point     1 :       0.2300   -0.2300   -0.2500
  band No.  band energies     occupation
    305       2.1057      1.00000
    306       2.1239      1.00000
    307       2.1483      1.00000
    308       2.1891      1.00000
    309       2.2307      1.00000
    310       2.2530      1.00000
    311       2.7498      0.00000
    312       2.7719      0.00000
    313       3.3777      0.00000
    314       3.5189      0.00000
    315       6.5924      0.00000
    316       7.1985      0.00000
 spin component 2
 k-point     1 :       0.2300   -0.2300   -0.2500
  band No.  band energies     occupation
    289       2.0793      1.00000
    290       2.1072      1.00000
    291       2.1321      1.00000
    292       2.1578      1.00000
    293       2.1941      1.00000
    294       2.2289      1.00000
    295       4.0360      0.00000
    296       4.1991      0.00000
    297       4.2065      0.00000
    298       5.0362      0.00000
    299       5.0519      0.00000
    300       5.0619      0.00000
```

The mean potential at the atoms differs from the perfect cell's so that −0.273 eV is added to each, and the perfect cell's highest filled level, 1.893 eV, is taken away. The shares are from VASP's projections on the atoms.

| Spin | Band | Level (eV) | Filling | Atoms spanned | Largest shares |
|---|---|---|---|---|---|
| up | 310 | 0.09 | 1.00 | 2.6 | Ag106 61%, Ag109 7%, Ag105 6% |
| up | 311 | 0.58 | 0.00 | 3.7 | Mn100 48%, O51 14%, O73 14% |
| down | 294 | 0.06 | 1.00 | 3.5 | Ag106 50%, Ag109 19%, Ag105 7% |
| down | 295 | 1.87 | 0.00 | 1.2 | Mn100 92% |

E_defect − E_perfect = −1056.4915 − (−1039.6999) = −16.792 eV.

With the second sampling of k the same atoms gave this.

```
   1 F= -.10564761E+04 E0= -.10564761E+04  d E =-.283247E-26  mag=    16.0000
```

There the difference is −1056.4761 − (−1039.6811) = −16.795 eV. The error bar is √(0.003² + 0.011²), which is rounded to 0.01 eV.

Against the pure elements, with E_F = 0, E_f = −16.792 − (−13.135) = −3.66 ± 0.01 eV. It becomes −3.66 − (−6.46) = 2.81 eV when O-rich and −3.66 − (−4.93) = 1.28 eV when O-poor.

##### Charge −1

VASP printed this energy after each step of the relaxation, in eV, and then these last iterations.

```
   1 F= -.10497418E+04 E0= -.10497361E+04  d E =-.115705E-01  mag=    17.0000
   1 F= -.10518404E+04 E0= -.10518338E+04  d E =-.105184E+04  mag=    17.0000
   2 F= -.10525106E+04 E0= -.10525055E+04  d E =-.105251E+04  mag=    17.0000
   3 F= -.10524008E+04 E0= -.10523993E+04  d E =-.105240E+04  mag=    17.0000
   4 F= -.10532011E+04 E0= -.10532006E+04  d E =-.105320E+04  mag=    17.0000
   5 F= -.10530751E+04 E0= -.10530751E+04  d E =-.105308E+04  mag=    17.0000
   6 F= -.10535701E+04 E0= -.10535701E+04  d E =-.105357E+04  mag=    17.0000
   7 F= -.10535276E+04 E0= -.10535276E+04  d E =-.105353E+04  mag=    17.0000
   8 F= -.10537733E+04 E0= -.10537733E+04  d E =-.105377E+04  mag=    17.0000
   9 F= -.10537331E+04 E0= -.10537331E+04  d E =-.105373E+04  mag=    17.0000
  10 F= -.10538978E+04 E0= -.10538978E+04  d E =-.105390E+04  mag=    17.0000
  11 F= -.10538264E+04 E0= -.10538264E+04  d E =-.105383E+04  mag=    17.0000
  12 F= -.10539808E+04 E0= -.10539808E+04  d E =-.105398E+04  mag=    17.0000
  13 F= -.10539273E+04 E0= -.10539273E+04  d E =-.105393E+04  mag=    17.0000
  14 F= -.10540353E+04 E0= -.10540353E+04  d E =-.105404E+04  mag=    17.0000
  15 F= -.10540051E+04 E0= -.10540051E+04  d E =-.105401E+04  mag=    17.0000
  16 F= -.10540401E+04 E0= -.10540401E+04  d E =-.105404E+04  mag=    17.0000
  17 F= -.10539761E+04 E0= -.10539761E+04  d E =-.105398E+04  mag=    17.0000
  18 F= -.10540685E+04 E0= -.10540685E+04  d E =-.105407E+04  mag=    17.0000
  19 F= -.10539935E+04 E0= -.10539935E+04  d E =-.105399E+04  mag=    17.0000
  20 F= -.10540766E+04 E0= -.10540766E+04  d E =-.105408E+04  mag=    17.0000
  21 F= -.10540542E+04 E0= -.10540542E+04  d E =-.105405E+04  mag=    17.0000
  22 F= -.10541052E+04 E0= -.10541052E+04  d E =-.105411E+04  mag=    17.0000
  23 F= -.10540303E+04 E0= -.10540303E+04  d E =-.105403E+04  mag=    17.0000
  24 F= -.10541137E+04 E0= -.10541137E+04  d E =-.105411E+04  mag=    17.0000
  25 F= -.10541044E+04 E0= -.10541044E+04  d E =-.105410E+04  mag=    17.0000
  26 F= -.10541032E+04 E0= -.10541032E+04  d E =-.105410E+04  mag=    17.0000
  27 F= -.10540750E+04 E0= -.10540750E+04  d E =-.105407E+04  mag=    17.0000
  28 F= -.10541174E+04 E0= -.10541174E+04  d E =-.105412E+04  mag=    17.0000
  29 F= -.10541085E+04 E0= -.10541085E+04  d E =-.105411E+04  mag=    17.0000
  30 F= -.10541065E+04 E0= -.10541065E+04  d E =-.105411E+04  mag=    17.0000
  31 F= -.10541020E+04 E0= -.10541020E+04  d E =-.105410E+04  mag=    17.0000
   1 F= -.10541026E+04 E0= -.10541026E+04  d E =-.282344E-11  mag=    17.0000

       N       E                     dE             d eps       ncg     rms          rms(c)
DAV:   1    -0.105410260221E+04   -0.10541E+04   -0.80799E-06   688   0.710E-03    0.111E-02
DAV:   2    -0.105410260243E+04   -0.22211E-06   -0.19422E-06   688   0.316E-03    0.101E-02
DAV:   3    -0.105410260274E+04   -0.30344E-06   -0.58241E-07   664   0.140E-03
   1 F= -.10541026E+04 E0= -.10541026E+04  d E =-.282344E-11  mag=    17.0000

  free  energy   TOTEN  =     -1054.10260274 eV
  energy  without entropy=    -1054.10260274  energy(sigma->0) =    -1054.10260274
```

It has 3 electrons more than the nominal charges would give. It started from PET-MAD's structure, with the bonds round one or two ions bent to hold the extra charge, slightly shaken. In 33 steps F fell by 4.36 eV, E0 ended at −1054.1026 eV, and the largest force ended at 0.293 eV/Å. The cell's moment is 17.00 μB, against 9.00 without the defect. The relaxation and the second sampling of k took 170 min of wall time on 16 CPU cores.

Its atoms are B 1 to 36, O 37 to 99, Mn 100 to 103 and Ag 104 to 109. These are the relaxed atoms nearest to the defect, and any others that moved far, with the moments that VASP found in their spheres.

| Atom | From the defect (Å) | Offset x, y, z (Å) | Moved (Å) | Moment (μB) |
|---|---|---|---|---|
| Mn103 (the defect's) | 0.00 | 0.00 0.00 0.00 |  | 4.57 |
| O50 | 2.01 | 0.15 −0.63 1.90 | 0.13 | 0.07 |
| O94 | 2.11 | 1.57 −0.17 −1.40 | 0.48 | 0.01 |
| O54 | 2.15 | −1.20 0.78 −1.61 | 0.28 | 0.07 |
| O46 | 2.23 | −1.91 0.11 1.15 | 0.29 | 0.02 |
| O48 | 2.29 | 0.15 −2.04 −1.04 | 0.29 | 0.03 |
| B6 | 2.64 | 0.93 −1.31 −2.10 | 0.18 | 0.01 |
| B4 | 2.69 | −1.21 −0.25 2.39 | 0.13 | 0.01 |
| B9 | 2.78 | −1.22 −2.23 −1.12 | 0.43 | 0.00 |
| Mn101 | 2.97 | 0.85 1.14 −2.60 | 0.33 | 3.86 |
| B28 | 3.00 | −1.39 −0.34 −2.63 | 0.22 | 0.01 |
| O92 | 3.16 | 0.02 −0.59 −3.10 | 0.21 | −0.04 |
| O42 | 3.17 | −1.95 −1.50 −1.99 | 0.41 | 0.00 |
| B7 | 3.20 | −2.76 1.21 1.08 | 0.16 | 0.00 |
| Mn102 | 3.31 | 0.93 1.27 2.91 | 0.44 | 3.87 |
| O57 | 3.46 | −1.88 −2.90 −0.16 | 0.49 | 0.00 |
| O49 | 4.54 | 2.97 1.35 −3.16 | 0.34 | 0.04 |
| B13 | 4.63 | 3.67 0.23 −2.80 | 0.59 | 0.00 |
| O95 | 4.94 | 1.77 3.21 3.32 | 0.41 | 0.06 |

These pairs are much closer than any of their kind in the perfect crystal: Mn–Mn at 2.97 Å and Mn–Mn at 3.31 Å.

VASP's levels round the last filled one were these, in eV.

```
 spin component 1
 k-point     1 :       0.2300   -0.2300   -0.2500
  band No.  band energies     occupation
    306       2.1169      1.00000
    307       2.1570      1.00000
    308       2.1673      1.00000
    309       2.2174      1.00000
    310       2.3220      1.00000
    311       2.3473      1.00000
    312       3.2398      0.00000
    313       3.3354      0.00000
    314       3.9463      0.00000
    315       6.4592      0.00000
    316       7.0079      0.00000
    317       7.3474      0.00000
 spin component 2
 k-point     1 :       0.2300   -0.2300   -0.2500
  band No.  band energies     occupation
    289       2.0988      1.00000
    290       2.1035      1.00000
    291       2.1473      1.00000
    292       2.1822      1.00000
    293       2.2271      1.00000
    294       2.3210      1.00000
    295       4.8069      0.00000
    296       4.9414      0.00000
    297       5.1421      0.00000
    298       5.2212      0.00000
    299       5.2740      0.00000
    300       5.3550      0.00000
```

The mean potential at the atoms differs from the perfect cell's so that −0.326 eV is added to each, and the perfect cell's highest filled level, 1.893 eV, is taken away. The shares are from VASP's projections on the atoms.

| Spin | Band | Level (eV) | Filling | Atoms spanned | Largest shares |
|---|---|---|---|---|---|
| up | 310 | 0.10 | 1.00 | 5.1 | Ag106 41%, Ag107 11%, Mn100 9% |
| up | 311 | 0.13 | 1.00 | 6 | Ag106 36%, Mn100 11%, Ag107 11% |
| up | 312 | 1.02 | 0.00 | 2.8 | Mn102 57%, O70 10%, O93 10% |
| down | 294 | 0.10 | 1.00 | 1.8 | Ag106 74%, O62 6% |
| down | 295 | 2.59 | 0.00 | 1.7 | Mn102 76%, Mn103 7%, Mn101 6% |

VASP's potentials at the atoms were these, in eV.

```
       1 -31.6116       2 -32.1714       3 -32.1511       4 -32.3893       5 -31.5699
       6 -32.3209       7 -32.3937       8 -32.1631       9 -32.4297      10 -31.7056
      11 -31.7811      12 -32.0062      13 -32.5306      14 -31.4405      15 -31.7878
      16 -31.3744      17 -32.2043      18 -32.1534      19 -31.6417      20 -31.8353
      21 -32.0719      22 -32.2798      23 -32.5794      24 -31.7376      25 -32.1059
      26 -32.0686      27 -31.7449      28 -32.1347      29 -31.8862      30 -31.7228
      31 -31.9961      32 -31.7423      33 -31.6670      34 -32.0927      35 -32.0694
      36 -32.2021      37 -76.5849      38 -76.5230      39 -76.2318      40 -76.1040
      41 -76.7047      42 -76.5996      43 -76.1102      44 -76.2442      45 -76.4327
      46 -77.1767      47 -76.4685      48 -77.1411      49 -76.9362      50 -77.0944
      51 -76.3378      52 -76.7674      53 -76.3596      54 -76.7311      55 -76.7466
      56 -76.7242      57 -77.2468      58 -76.2208      59 -76.1933      60 -76.6137
      61 -76.3399      62 -76.3917      63 -76.6221      64 -76.5447      65 -77.2923
      66 -76.0656      67 -75.9889      68 -76.2336      69 -76.5496      70 -76.7850
      71 -76.3034      72 -76.7249      73 -76.3164      74 -76.9307      75 -76.9458
      76 -77.0152      77 -77.1468      78 -76.8828      79 -77.2078      80 -76.7187
      81 -76.3988      82 -76.6335      83 -76.2749      84 -75.9620      85 -76.4022
      86 -76.4565      87 -76.5185      88 -76.5061      89 -76.0815      90 -76.1233
      91 -75.7301      92 -76.8042      93 -76.7929      94 -76.3449      95 -76.0128
      96 -75.4996      97 -77.0886      98 -76.9642      99 -76.6194     100 -77.8915
     101 -78.4058     102 -78.4696     103 -77.1202     104 -78.3549     105 -78.3239
     106 -78.0355     107 -78.1600     108 -78.2535     109 -78.2102
```

Mn100, 7.2 Å away, lies 1.6 V from the far atoms' median, and its moment has gone from 3.37 to 3.85 μB, so it holds a carrier. So the alignment leaves out O51, O53, Mn100, O71, O73, O91 and O96.

The point-charge model gives +0.334 eV for the images. Beyond 5.25 Å the 39 remaining far atoms' potentials differ from the model's by −0.554 V, with a scatter of 0.219 V. So E_corr = 0.334 − (−1)(−0.554) = −0.220 eV.

E_defect − E_perfect = −1054.1026 − (−1039.6999) = −14.403 eV.

With the second sampling of k the same atoms gave this.

```
   1 F= -.10540881E+04 E0= -.10540881E+04  d E =-.871251E-14  mag=    17.0000
```

There the difference is −1054.0881 − (−1039.6811) = −14.407 eV. The error bar is √(0.004² + 0.219² + 0.021²), which is rounded to 0.22 eV.

Against the pure elements, with E_F = 0, E_f = −14.403 + (−0.220) − (−13.135) + (−1)(1.981) = −3.47 ± 0.22 eV. It becomes −3.47 − (−6.46) = 2.99 eV when O-rich and −3.47 − (−4.93) = 1.47 eV when O-poor.

##### Its transition levels

Its lowest states cross where E_F = (−3.47 − (−3.66))/1 = 0.19 eV, from 0 to −1.

#### The Mn-on-Ag antisite, on site Ag1

##### Charge 0

VASP printed this energy after each step of the relaxation, in eV, and then these last iterations.

```
   1 F= -.10351538E+04 E0= -.10351475E+04  d E =-.126284E-01  mag=     5.0000
   1 F= -.10338883E+04 E0= -.10338845E+04  d E =-.103389E+04  mag=     5.0000
   2 F= -.10355977E+04 E0= -.10355920E+04  d E =-.103560E+04  mag=     5.0000
   3 F= -.10333644E+04 E0= -.10333607E+04  d E =-.103336E+04  mag=     5.0000
   4 F= -.10360190E+04 E0= -.10360144E+04  d E =-.103602E+04  mag=     5.0000
   5 F= -.10352767E+04 E0= -.10352733E+04  d E =-.103528E+04  mag=     5.0000
   6 F= -.10360481E+04 E0= -.10360443E+04  d E =-.103605E+04  mag=     5.0000
   7 F= -.10354602E+04 E0= -.10354567E+04  d E =-.103546E+04  mag=     5.0000
   8 F= -.10361232E+04 E0= -.10361196E+04  d E =-.103612E+04  mag=     5.0000
   9 F= -.10359974E+04 E0= -.10359951E+04  d E =-.103600E+04  mag=     5.0000
  10 F= -.10361346E+04 E0= -.10361316E+04  d E =-.103613E+04  mag=     5.0000
  11 F= -.10360454E+04 E0= -.10360420E+04  d E =-.103605E+04  mag=     5.0000
  12 F= -.10361651E+04 E0= -.10361616E+04  d E =-.103617E+04  mag=     5.0000
  13 F= -.10360482E+04 E0= -.10360455E+04  d E =-.103605E+04  mag=     5.0000
  14 F= -.10356263E+04 E0= -.10356253E+04  d E =-.103563E+04  mag=     5.0000
  15 F= -.10361548E+04 E0= -.10361532E+04  d E =-.103615E+04  mag=     5.0000
  16 F= -.10359725E+04 E0= -.10359715E+04  d E =-.103597E+04  mag=     5.0000
  17 F= -.10362044E+04 E0= -.10362031E+04  d E =-.103620E+04  mag=     5.0000
  18 F= -.10361132E+04 E0= -.10361122E+04  d E =-.103611E+04  mag=     5.0000
  19 F= -.10362256E+04 E0= -.10362244E+04  d E =-.103623E+04  mag=     5.0000
  20 F= -.10361476E+04 E0= -.10361467E+04  d E =-.103615E+04  mag=     5.0000
  21 F= -.10362404E+04 E0= -.10362393E+04  d E =-.103624E+04  mag=     5.0000
  22 F= -.10361221E+04 E0= -.10361208E+04  d E =-.103612E+04  mag=     5.0000
  23 F= -.10362506E+04 E0= -.10362494E+04  d E =-.103625E+04  mag=     5.0000
  24 F= -.10361547E+04 E0= -.10361539E+04  d E =-.103615E+04  mag=     5.0000
  25 F= -.10362549E+04 E0= -.10362538E+04  d E =-.103625E+04  mag=     5.0000
  26 F= -.10362307E+04 E0= -.10362300E+04  d E =-.103623E+04  mag=     5.0000
  27 F= -.10362630E+04 E0= -.10362620E+04  d E =-.103626E+04  mag=     5.0000
  28 F= -.10362467E+04 E0= -.10362461E+04  d E =-.103625E+04  mag=     5.0000
  29 F= -.10362143E+04 E0= -.10362142E+04  d E =-.103621E+04  mag=     5.0000
  30 F= -.10362736E+04 E0= -.10362731E+04  d E =-.103627E+04  mag=     5.0000
  31 F= -.10361872E+04 E0= -.10361870E+04  d E =-.103619E+04  mag=     5.0000
  32 F= -.10362861E+04 E0= -.10362858E+04  d E =-.103629E+04  mag=     5.0000
  33 F= -.10362666E+04 E0= -.10362666E+04  d E =-.103627E+04  mag=     5.0000
  34 F= -.10362693E+04 E0= -.10362693E+04  d E =-.103627E+04  mag=     5.0000
  35 F= -.10362549E+04 E0= -.10362549E+04  d E =-.103625E+04  mag=     5.0000
  36 F= -.10362603E+04 E0= -.10362603E+04  d E =-.103626E+04  mag=     5.0000
  37 F= -.10362249E+04 E0= -.10362249E+04  d E =-.103622E+04  mag=     5.0000
  38 F= -.10363010E+04 E0= -.10363010E+04  d E =-.103630E+04  mag=     5.0000
  39 F= -.10362499E+04 E0= -.10362499E+04  d E =-.103625E+04  mag=     5.0000
  40 F= -.10363140E+04 E0= -.10363140E+04  d E =-.103631E+04  mag=     5.0000
  41 F= -.10362954E+04 E0= -.10362954E+04  d E =-.103630E+04  mag=     5.0000
  42 F= -.10363031E+04 E0= -.10363031E+04  d E =-.103630E+04  mag=     5.0000
  43 F= -.10362811E+04 E0= -.10362811E+04  d E =-.103628E+04  mag=     5.0000
  44 F= -.10363257E+04 E0= -.10363257E+04  d E =-.103633E+04  mag=     5.0000
  45 F= -.10362823E+04 E0= -.10362823E+04  d E =-.103628E+04  mag=     5.0000
  46 F= -.10363244E+04 E0= -.10363244E+04  d E =-.103632E+04  mag=     5.0000
  47 F= -.10363084E+04 E0= -.10363084E+04  d E =-.103631E+04  mag=     5.0000
  48 F= -.10363157E+04 E0= -.10363157E+04  d E =-.103632E+04  mag=     5.0000
  49 F= -.10363021E+04 E0= -.10363021E+04  d E =-.103630E+04  mag=     5.0000
  50 F= -.10363082E+04 E0= -.10363082E+04  d E =-.103631E+04  mag=     5.0000
  51 F= -.10362949E+04 E0= -.10362949E+04  d E =-.103629E+04  mag=     5.0000
   1 F= -.10362955E+04 E0= -.10362955E+04  d E =-.190164E-08  mag=     5.0000
   1 F= -.10363260E+04 E0= -.10363260E+04  d E =-.608527E-08  mag=     5.0000

       N       E                     dE             d eps       ncg     rms          rms(c)
DAV:   1    -0.103632601621E+04   -0.10363E+04   -0.63487E-04   680   0.568E-02    0.111E-01
DAV:   2    -0.103632602096E+04   -0.47463E-05   -0.10021E-04   672   0.233E-02    0.111E-01
DAV:   3    -0.103632601886E+04    0.20975E-05   -0.23278E-05   672   0.997E-03
   1 F= -.10363260E+04 E0= -.10363260E+04  d E =-.608527E-08  mag=     5.0000

  free  energy   TOTEN  =     -1036.32601886 eV
  energy  without entropy=    -1036.32601885  energy(sigma->0) =    -1036.32601886
```

It started from PET-MAD's structure, slightly shaken. In 54 steps F fell by 1.17 eV, E0 ended at −1036.3260 eV, and the largest force ended at 0.220 eV/Å. The cell's moment is 5.00 μB, against 9.00 without the defect. The relaxation and the second sampling of k took 240 min of wall time on 16 CPU cores.

Its atoms are B 1 to 36, O 37 to 99, Mn 100 to 103 and Ag 104 to 108. These are the relaxed atoms nearest to the defect, and any others that moved far, with the moments that VASP found in their spheres.

| Atom | From the defect (Å) | Offset x, y, z (Å) | Moved (Å) | Moment (μB) |
|---|---|---|---|---|
| Mn101 (the defect's) | 0.00 | 0.00 0.00 0.00 | 0.29 | −4.66 |
| O38 | 2.20 | 0.78 1.68 1.19 | 0.24 | −0.02 |
| O41 | 2.23 | −1.91 −0.29 1.11 | 0.18 | −0.02 |
| O40 | 2.25 | 1.17 −1.56 1.13 | 0.18 | −0.02 |
| O98 | 2.36 | 2.04 1.06 −0.54 | 0.44 | −0.01 |
| O57 | 2.39 | −2.00 1.18 −0.59 | 0.37 | −0.01 |
| O55 | 2.46 | −0.10 −2.40 −0.53 | 0.37 | −0.01 |
| O48 | 2.76 | −0.29 2.04 −1.83 | 0.19 | −0.01 |
| B35 | 2.77 | 1.80 2.07 0.35 | 0.21 | 0.00 |
| O43 | 2.78 | −1.62 −1.32 −1.83 | 0.18 | −0.01 |
| B8 | 2.79 | −2.74 0.47 0.30 | 0.16 | 0.00 |
| O45 | 2.80 | 1.96 −0.85 −1.81 | 0.21 | −0.01 |
| B19 | 2.83 | 0.94 −2.65 0.32 | 0.17 | 0.00 |
| B12 | 3.05 | 2.61 0.31 −1.55 | 0.22 | 0.00 |
| O50 | 3.65 | −0.88 3.39 1.03 | 0.34 | 0.05 |

VASP's levels round the last filled one were these, in eV.

```
 spin component 1
 k-point     1 :       0.2300   -0.2300   -0.2500
  band No.  band energies     occupation
    294       1.8010      1.00000
    295       1.8635      1.00000
    296       1.9086      1.00000
    297       1.9622      1.00000
    298       1.9970      1.00000
    299       2.1009      1.00000
    300       2.2529      0.00000
    301       2.3220      0.00000
    302       2.3707      0.00000
    303       2.4345      0.00000
    304       3.6481      0.00000
    305       6.4397      0.00000
 spin component 2
 k-point     1 :       0.2300   -0.2300   -0.2500
  band No.  band energies     occupation
    289       1.7678      1.00000
    290       1.7971      1.00000
    291       1.8398      1.00000
    292       1.8743      1.00000
    293       1.9172      1.00000
    294       1.9595      1.00000
    295       3.7832      0.00000
    296       3.8939      0.00000
    297       3.9310      0.00000
    298       3.9426      0.00000
    299       4.0023      0.00000
    300       4.0154      0.00000
```

The mean potential at the atoms differs from the perfect cell's so that −0.045 eV is added to each, and the perfect cell's highest filled level, 1.893 eV, is taken away. The shares are from VASP's projections on the atoms.

| Spin | Band | Level (eV) | Filling | Atoms spanned | Largest shares |
|---|---|---|---|---|---|
| up | 299 | 0.16 | 1.00 | 8 | Ag106 28%, Mn103 15%, O50 9% |
| up | 300 | 0.32 | 0.00 | 4.3 | Mn100 43%, O91 13%, O96 12% |
| up | 301 | 0.38 | 0.00 | 4 | Mn102 45%, O54 14%, O49 13% |
| up | 302 | 0.43 | 0.00 | 3.7 | Mn102 47%, O72 13%, O94 13% |
| up | 303 | 0.50 | 0.00 | 3.7 | Mn100 48%, O71 14%, O53 13% |
| down | 294 | 0.02 | 1.00 | 5 | Ag108 37%, Ag106 21%, Ag104 8% |
| down | 295 | 1.85 | 0.00 | 1.6 | Mn102 77%, Mn100 17% |

The defect, or an ion beside it, has taken one or more electrons from the host, each of which leaves a hole. The orbital that holds the hole, or part of it, spans 4.3 atoms and lies near the valence band's edge, so the hole has gone to the band. From this start the defect doesn't localise that carrier, so this isn't counted as a charge state of its own. The carrier is taken as free, which leaves out any weaker binding.

##### Charge −1

VASP printed this energy after each step of the relaxation, in eV, and then these last iterations.

```
   1 F= -.10291412E+04 E0= -.10291354E+04  d E =-.116293E-01  mag=     6.0000
   1 F= -.10325769E+04 E0= -.10325714E+04  d E =-.103258E+04  mag=     6.0000
   2 F= -.10298253E+04 E0= -.10298203E+04  d E =-.102983E+04  mag=     6.0000
   3 F= -.10334286E+04 E0= -.10334232E+04  d E =-.103343E+04  mag=     6.0000
   4 F= -.10320619E+04 E0= -.10320595E+04  d E =-.103206E+04  mag=     6.0000
   5 F= -.10338408E+04 E0= -.10338357E+04  d E =-.103384E+04  mag=     6.0000
   6 F= -.10334791E+04 E0= -.10334751E+04  d E =-.103348E+04  mag=     6.0000
   7 F= -.10339921E+04 E0= -.10339887E+04  d E =-.103399E+04  mag=     6.0000
   8 F= -.10338512E+04 E0= -.10338496E+04  d E =-.103385E+04  mag=     6.0000
   9 F= -.10341285E+04 E0= -.10341254E+04  d E =-.103413E+04  mag=     6.0000
  10 F= -.10341719E+04 E0= -.10341689E+04  d E =-.103417E+04  mag=     6.0000
  11 F= -.10339263E+04 E0= -.10339227E+04  d E =-.103393E+04  mag=     6.0000
  12 F= -.10342287E+04 E0= -.10342253E+04  d E =-.103423E+04  mag=     6.0000
  13 F= -.10341209E+04 E0= -.10341178E+04  d E =-.103412E+04  mag=     6.0000
  14 F= -.10342557E+04 E0= -.10342525E+04  d E =-.103426E+04  mag=     6.0000
  15 F= -.10342370E+04 E0= -.10342341E+04  d E =-.103424E+04  mag=     6.0000
  16 F= -.10341573E+04 E0= -.10341535E+04  d E =-.103416E+04  mag=     6.0000
  17 F= -.10342645E+04 E0= -.10342612E+04  d E =-.103426E+04  mag=     6.0000
  18 F= -.10342680E+04 E0= -.10342641E+04  d E =-.103427E+04  mag=     6.0000
  19 F= -.10341704E+04 E0= -.10341660E+04  d E =-.103417E+04  mag=     6.0000
  20 F= -.10342799E+04 E0= -.10342761E+04  d E =-.103428E+04  mag=     6.0000
  21 F= -.10339000E+04 E0= -.10338959E+04  d E =-.103390E+04  mag=     6.0000
  22 F= -.10342794E+04 E0= -.10342752E+04  d E =-.103428E+04  mag=     6.0000
  23 F= -.10341599E+04 E0= -.10341549E+04  d E =-.103416E+04  mag=     6.0000
  24 F= -.10343163E+04 E0= -.10343119E+04  d E =-.103432E+04  mag=     6.0000
  25 F= -.10342242E+04 E0= -.10342197E+04  d E =-.103422E+04  mag=     6.0000
  26 F= -.10343315E+04 E0= -.10343271E+04  d E =-.103433E+04  mag=     6.0000
  27 F= -.10342928E+04 E0= -.10342880E+04  d E =-.103429E+04  mag=     6.0000
  28 F= -.10343456E+04 E0= -.10343410E+04  d E =-.103435E+04  mag=     6.0000
  29 F= -.10343294E+04 E0= -.10343247E+04  d E =-.103433E+04  mag=     6.0000
  30 F= -.10341740E+04 E0= -.10341693E+04  d E =-.103417E+04  mag=     6.0000
  31 F= -.10343215E+04 E0= -.10343168E+04  d E =-.103432E+04  mag=     6.0000
  32 F= -.10342748E+04 E0= -.10342703E+04  d E =-.103427E+04  mag=     6.0000
  33 F= -.10343407E+04 E0= -.10343360E+04  d E =-.103434E+04  mag=     6.0000
  34 F= -.10343171E+04 E0= -.10343124E+04  d E =-.103432E+04  mag=     6.0000
  35 F= -.10339179E+04 E0= -.10339131E+04  d E =-.103392E+04  mag=     6.0000
   1 F= -.10339700E+04 E0= -.10339659E+04  d E =-.825915E-02  mag=     6.0003
   1 F= -.10343481E+04 E0= -.10343433E+04  d E =-.972901E-02  mag=     6.0000

       N       E                     dE             d eps       ncg     rms          rms(c)
DAV:   1    -0.103435057640E+04   -0.10344E+04   -0.37043E-02   816   0.144E-01    0.155E+00
DAV:   2    -0.103434893513E+04    0.16413E-02   -0.18075E-03   672   0.843E-02    0.127E+00
DAV:   3    -0.103434814973E+04    0.78540E-03   -0.16119E-03   672   0.452E-02
   1 F= -.10343481E+04 E0= -.10343433E+04  d E =-.972901E-02  mag=     6.0000

  free  energy   TOTEN  =     -1034.34814973 eV
  energy  without entropy=    -1034.33842072  energy(sigma->0) =    -1034.34328523
```

It started from the perfect crystal's positions, with the bonds round one or two ions bent to hold the extra charge, slightly shaken. In 38 steps F fell by 5.21 eV, E0 ended at −1034.3433 eV, and the largest force ended at 0.352 eV/Å. The cell's moment is 6.00 μB, against 9.00 without the defect. The relaxation and the second sampling of k took 215 min of wall time on 16 CPU cores.

Its atoms are B 1 to 36, O 37 to 99, Mn 100 to 103 and Ag 104 to 108. These are the relaxed atoms nearest to the defect, and any others that moved far, with the moments that VASP found in their spheres.

| Atom | From the defect (Å) | Offset x, y, z (Å) | Moved (Å) | Moment (μB) |
|---|---|---|---|---|
| Mn101 (the defect's) | 0.00 | 0.00 0.00 0.00 | 0.06 | −4.67 |
| O41 | 2.27 | −1.82 −0.24 1.33 | 0.22 | −0.02 |
| O38 | 2.31 | 0.76 1.72 1.33 | 0.24 | −0.02 |
| O40 | 2.33 | 1.19 −1.48 1.35 | 0.25 | −0.02 |
| O57 | 2.36 | −1.99 1.21 −0.36 | 0.32 | −0.01 |
| O55 | 2.36 | 0.05 −2.33 −0.37 | 0.38 | −0.01 |
| O98 | 2.40 | 2.07 1.16 −0.38 | 0.37 | −0.01 |
| O43 | 2.58 | −1.58 −1.30 −1.57 | 0.21 | −0.01 |
| O48 | 2.62 | −0.28 2.08 −1.57 | 0.17 | −0.01 |
| O45 | 2.63 | 1.96 −0.72 −1.60 | 0.24 | −0.01 |
| B8 | 2.79 | −2.69 0.48 0.56 | 0.17 | 0.00 |
| B19 | 2.83 | 1.01 −2.59 0.56 | 0.22 | 0.00 |
| B35 | 2.84 | 1.83 2.10 0.56 | 0.20 | 0.00 |
| B10 | 2.94 | −0.91 −2.46 −1.32 | 0.16 | 0.00 |
| O49 | 3.77 | −2.48 −2.54 1.28 | 0.32 | 0.02 |
| O51 | 3.86 | 3.52 −0.92 1.29 | 0.33 | 0.02 |

VASP's levels round the last filled one were these, in eV.

```
 spin component 1
 k-point     1 :       0.2300   -0.2300   -0.2500
  band No.  band energies     occupation
    295       1.7009      1.00000
    296       1.7196      1.00000
    297       1.7715      1.00000
    298       1.7958      1.00000
    299       1.8426      0.99932
    300       1.8801      0.70946
    301       1.8957      0.29122
    302       3.1581      0.00000
    303       3.1844      0.00000
    304       3.3125      0.00000
    305       6.5385      0.00000
    306       6.6562      0.00000
 spin component 2
 k-point     1 :       0.2300   -0.2300   -0.2500
  band No.  band energies     occupation
    289       1.5375      1.00000
    290       1.5928      1.00000
    291       1.6392      1.00000
    292       1.6490      1.00000
    293       1.6901      1.00000
    294       1.7391      1.00000
    295       4.7676      0.00000
    296       4.9005      0.00000
    297       4.9697      0.00000
    298       5.0043      0.00000
    299       5.0508      0.00000
    300       5.1261      0.00000
```

The mean potential at the atoms differs from the perfect cell's so that −0.116 eV is added to each, and the perfect cell's highest filled level, 1.893 eV, is taken away. The shares are from VASP's projections on the atoms.

| Spin | Band | Level (eV) | Filling | Atoms spanned | Largest shares |
|---|---|---|---|---|---|
| up | 300 | −0.13 | 0.71 | 13.2 | Ag105 19%, Ag108 11%, Ag106 8% |
| up | 301 | −0.11 | 0.29 | 13.6 | Ag104 17%, Ag106 15%, Ag108 10% |
| down | 294 | −0.27 | 1.00 | 2.9 | Ag107 57%, Ag106 14%, Ag105 5% |
| down | 295 | 2.76 | 0.00 | 2.6 | Mn102 52%, Mn100 33%, Mn103 9% |

The defect, or an ion beside it, has taken one or more electrons from the host, each of which leaves a hole. The orbital that holds the hole, or part of it, spans 13.2 atoms and lies near the valence band's edge, so the hole has gone to the band. From this start the defect doesn't localise that carrier, so this isn't counted as a charge state of its own. The carrier is taken as free, which leaves out any weaker binding.

##### Charge −2

VASP printed this energy after each step of the relaxation, in eV, and then these last iterations.

```
   1 F= -.10261749E+04 E0= -.10261701E+04  d E =-.964891E-02  mag=     7.0000
   1 F= -.10303041E+04 E0= -.10303041E+04  d E =-.103030E+04  mag=     7.0000
   2 F= -.10279244E+04 E0= -.10279244E+04  d E =-.102792E+04  mag=     7.0000
   3 F= -.10311124E+04 E0= -.10311124E+04  d E =-.103111E+04  mag=     7.0000
   4 F= -.10311291E+04 E0= -.10311291E+04  d E =-.103113E+04  mag=     7.0000
   5 F= -.10306949E+04 E0= -.10306949E+04  d E =-.103069E+04  mag=     7.0000
   6 F= -.10317437E+04 E0= -.10317437E+04  d E =-.103174E+04  mag=     7.0000
   7 F= -.10316560E+04 E0= -.10316560E+04  d E =-.103166E+04  mag=     7.0000
   8 F= -.10319082E+04 E0= -.10319082E+04  d E =-.103191E+04  mag=     7.0000
   9 F= -.10314229E+04 E0= -.10314229E+04  d E =-.103142E+04  mag=     7.0000
  10 F= -.10321623E+04 E0= -.10321623E+04  d E =-.103216E+04  mag=     7.0000
  11 F= -.10321649E+04 E0= -.10321649E+04  d E =-.103216E+04  mag=     7.0000
  12 F= -.10319844E+04 E0= -.10319844E+04  d E =-.103198E+04  mag=     7.0000
  13 F= -.10322420E+04 E0= -.10322420E+04  d E =-.103224E+04  mag=     7.0000
  14 F= -.10320574E+04 E0= -.10320574E+04  d E =-.103206E+04  mag=     7.0000
  15 F= -.10322398E+04 E0= -.10322398E+04  d E =-.103224E+04  mag=     7.0000
  16 F= -.10321947E+04 E0= -.10321947E+04  d E =-.103219E+04  mag=     7.0000
  17 F= -.10323174E+04 E0= -.10323174E+04  d E =-.103232E+04  mag=     7.0000
  18 F= -.10323458E+04 E0= -.10323458E+04  d E =-.103235E+04  mag=     7.0000
  19 F= -.10322817E+04 E0= -.10322817E+04  d E =-.103228E+04  mag=     7.0000
  20 F= -.10323636E+04 E0= -.10323636E+04  d E =-.103236E+04  mag=     7.0000
  21 F= -.10323386E+04 E0= -.10323386E+04  d E =-.103234E+04  mag=     7.0000
  22 F= -.10323594E+04 E0= -.10323594E+04  d E =-.103236E+04  mag=     7.0000
  23 F= -.10323561E+04 E0= -.10323561E+04  d E =-.103236E+04  mag=     7.0000
  24 F= -.10323416E+04 E0= -.10323416E+04  d E =-.103234E+04  mag=     7.0000
  25 F= -.10323538E+04 E0= -.10323538E+04  d E =-.103235E+04  mag=     7.0000
  26 F= -.10322845E+04 E0= -.10322845E+04  d E =-.103228E+04  mag=     7.0000
  27 F= -.10323469E+04 E0= -.10323469E+04  d E =-.103235E+04  mag=     7.0000
   1 F= -.10323476E+04 E0= -.10323476E+04  d E =-.191012E-61  mag=     7.0000
   1 F= -.10323646E+04 E0= -.10323646E+04  d E =-.478814E-11  mag=     7.0000

       N       E                     dE             d eps       ncg     rms          rms(c)
DAV:   1    -0.103236455245E+04   -0.10324E+04   -0.21839E-04   672   0.326E-02    0.139E-02
DAV:   2    -0.103236455723E+04   -0.47768E-05   -0.35994E-05   672   0.126E-02    0.151E-02
DAV:   3    -0.103236455825E+04   -0.10233E-05   -0.10637E-05   624   0.604E-03
   1 F= -.10323646E+04 E0= -.10323646E+04  d E =-.478814E-11  mag=     7.0000

  free  energy   TOTEN  =     -1032.36455825 eV
  energy  without entropy=    -1032.36455825  energy(sigma->0) =    -1032.36455825
```

It has 2 electrons more than the nominal charges would give. It started from the perfect crystal's positions, with the bonds round one or two ions bent to hold the extra charge, slightly shaken. In 30 steps F fell by 6.19 eV, E0 ended at −1032.3646 eV, and the largest force ended at 0.194 eV/Å. The cell's moment is 7.00 μB, against 9.00 without the defect. The relaxation and the second sampling of k took 147 min of wall time on 16 CPU cores.

Its atoms are B 1 to 36, O 37 to 99, Mn 100 to 103 and Ag 104 to 108. These are the relaxed atoms nearest to the defect, and any others that moved far, with the moments that VASP found in their spheres.

| Atom | From the defect (Å) | Offset x, y, z (Å) | Moved (Å) | Moment (μB) |
|---|---|---|---|---|
| Mn101 (the defect's) | 0.00 | 0.00 0.00 0.00 | 0.09 | −4.66 |
| O40 | 2.24 | 1.12 −1.48 1.26 | 0.22 | −0.02 |
| O41 | 2.26 | −1.86 −0.21 1.26 | 0.23 | −0.02 |
| O38 | 2.27 | 0.72 1.74 1.26 | 0.22 | −0.02 |
| O55 | 2.35 | −0.01 −2.31 −0.48 | 0.38 | −0.01 |
| O98 | 2.37 | 2.00 1.17 −0.48 | 0.39 | −0.01 |
| O57 | 2.38 | −2.01 1.18 −0.48 | 0.38 | −0.01 |
| O45 | 2.68 | 1.95 −0.75 −1.69 | 0.20 | −0.01 |
| O43 | 2.69 | −1.65 −1.30 −1.68 | 0.20 | −0.01 |
| O48 | 2.71 | −0.32 2.10 −1.68 | 0.20 | −0.01 |
| B19 | 2.79 | 0.95 −2.58 0.46 | 0.19 | 0.00 |
| B35 | 2.81 | 1.76 2.14 0.45 | 0.20 | 0.00 |
| B8 | 2.81 | −2.73 0.49 0.46 | 0.20 | 0.00 |
| B10 | 3.00 | −0.98 −2.44 −1.43 | 0.15 | 0.00 |
| O51 | 3.73 | 3.43 −0.89 1.16 | 0.35 | 0.05 |
| O49 | 3.73 | −2.51 −2.51 1.17 | 0.35 | 0.06 |
| O50 | 3.76 | −0.94 3.45 1.16 | 0.35 | 0.05 |

VASP's levels round the last filled one were these, in eV.

```
 spin component 1
 k-point     1 :       0.2300   -0.2300   -0.2500
  band No.  band energies     occupation
    296       1.7980      1.00000
    297       1.9262      1.00000
    298       1.9366      1.00000
    299       2.0781      1.00000
    300       2.1060      1.00000
    301       2.1454      1.00000
    302       3.3218      0.00000
    303       3.3263      0.00000
    304       3.3454      0.00000
    305       6.4241      0.00000
    306       6.5400      0.00000
    307       6.5487      0.00000
 spin component 2
 k-point     1 :       0.2300   -0.2300   -0.2500
  band No.  band energies     occupation
    289       1.7891      1.00000
    290       1.9075      1.00000
    291       1.9148      1.00000
    292       2.0484      1.00000
    293       2.0929      1.00000
    294       2.1296      1.00000
    295       4.8854      0.00000
    296       5.0137      0.00000
    297       5.1185      0.00000
    298       5.1431      0.00000
    299       5.1548      0.00000
    300       5.1675      0.00000
```

The mean potential at the atoms differs from the perfect cell's so that −0.146 eV is added to each, and the perfect cell's highest filled level, 1.893 eV, is taken away. The shares are from VASP's projections on the atoms.

| Spin | Band | Level (eV) | Filling | Atoms spanned | Largest shares |
|---|---|---|---|---|---|
| up | 301 | 0.11 | 1.00 | 5.2 | Ag104 31%, Ag108 23%, Ag106 20% |
| up | 302 | 1.28 | 0.00 | 5.1 | Mn103 36%, Mn100 23%, O70 6% |
| down | 294 | 0.09 | 1.00 | 4.9 | Ag104 32%, Ag108 24%, Ag106 21% |
| down | 295 | 2.85 | 0.00 | 3.4 | Mn100 36%, Mn103 30%, Mn102 27% |

VASP's potentials at the atoms were these, in eV.

```
       1 -31.9937       2 -32.2557       3 -32.2995       4 -31.9838       5 -32.2639
       6 -32.2376       7 -32.1612       8 -32.5502       9 -32.3218      10 -32.3626
      11 -32.0053      12 -32.3468      13 -31.9937      14 -32.0998      15 -32.0054
      16 -32.3116      17 -32.0828      18 -32.0646      19 -32.5766      20 -32.0207
      21 -32.0946      22 -32.0811      23 -32.1702      24 -32.0922      25 -32.2947
      26 -31.9591      27 -32.0060      28 -31.9799      29 -31.9853      30 -31.9658
      31 -32.0138      32 -32.1749      33 -32.1286      34 -32.1261      35 -32.5347
      36 -32.1067      37 -76.5873      38 -77.0475      39 -76.6013      40 -77.1124
      41 -77.0936      42 -76.7265      43 -76.7930      44 -76.4152      45 -76.7884
      46 -76.6159      47 -76.8649      48 -76.7489      49 -76.1547      50 -76.1406
      51 -76.1774      52 -76.8287      53 -76.8874      54 -76.1032      55 -77.6452
      56 -77.0801      57 -77.5875      58 -76.7645      59 -76.5140      60 -76.5661
      61 -76.5340      62 -76.5377      63 -76.6152      64 -76.5551      65 -76.6466
      66 -76.5783      67 -76.8765      68 -76.4338      69 -76.5744      70 -76.8467
      71 -76.8338      72 -76.8193      73 -76.1035      74 -76.8588      75 -76.8756
      76 -77.0834      77 -77.0662      78 -77.0930      79 -76.5840      80 -76.6801
      81 -76.7563      82 -76.6690      83 -76.6834      84 -76.5942      85 -76.5538
      86 -76.8303      87 -76.5206      88 -76.4316      89 -76.6416      90 -76.5564
      91 -76.8346      92 -76.8045      93 -76.8238      94 -76.8683      95 -76.1393
      96 -76.8648      97 -77.0689      98 -77.6207      99 -77.0802     100 -78.4588
     101 -77.1031     102 -78.4429     103 -78.4511     104 -78.3832     105 -78.3972
     106 -78.3923     107 -78.5025     108 -78.3856
```

The point-charge model gives +1.336 eV for the images. Beyond 5.25 Å the 42 far atoms' potentials differ from the model's by −0.564 V, with a scatter of 0.394 V. So E_corr = 1.336 − (−2)(−0.564) = +0.208 eV.

E_defect − E_perfect = −1032.3646 − (−1039.6999) = 7.335 eV.

With the second sampling of k the same atoms gave this.

```
   1 F= -.10323542E+04 E0= -.10323542E+04  d E =-.797940E-69  mag=     7.0000
```

There the difference is −1032.3542 − (−1039.6811) = 7.327 eV. The error bar is √(0.008² + 0.788² + 0.006²), which is rounded to 0.79 eV.

Against the pure elements, with E_F = 0, E_f = 7.335 + (0.208) − (−13.135) + (−21.035) + (−2)(1.981) = −4.32 ± 0.79 eV. It becomes −4.32 − (−6.46) + (−0.59) = 1.55 eV when O-rich and −4.32 − (−4.93) + (−0.21) = 0.41 eV when O-poor.

##### Its transition levels

Only charge −2 counts as a state of its own, so no level is found.

#### The Mn-on-B antisite, on site B1

##### Charge +1

VASP printed this energy after each step of the relaxation, in eV, and then these last iterations.

```
   1 F= -.10373418E+04 E0= -.10373418E+04  d E =-.220221E-20  mag=    12.0009
   1 F= -.10419064E+04 E0= -.10419064E+04  d E =-.104191E+04  mag=     5.9997
   2 F= -.10427532E+04 E0= -.10427532E+04  d E =-.104275E+04  mag=     6.0001
   3 F= -.10437238E+04 E0= -.10437235E+04  d E =-.104372E+04  mag=     5.9986
   4 F= -.10430319E+04 E0= -.10430319E+04  d E =-.104303E+04  mag=     5.9982
   5 F= -.10444320E+04 E0= -.10444320E+04  d E =-.104443E+04  mag=     6.0000
   6 F= -.10447767E+04 E0= -.10447767E+04  d E =-.104478E+04  mag=     6.0014
   7 F= -.10441309E+04 E0= -.10441280E+04  d E =-.104413E+04  mag=     6.0031
   8 F= -.10451227E+04 E0= -.10451204E+04  d E =-.104512E+04  mag=     6.0314
   9 F= -.10446224E+04 E0= -.10446208E+04  d E =-.104462E+04  mag=     6.0186
  10 F= -.10452963E+04 E0= -.10452924E+04  d E =-.104530E+04  mag=     5.9939
  11 F= -.10452982E+04 E0= -.10452978E+04  d E =-.104530E+04  mag=     6.0120
  12 F= -.10453264E+04 E0= -.10453256E+04  d E =-.104533E+04  mag=     5.9164
  13 F= -.10452942E+04 E0= -.10452930E+04  d E =-.104529E+04  mag=     5.9819
  14 F= -.10454522E+04 E0= -.10454516E+04  d E =-.104545E+04  mag=     5.9136
  15 F= -.10454017E+04 E0= -.10454012E+04  d E =-.104540E+04  mag=     5.9225
  16 F= -.10455119E+04 E0= -.10455113E+04  d E =-.104551E+04  mag=     5.9212
  17 F= -.10455555E+04 E0= -.10455552E+04  d E =-.104556E+04  mag=     5.9994
  18 F= -.10454662E+04 E0= -.10454661E+04  d E =-.104547E+04  mag=     6.1057
  19 F= -.10455788E+04 E0= -.10455782E+04  d E =-.104558E+04  mag=     6.0052
  20 F= -.10455628E+04 E0= -.10455602E+04  d E =-.104556E+04  mag=     6.1277
  21 F= -.10455713E+04 E0= -.10455712E+04  d E =-.104557E+04  mag=     6.0365
  22 F= -.10455350E+04 E0= -.10455349E+04  d E =-.104554E+04  mag=     5.9632
  23 F= -.10455888E+04 E0= -.10455886E+04  d E =-.104559E+04  mag=     6.1393
  24 F= -.10455588E+04 E0= -.10455581E+04  d E =-.104556E+04  mag=     6.2058
  25 F= -.10455996E+04 E0= -.10455994E+04  d E =-.104560E+04  mag=     5.9990
  26 F= -.10455849E+04 E0= -.10455848E+04  d E =-.104558E+04  mag=     6.0038
  27 F= -.10455982E+04 E0= -.10455981E+04  d E =-.104560E+04  mag=     6.0004
  28 F= -.10455601E+04 E0= -.10455600E+04  d E =-.104556E+04  mag=     6.0566
  29 F= -.10456049E+04 E0= -.10456048E+04  d E =-.104560E+04  mag=     6.2360
   1 F= -.10455816E+04 E0= -.10455808E+04  d E =-.151632E-02  mag=     5.9134
   1 F= -.10455992E+04 E0= -.10455990E+04  d E =-.417879E-03  mag=     6.0000
   1 F= -.10455954E+04 E0= -.10455952E+04  d E =-.350231E-03  mag=     6.0000

       N       E                     dE             d eps       ncg     rms          rms(c)
...
DAV:   7    -0.104560095285E+04   -0.54770E-02   -0.14026E-01  1312   0.873E-01    0.120E+00
DAV:   8    -0.104559909754E+04    0.18553E-02   -0.18248E-02  1336   0.297E-01    0.698E-01
DAV:   9    -0.104559720526E+04    0.18923E-02   -0.12481E-02  1336   0.314E-01    0.612E-01
DAV:  10    -0.104559596044E+04    0.12448E-02   -0.10996E-02  1352   0.261E-01    0.381E-01
DAV:  11    -0.104559554286E+04    0.41758E-03   -0.33884E-03  1160   0.152E-01    0.155E-01
DAV:  12    -0.104559537065E+04    0.17221E-03   -0.16572E-03  1048   0.148E-01
   1 F= -.10455954E+04 E0= -.10455952E+04  d E =-.350231E-03  mag=     6.0000

  free  energy   TOTEN  =     -1045.59537065 eV
  energy  without entropy=    -1045.59502042  energy(sigma->0) =    -1045.59519554
```

It started from the perfect crystal's positions, with the bonds round one or two ions bent to hold the extra charge, slightly shaken. In 33 steps F fell by 8.25 eV, E0 ended at −1045.5952 eV, and the largest force ended at 0.220 eV/Å. The cell's moment is 6.00 μB, against 9.00 without the defect. The relaxation and the second sampling of k took 119 min of wall time on 16 CPU cores.

Its atoms are B 1 to 35, O 36 to 98, Mn 99 to 102 and Ag 103 to 108. These are the relaxed atoms nearest to the defect, and any others that moved far, with the moments that VASP found in their spheres.

| Atom | From the defect (Å) | Offset x, y, z (Å) | Moved (Å) | Moment (μB) |
|---|---|---|---|---|
| Mn99 (the defect's) | 0.00 | 0.00 0.00 0.00 | 0.48 | 3.78 |
| O43 | 1.84 | 0.12 −1.40 −1.18 | 0.56 | −0.06 |
| O57 | 1.89 | 1.37 −0.37 1.25 | 0.71 | −0.06 |
| O90 | 1.94 | −1.24 1.29 −0.74 | 0.59 | 0.04 |
| O42 | 1.98 | 0.25 1.63 1.10 | 0.81 | −0.02 |
| O72 | 2.17 | −1.81 −0.40 1.12 | 0.23 | 0.08 |
| B9 | 2.32 | 1.18 0.86 1.81 | 0.27 | 0.01 |
| B4 | 2.49 | −0.77 2.35 0.28 | 0.36 | −0.01 |
| O96 | 2.62 | 1.76 0.88 −1.73 | 0.30 | 0.01 |
| B10 | 2.72 | −0.74 −2.43 −1.00 | 0.21 | 0.01 |
| Mn100 | 2.97 | −2.82 0.89 0.27 | 0.17 | −3.16 |
| O58 | 3.05 | −1.75 −2.50 −0.09 | 0.18 | −0.02 |
| B29 | 3.06 | −2.56 −1.56 0.62 | 0.08 | −0.01 |
| B6 | 3.21 | 2.93 0.86 −0.99 | 0.05 | 0.00 |
| O54 | 3.65 | 1.78 1.31 2.91 | 0.41 | −0.01 |
| O55 | 4.01 | −0.64 −3.55 −1.75 | 0.55 | −0.03 |
| B23 | 5.05 | −0.02 −4.23 −2.75 | 0.30 | 0.00 |
| O65 | 6.15 | −5.24 2.66 1.82 | 0.31 | 0.00 |

On the way, 1 of the magnetic ions' moments turned over, so this energy also has that change of spin order in it.

These pairs are much closer than any of their kind in the perfect crystal: Mn–Mn at 2.97 Å and Mn–Ag at 3.65 Å.

VASP's levels round the last filled one were these, in eV.

```
 spin component 1
 k-point     1 :       0.2300   -0.2300   -0.2500
  band No.  band energies     occupation
    298       1.8313      1.00000
    299       1.8533      1.00000
    300       1.8957      1.00000
    301       1.9478      1.00000
    302       1.9706      1.00000
    303       1.9963      0.99580
    304       2.0709      0.00420
    305       2.6283      0.00000
    306       2.6458      0.00000
    307       2.7013      0.00000
    308       2.7366      0.00000
    309       3.5935      0.00000
 spin component 2
 k-point     1 :       0.2300   -0.2300   -0.2500
  band No.  band energies     occupation
    292       1.7331      1.00000
    293       1.7876      1.00000
    294       1.8049      1.00000
    295       1.8698      1.00000
    296       1.9046      1.00000
    297       1.9222      1.00000
    298       3.0585      0.00000
    299       3.5640      0.00000
    300       3.9814      0.00000
    301       4.0801      0.00000
    302       4.1159      0.00000
    303       4.1219      0.00000
```

The mean potential at the atoms differs from the perfect cell's so that −0.076 eV is added to each, and the perfect cell's highest filled level, 1.893 eV, is taken away. The shares are from VASP's projections on the atoms.

| Spin | Band | Level (eV) | Filling | Atoms spanned | Largest shares |
|---|---|---|---|---|---|
| up | 303 | 0.03 | 1.00 | 5.4 | Ag108 35%, Ag103 22%, Ag105 8% |
| up | 304 | 0.10 | 0.00 | 8 | Ag106 23%, Ag104 20%, Ag105 16% |
| down | 297 | −0.05 | 1.00 | 3.9 | Ag103 37%, Ag108 33%, Ag107 8% |
| down | 298 | 1.09 | 0.00 | 3.1 | Mn100 52%, O70 15%, O52 11% |

The orbital that holds the hole, or part of it, spans 8 atoms and lies near the valence band's edge, so the hole has gone to the band. From this start the defect doesn't localise that carrier, so this isn't counted as a charge state of its own. The carrier is taken as free, which leaves out any weaker binding.

##### Charge 0

VASP printed this energy after each step of the relaxation, in eV, and then these last iterations.

```
   1 F= -.10402392E+04 E0= -.10402384E+04  d E =-.142922E-02  mag=    13.0002
   1 F= -.10416303E+04 E0= -.10416303E+04  d E =-.104163E+04  mag=    13.0015
   1 F= -.10402269E+04 E0= -.10402257E+04  d E =-.231135E-02  mag=    13.0000
   1 F= -.10423892E+04 E0= -.10423892E+04  d E =-.111269E-11  mag=    13.0045
   1 F= -.10423179E+04 E0= -.10423179E+04  d E =-.458504E-19  mag=    12.9980
   1 F= -.10426801E+04 E0= -.10426801E+04  d E =-.179206E-07  mag=    13.0000
   1 F= -.10429669E+04 E0= -.10429669E+04  d E =-.584213E-18  mag=    12.9999
   1 F= -.10425953E+04 E0= -.10425953E+04  d E =-.363294E-11  mag=    13.0011
   1 F= -.10430646E+04 E0= -.10430646E+04  d E =-.175861E-20  mag=    13.0000
   1 F= -.10430284E+04 E0= -.10430284E+04  d E =-.272136E-11  mag=    13.0008
   1 F= -.10431306E+04 E0= -.10431306E+04  d E =-.138859E-14  mag=    12.9977
   1 F= -.10431960E+04 E0= -.10431960E+04  d E =-.605964E-21  mag=    12.9989
   1 F= -.10431626E+04 E0= -.10431626E+04  d E =-.199592E-12  mag=    12.9979
   1 F= -.10432502E+04 E0= -.10432502E+04  d E =-.184530E-15  mag=    12.9997
   1 F= -.10432974E+04 E0= -.10432974E+04  d E =-.705431E-14  mag=    12.9990
   1 F= -.10432818E+04 E0= -.10432818E+04  d E =-.665893E-13  mag=    12.9985
   1 F= -.10433091E+04 E0= -.10433091E+04  d E =-.411335E-12  mag=    13.0000
   1 F= -.10432242E+04 E0= -.10432242E+04  d E =-.242491E-12  mag=    12.9973
   1 F= -.10433565E+04 E0= -.10433565E+04  d E =-.186933E-16  mag=    12.9989
   1 F= -.10433828E+04 E0= -.10433828E+04  d E =-.240288E-13  mag=    13.0000
   1 F= -.10433496E+04 E0= -.10433496E+04  d E =-.390229E-15  mag=    13.0000
   1 F= -.10433955E+04 E0= -.10433955E+04  d E =-.214535E-13  mag=    12.9992
   1 F= -.10433833E+04 E0= -.10433833E+04  d E =-.170820E-17  mag=    12.9994
   1 F= -.10433961E+04 E0= -.10433961E+04  d E =-.524372E-18  mag=    13.0000
   1 F= -.10433532E+04 E0= -.10433532E+04  d E =-.975139E-16  mag=    13.0000
   1 F= -.10433927E+04 E0= -.10433927E+04  d E =-.117168E-16  mag=    12.9991
   1 F= -.10433932E+04 E0= -.10433932E+04  d E =-.162567E-15  mag=    13.0000
   1 F= -.10433851E+04 E0= -.10433851E+04  d E =-.577222E-18  mag=    12.9990
   1 F= -.10433882E+04 E0= -.10433882E+04  d E =-.132488E-14  mag=    13.0000

       N       E                     dE             d eps       ncg     rms          rms(c)
...
DAV:   5    -0.104340019401E+04    0.28618E-03   -0.28669E-01  1328   0.126E+00    0.120E+00
DAV:   6    -0.104339053551E+04    0.96585E-02   -0.52789E-02  1344   0.615E-01    0.630E-01
DAV:   7    -0.104338873554E+04    0.18000E-02   -0.81176E-03  1360   0.276E-01    0.450E-01
DAV:   8    -0.104338852337E+04    0.21217E-03   -0.29641E-03  1512   0.171E-01    0.286E-01
DAV:   9    -0.104338823038E+04    0.29299E-03   -0.96092E-04  1136   0.107E-01    0.125E-01
DAV:  10    -0.104338816438E+04    0.66006E-04   -0.72815E-04  1008   0.862E-02
   1 F= -.10433882E+04 E0= -.10433882E+04  d E =-.132488E-14  mag=    13.0000

  free  energy   TOTEN  =     -1043.38816438 eV
  energy  without entropy=    -1043.38816438  energy(sigma->0) =    -1043.38816438
```

It started from PET-MAD's structure, with the bonds round one or two ions bent to hold the extra charge, slightly shaken. In 29 steps F fell by 3.15 eV, E0 ended at −1043.3882 eV, and the largest force ended at 0.313 eV/Å. The cell's moment is 13.00 μB, against 9.00 without the defect. The relaxation and the second sampling of k took 100 min of wall time on 16 CPU cores.

Its atoms are B 1 to 35, O 36 to 98, Mn 99 to 102 and Ag 103 to 108. These are the relaxed atoms nearest to the defect, and any others that moved far, with the moments that VASP found in their spheres.

| Atom | From the defect (Å) | Offset x, y, z (Å) | Moved (Å) | Moment (μB) |
|---|---|---|---|---|
| Mn99 (the defect's) | 0.00 | 0.00 0.00 0.00 | 0.53 | 3.80 |
| O43 | 1.83 | 0.24 −1.47 −1.07 | 0.53 | −0.01 |
| O90 | 1.86 | −1.37 0.90 −0.87 | 1.00 | 0.00 |
| O57 | 1.92 | 1.45 −0.39 1.19 | 0.55 | −0.01 |
| O42 | 2.11 | 0.29 1.58 1.37 | 0.68 | −0.01 |
| O72 | 2.17 | −1.70 −0.50 1.26 | 0.29 | 0.02 |
| B9 | 2.42 | 1.28 0.74 1.91 | 0.23 | 0.01 |
| O96 | 2.63 | 1.93 0.77 −1.61 | 0.26 | 0.01 |
| B10 | 2.72 | −0.58 −2.51 −0.85 | 0.16 | 0.01 |
| B4 | 2.78 | −0.55 2.57 0.91 | 0.32 | 0.00 |
| Mn100 | 2.81 | −2.69 0.73 0.31 | 0.29 | 3.06 |
| B29 | 3.04 | −2.41 −1.69 0.75 | 0.09 | 0.01 |
| O58 | 3.06 | −1.61 −2.61 0.04 | 0.16 | 0.00 |
| B33 | 3.12 | 1.16 0.94 −2.74 | 0.05 | 0.00 |
| O54 | 3.76 | 1.90 1.12 3.04 | 0.37 | 0.00 |
| O55 | 4.00 | −0.38 −3.67 −1.55 | 0.52 | −0.01 |

These pairs are much closer than any of their kind in the perfect crystal: Mn–Mn at 2.81 Å.

VASP's levels round the last filled one were these, in eV.

```
 spin component 1
 k-point     1 :       0.2300   -0.2300   -0.2500
  band No.  band energies     occupation
    302       1.9181      1.00000
    303       1.9557      1.00000
    304       2.0335      1.00000
    305       2.1241      1.00000
    306       2.2186      1.00000
    307       2.3524      1.00000
    308       2.5885      0.00000
    309       2.6171      0.00000
    310       2.6469      0.00000
    311       2.6883      0.00000
    312       3.2251      0.00000
    313       4.0545      0.00000
 spin component 2
 k-point     1 :       0.2300   -0.2300   -0.2500
  band No.  band energies     occupation
    289       1.8993      1.00000
    290       1.9268      1.00000
    291       2.0089      1.00000
    292       2.0800      1.00000
    293       2.1408      1.00000
    294       2.2017      1.00000
    295       4.0261      0.00000
    296       4.1065      0.00000
    297       4.1650      0.00000
    298       4.1690      0.00000
    299       4.1896      0.00000
    300       4.2023      0.00000
```

The mean potential at the atoms differs from the perfect cell's so that −0.096 eV is added to each, and the perfect cell's highest filled level, 1.893 eV, is taken away. The shares are from VASP's projections on the atoms.

| Spin | Band | Level (eV) | Filling | Atoms spanned | Largest shares |
|---|---|---|---|---|---|
| up | 305 | 0.13 | 1.00 | 2.4 | Ag105 64%, Ag108 7%, O61 4% |
| up | 306 | 0.23 | 1.00 | 4.3 | Ag106 35%, Ag104 32%, Mn99 6% |
| up | 307 | 0.36 | 1.00 | 4.3 | Ag106 37%, Ag104 30%, O43 5% |
| up | 308 | 0.60 | 0.00 | 5.7 | Mn102 36%, Mn101 11%, O69 11% |
| down | 293 | 0.15 | 1.00 | 3.3 | Ag104 52%, Ag106 12%, Ag105 11% |
| down | 294 | 0.21 | 1.00 | 2.4 | Ag106 63%, Ag104 9%, O57 5% |
| down | 295 | 2.04 | 0.00 | 1.8 | Mn101 71%, Mn102 23% |

The defect, or an ion beside it, has given up one or more of the electrons that its nominal charge would keep. The orbital that holds the electron, or part of it, spans 4.3 atoms and lies near the conduction band's edge, so the electron has gone to the band. From this start the defect doesn't localise that carrier, so this isn't counted as a charge state of its own. The carrier is taken as free, which leaves out any weaker binding.

##### Charge −1

VASP printed this energy after each step of the relaxation, in eV, and then these last iterations.

```
   1 F= -.10306802E+04 E0= -.10306750E+04  d E =-.103164E-01  mag=    13.9999
   1 F= -.10381520E+04 E0= -.10381472E+04  d E =-.103815E+04  mag=    14.0000
   2 F= -.10382277E+04 E0= -.10382229E+04  d E =-.103823E+04  mag=    14.0000
   3 F= -.10387897E+04 E0= -.10387850E+04  d E =-.103879E+04  mag=    14.0000
   4 F= -.10386507E+04 E0= -.10386453E+04  d E =-.103865E+04  mag=    14.0000
   5 F= -.10395138E+04 E0= -.10395091E+04  d E =-.103951E+04  mag=    14.0000
   6 F= -.10399677E+04 E0= -.10399629E+04  d E =-.103997E+04  mag=    14.0000
   7 F= -.10392661E+04 E0= -.10392616E+04  d E =-.103927E+04  mag=    14.0000
   8 F= -.10401134E+04 E0= -.10401086E+04  d E =-.104011E+04  mag=    14.0000
   9 F= -.10400459E+04 E0= -.10400410E+04  d E =-.104005E+04  mag=    14.0000
  10 F= -.10402040E+04 E0= -.10401993E+04  d E =-.104020E+04  mag=    14.0000
  11 F= -.10402737E+04 E0= -.10402689E+04  d E =-.104027E+04  mag=    14.0000
  12 F= -.10401323E+04 E0= -.10401278E+04  d E =-.104013E+04  mag=    14.0000
  13 F= -.10403236E+04 E0= -.10403188E+04  d E =-.104032E+04  mag=    14.0000
  14 F= -.10399278E+04 E0= -.10399251E+04  d E =-.103993E+04  mag=    14.0000
  15 F= -.10403801E+04 E0= -.10403757E+04  d E =-.104038E+04  mag=    14.0000
  16 F= -.10402784E+04 E0= -.10402744E+04  d E =-.104028E+04  mag=    14.0000
  17 F= -.10404441E+04 E0= -.10404402E+04  d E =-.104044E+04  mag=    14.0000
  18 F= -.10402407E+04 E0= -.10402387E+04  d E =-.104024E+04  mag=    14.0000
  19 F= -.10404648E+04 E0= -.10404626E+04  d E =-.104046E+04  mag=    14.0000
  20 F= -.10403023E+04 E0= -.10403023E+04  d E =-.104030E+04  mag=    14.0000
  21 F= -.10405126E+04 E0= -.10405114E+04  d E =-.104051E+04  mag=    14.0000
  22 F= -.10404725E+04 E0= -.10404725E+04  d E =-.104047E+04  mag=    14.0000
  23 F= -.10405397E+04 E0= -.10405397E+04  d E =-.104054E+04  mag=    14.0000
  24 F= -.10405289E+04 E0= -.10405289E+04  d E =-.104053E+04  mag=    14.0000
  25 F= -.10405222E+04 E0= -.10405222E+04  d E =-.104052E+04  mag=    14.0000
  26 F= -.10405169E+04 E0= -.10405169E+04  d E =-.104052E+04  mag=    14.0000
  27 F= -.10405074E+04 E0= -.10405074E+04  d E =-.104051E+04  mag=    14.0000
  28 F= -.10405063E+04 E0= -.10405063E+04  d E =-.104051E+04  mag=    14.0000
  29 F= -.10404753E+04 E0= -.10404753E+04  d E =-.104048E+04  mag=    14.0000
  30 F= -.10405545E+04 E0= -.10405545E+04  d E =-.104055E+04  mag=    14.0000
  31 F= -.10404612E+04 E0= -.10404612E+04  d E =-.104046E+04  mag=    14.0000
  32 F= -.10405730E+04 E0= -.10405730E+04  d E =-.104057E+04  mag=    14.0000
  33 F= -.10405172E+04 E0= -.10405172E+04  d E =-.104052E+04  mag=    14.0000
  34 F= -.10405846E+04 E0= -.10405845E+04  d E =-.104058E+04  mag=    14.0000
  35 F= -.10405713E+04 E0= -.10405710E+04  d E =-.104057E+04  mag=    14.0000
  36 F= -.10406327E+04 E0= -.10406327E+04  d E =-.104063E+04  mag=    14.0000
  37 F= -.10408793E+04 E0= -.10408793E+04  d E =-.104088E+04  mag=    14.0000
  38 F= -.10407557E+04 E0= -.10407557E+04  d E =-.104076E+04  mag=    14.0000
  39 F= -.10409974E+04 E0= -.10409974E+04  d E =-.104100E+04  mag=    14.0000
  40 F= -.10409557E+04 E0= -.10409557E+04  d E =-.104096E+04  mag=    14.0000
  41 F= -.10410539E+04 E0= -.10410539E+04  d E =-.104105E+04  mag=    14.0000
  42 F= -.10410457E+04 E0= -.10410457E+04  d E =-.104105E+04  mag=    14.0000
  43 F= -.10410217E+04 E0= -.10410217E+04  d E =-.104102E+04  mag=    14.0000
  44 F= -.10410856E+04 E0= -.10410856E+04  d E =-.104109E+04  mag=    14.0000
  45 F= -.10410112E+04 E0= -.10410112E+04  d E =-.104101E+04  mag=    14.0000
  46 F= -.10410928E+04 E0= -.10410928E+04  d E =-.104109E+04  mag=    14.0000
  47 F= -.10410614E+04 E0= -.10410614E+04  d E =-.104106E+04  mag=    14.0000
  48 F= -.10411053E+04 E0= -.10411053E+04  d E =-.104111E+04  mag=    14.0000
  49 F= -.10410724E+04 E0= -.10410723E+04  d E =-.104107E+04  mag=    14.0000
  50 F= -.10410992E+04 E0= -.10410992E+04  d E =-.104110E+04  mag=    14.0000
  51 F= -.10410887E+04 E0= -.10410887E+04  d E =-.104109E+04  mag=    14.0000
  52 F= -.10410871E+04 E0= -.10410871E+04  d E =-.104109E+04  mag=    14.0000
  53 F= -.10410592E+04 E0= -.10410592E+04  d E =-.104106E+04  mag=    14.0000
  54 F= -.10411027E+04 E0= -.10411027E+04  d E =-.104110E+04  mag=    14.0000
  55 F= -.10410730E+04 E0= -.10410730E+04  d E =-.104107E+04  mag=    14.0000
   1 F= -.10411048E+04 E0= -.10411048E+04  d E =-.159267E-04  mag=    14.0000

       N       E                     dE             d eps       ncg     rms          rms(c)
DAV:   1    -0.104110477765E+04   -0.10411E+04   -0.92399E-04   704   0.795E-02    0.227E-01
DAV:   2    -0.104110478012E+04   -0.24661E-05   -0.14111E-04   688   0.266E-02    0.221E-01
DAV:   3    -0.104110477050E+04    0.96228E-05   -0.30978E-05   664   0.124E-02
   1 F= -.10411048E+04 E0= -.10411048E+04  d E =-.159267E-04  mag=    14.0000

  free  energy   TOTEN  =     -1041.10477050 eV
  energy  without entropy=    -1041.10475457  energy(sigma->0) =    -1041.10476253
```

At this charge every ion could keep its nominal one. It started from the perfect crystal's positions, slightly shaken. In 57 steps F fell by 10.42 eV, E0 ended at −1041.1048 eV, and the largest force ended at 0.200 eV/Å. The cell's moment is 14.00 μB, against 9.00 without the defect. The relaxation and the second sampling of k took 218 min of wall time on 16 CPU cores.

Its atoms are B 1 to 35, O 36 to 98, Mn 99 to 102 and Ag 103 to 108. These are the relaxed atoms nearest to the defect, and any others that moved far, with the moments that VASP found in their spheres.

| Atom | From the defect (Å) | Offset x, y, z (Å) | Moved (Å) | Moment (μB) |
|---|---|---|---|---|
| Mn99 (the defect's) | 0.00 | 0.00 0.00 0.00 | 0.46 | 3.80 |
| O43 | 1.82 | 0.15 −1.42 −1.12 | 0.51 | −0.01 |
| O57 | 1.88 | 1.44 −0.32 1.17 | 0.74 | −0.01 |
| O90 | 1.94 | −1.25 1.28 −0.75 | 0.56 | −0.04 |
| O42 | 1.99 | 0.23 1.63 1.12 | 0.72 | −0.02 |
| O72 | 2.17 | −1.83 −0.44 1.08 | 0.25 | 0.03 |
| B9 | 2.31 | 1.22 0.87 1.76 | 0.27 | 0.01 |
| B4 | 2.47 | −0.77 2.33 0.27 | 0.31 | 0.01 |
| O96 | 2.61 | 1.75 0.84 −1.75 | 0.35 | 0.02 |
| B10 | 2.74 | −0.72 −2.45 −1.00 | 0.22 | 0.01 |
| Mn100 | 2.97 | −2.83 0.86 0.22 | 0.16 | 3.20 |
| B29 | 3.08 | −2.57 −1.60 0.56 | 0.08 | 0.01 |
| O58 | 3.10 | −1.78 −2.53 −0.15 | 0.16 | 0.00 |
| B6 | 3.20 | 2.92 0.82 −1.00 | 0.09 | 0.00 |
| O54 | 3.65 | 1.81 1.32 2.88 | 0.45 | −0.01 |
| Ag106 | 3.84 | 2.04 −1.95 2.61 | 0.34 | −0.05 |
| O51 | 3.98 | −1.38 −0.75 −3.65 | 0.32 | 0.05 |
| O55 | 4.01 | −0.54 −3.56 −1.75 | 0.53 | −0.01 |
| B23 | 5.07 | 0.02 −4.24 −2.78 | 0.31 | 0.00 |
| O65 | 6.11 | −5.20 2.65 1.82 | 0.35 | 0.00 |

These pairs are much closer than any of their kind in the perfect crystal: Mn–Mn at 2.97 Å and Mn–Ag at 3.69 Å.

VASP's levels round the last filled one were these, in eV.

```
 spin component 1
 k-point     1 :       0.2300   -0.2300   -0.2500
  band No.  band energies     occupation
    303       1.9769      1.00000
    304       2.0099      1.00000
    305       2.1023      1.00000
    306       2.1390      1.00000
    307       2.1774      1.00000
    308       2.3236      0.99985
    309       2.4261      0.00015
    310       2.6574      0.00000
    311       2.8714      0.00000
    312       3.3704      0.00000
    313       3.7669      0.00000
    314       3.7869      0.00000
 spin component 2
 k-point     1 :       0.2300   -0.2300   -0.2500
  band No.  band energies     occupation
    289       1.9435      1.00000
    290       1.9636      1.00000
    291       2.0023      1.00000
    292       2.0302      1.00000
    293       2.1045      1.00000
    294       2.1552      1.00000
    295       4.0559      0.00000
    296       4.1216      0.00000
    297       4.1897      0.00000
    298       4.2008      0.00000
    299       4.2124      0.00000
    300       4.3160      0.00000
```

The mean potential at the atoms differs from the perfect cell's so that −0.154 eV is added to each, and the perfect cell's highest filled level, 1.893 eV, is taken away. The shares are from VASP's projections on the atoms.

| Spin | Band | Level (eV) | Filling | Atoms spanned | Largest shares |
|---|---|---|---|---|---|
| up | 307 | 0.13 | 1.00 | 10.4 | Ag108 18%, Ag105 15%, Mn102 14% |
| up | 308 | 0.28 | 1.00 | 4.3 | Ag106 45%, Ag104 14%, O57 5% |
| up | 309 | 0.38 | 0.00 | 4.9 | Mn101 40%, O91 13%, O73 12% |
| down | 294 | 0.11 | 1.00 | 3.8 | Ag106 44%, Ag105 23%, Ag108 7% |
| down | 295 | 2.01 | 0.00 | 1.5 | Mn101 82%, Mn100 12% |

VASP's potentials at the atoms were these, in eV.

```
       1 -31.5995       2 -32.2337       3 -31.8445       4 -32.8300       5 -32.2972
       6 -32.0102       7 -32.2270       8 -32.3126       9 -32.7532      10 -31.9504
      11 -31.7440      12 -32.2877      13 -32.0422      14 -31.7095      15 -32.3414
      16 -32.2600      17 -31.6261      18 -32.3118      19 -32.0766      20 -31.8428
      21 -32.1833      22 -32.1855      23 -32.0219      24 -31.6889      25 -32.2510
      26 -32.3538      27 -32.2959      28 -31.9975      29 -32.1121      30 -32.1457
      31 -32.3764      32 -32.2233      33 -32.1204      34 -31.7835      35 -32.1542
      36 -76.4237      37 -76.2908      38 -76.7991      39 -76.6065      40 -76.6987
      41 -76.8502      42 -77.7775      43 -76.4927      44 -76.1320      45 -76.2509
      46 -76.5969      47 -76.7077      48 -77.1880      49 -76.4463      50 -76.9553
      51 -75.7028      52 -77.1602      53 -77.1459      54 -77.6047      55 -77.0298
      56 -77.2378      57 -76.6345      58 -76.4920      59 -76.6155      60 -76.5995
      61 -76.5649      62 -76.1663      63 -76.5975      64 -76.6341      65 -76.4257
      66 -76.8361      67 -76.5683      68 -76.2192      69 -76.4894      70 -77.0595
      71 -77.1863      72 -76.4938      73 -77.0908      74 -76.3893      75 -77.0785
      76 -77.0856      77 -76.9381      78 -76.6899      79 -76.6745      80 -76.2462
      81 -76.3363      82 -76.9426      83 -76.6266      84 -76.4832      85 -76.2544
      86 -76.5690      87 -76.5706      88 -76.6337      89 -76.5136      90 -76.8765
      91 -77.1486      92 -75.7418      93 -77.1580      94 -76.5099      95 -77.0980
      96 -77.1540      97 -76.7908      98 -77.2074      99 -78.0685     100 -79.6087
     101 -79.6468     102 -78.0401     103 -78.5008     104 -78.6317     105 -78.3102
     106 -78.6050     107 -78.5037     108 -78.2927
```

Mn102, 5.2 Å away, lies 1.8 V from the far atoms' median, and its moment has gone from 3.37 to 3.86 μB, so it holds a carrier. So the alignment leaves out O49 and O92.

The point-charge model gives +0.334 eV for the images. Beyond 5.25 Å the 48 remaining far atoms' potentials differ from the model's by −0.220 V, with a scatter of 0.184 V. So E_corr = 0.334 − (−1)(−0.220) = +0.114 eV.

E_defect − E_perfect = −1041.1048 − (−1039.6999) = −1.405 eV.

With the second sampling of k the same atoms gave this.

```
   1 F= -.10410908E+04 E0= -.10410908E+04  d E =-.718828E-06  mag=    14.0000
```

There the difference is −1041.0908 − (−1039.6811) = −1.410 eV. The error bar is √(0.005² + 0.184² + 0.006²), which is rounded to 0.19 eV.

Against the pure elements, with E_F = 0, E_f = −1.405 + (0.114) − (−13.135) + (−7.321) + (−1)(1.981) = 2.54 ± 0.19 eV. It becomes 2.54 − (−6.46) + (−6.49) = 2.52 eV when O-rich and 2.54 − (−4.93) + (−5.34) = 2.14 eV when O-poor.

##### Its transition levels

Only charge −1 counts as a state of its own, so no level is found.

#### The Ag vacancy, on site Ag1

##### Charge 0

VASP printed this energy after each step of the relaxation, in eV, and then these last iterations.

```
   1 F= -.10145548E+04 E0= -.10145513E+04  d E =-.696099E-02  mag=    10.0132
   1 F= -.10135631E+04 E0= -.10135559E+04  d E =-.101356E+04  mag=     9.2651
   1 F= -.10160273E+04 E0= -.10160246E+04  d E =-.542346E-02  mag=    10.0000
   1 F= -.10139065E+04 E0= -.10139031E+04  d E =-.666666E-02  mag=    10.0000
   1 F= -.10165403E+04 E0= -.10165374E+04  d E =-.579961E-02  mag=     9.5479
   1 F= -.10159786E+04 E0= -.10159739E+04  d E =-.945090E-02  mag=     9.5226
   1 F= -.10167752E+04 E0= -.10167726E+04  d E =-.521783E-02  mag=    10.0000
   1 F= -.10164608E+04 E0= -.10164578E+04  d E =-.605303E-02  mag=    10.0051
   1 F= -.10168604E+04 E0= -.10168566E+04  d E =-.769852E-02  mag=     9.5731
   1 F= -.10166975E+04 E0= -.10166942E+04  d E =-.649337E-02  mag=     8.0083
   1 F= -.10170118E+04 E0= -.10170088E+04  d E =-.602238E-02  mag=     7.9999
   1 F= -.10168617E+04 E0= -.10168582E+04  d E =-.710094E-02  mag=     8.0000
   1 F= -.10170266E+04 E0= -.10170231E+04  d E =-.707691E-02  mag=     9.5559
   1 F= -.10169633E+04 E0= -.10169588E+04  d E =-.902169E-02  mag=     9.5610
   1 F= -.10170450E+04 E0= -.10170417E+04  d E =-.673341E-02  mag=    10.0000
   1 F= -.10170197E+04 E0= -.10170171E+04  d E =-.536159E-02  mag=    10.0000
   1 F= -.10170396E+04 E0= -.10170364E+04  d E =-.647807E-02  mag=    10.0000
   1 F= -.10170396E+04 E0= -.10170360E+04  d E =-.705066E-02  mag=    10.0000
   1 F= -.10164938E+04 E0= -.10164902E+04  d E =-.101649E+04  mag=    10.0000
   2 F= -.10169439E+04 E0= -.10169401E+04  d E =-.101694E+04  mag=    10.0000
   3 F= -.10170296E+04 E0= -.10170261E+04  d E =-.101703E+04  mag=    10.0000
   4 F= -.10168111E+04 E0= -.10168080E+04  d E =-.101681E+04  mag=    10.0000
   5 F= -.10170378E+04 E0= -.10170342E+04  d E =-.101704E+04  mag=    10.0000
   6 F= -.10170055E+04 E0= -.10170020E+04  d E =-.101701E+04  mag=    10.0000
   7 F= -.10167089E+04 E0= -.10167054E+04  d E =-.101671E+04  mag=    10.0000
   8 F= -.10169675E+04 E0= -.10169640E+04  d E =-.101697E+04  mag=    10.0000
   9 F= -.10170162E+04 E0= -.10170126E+04  d E =-.101702E+04  mag=    10.0000
  10 F= -.10169948E+04 E0= -.10169913E+04  d E =-.101699E+04  mag=    10.0000
  11 F= -.10170253E+04 E0= -.10170218E+04  d E =-.101703E+04  mag=    10.0000
  12 F= -.10169352E+04 E0= -.10169318E+04  d E =-.101694E+04  mag=    10.0000
   1 F= -.10170297E+04 E0= -.10170260E+04  d E =-.733097E-02  mag=    10.0000

       N       E                     dE             d eps       ncg     rms          rms(c)
DAV:   1    -0.101703264130E+04   -0.10170E+04   -0.40542E-02   808   0.197E-01    0.143E+00
DAV:   2    -0.101703044517E+04    0.21961E-02   -0.26565E-03   648   0.924E-02    0.114E+00
DAV:   3    -0.101702967731E+04    0.76785E-03   -0.12004E-03   640   0.502E-02
   1 F= -.10170297E+04 E0= -.10170260E+04  d E =-.733097E-02  mag=    10.0000

  free  energy   TOTEN  =     -1017.02967731 eV
  energy  without entropy=    -1017.02234634  energy(sigma->0) =    -1017.02601183
```

It started from PET-MAD's structure, with the bonds round one or two ions bent to hold the extra charge, slightly shaken. In 31 steps F fell by 2.47 eV, E0 ended at −1017.0260 eV, and the largest force ended at 0.470 eV/Å. The cell's moment is 10.00 μB, against 9.00 without the defect. The last 14 of those steps, a run of their own, and the second sampling of k took 116 min of wall time on 16 CPU cores.

Its atoms are B 1 to 36, O 37 to 99, Mn 100 to 102 and Ag 103 to 107. These are the relaxed atoms nearest to the defect, and any others that moved far, with the moments that VASP found in their spheres.

| Atom | From the defect (Å) | Offset x, y, z (Å) | Moved (Å) | Moment (μB) |
|---|---|---|---|---|
| O40 | 2.48 | 1.12 −1.69 1.43 | 0.09 | −0.01 |
| O38 | 2.49 | 0.92 1.82 1.43 | 0.09 | −0.01 |
| O41 | 2.50 | −2.05 −0.14 1.43 | 0.07 | −0.01 |
| O43 | 2.68 | −1.73 −1.45 −1.45 | 0.08 | 0.00 |
| O48 | 2.69 | −0.42 2.21 −1.46 | 0.05 | 0.00 |
| O45 | 2.72 | 2.16 −0.77 −1.45 | 0.09 | 0.00 |
| O55 | 2.77 | −0.05 −2.75 −0.34 | 0.10 | 0.01 |
| O98 | 2.77 | 2.41 1.33 −0.35 | 0.09 | 0.01 |
| O57 | 2.78 | −2.37 1.40 −0.35 | 0.08 | 0.00 |
| B19 | 2.96 | 0.92 −2.74 0.61 | 0.09 | 0.00 |
| B35 | 2.97 | 1.94 2.16 0.60 | 0.08 | 0.00 |
| B8 | 2.97 | −2.85 0.57 0.60 | 0.07 | 0.00 |
| B10 | 3.03 | −0.98 −2.56 −1.29 | 0.09 | 0.00 |
| B9 | 3.04 | −1.75 2.13 −1.29 | 0.07 | 0.00 |

VASP's levels round the last filled one were these, in eV.

```
 spin component 1
 k-point     1 :       0.2300   -0.2300   -0.2500
  band No.  band energies     occupation
    290       0.9994      1.00000
    291       1.0264      1.00000
    292       1.0457      1.00000
    293       1.0663      1.00000
    294       1.1172      1.00000
    295       1.1344      1.00000
    296       2.3369      0.00000
    297       2.3422      0.00000
    298       2.3552      0.00000
    299       2.3670      0.00000
    300       2.3845      0.00000
    301       2.3952      0.00000
 spin component 2
 k-point     1 :       0.2300   -0.2300   -0.2500
  band No.  band energies     occupation
    280       1.1463      1.00000
    281       1.1601      1.00000
    282       1.1953      1.00000
    283       1.2234      1.00000
    284       1.2258      1.00000
    285       1.2807      0.82349
    286       1.3069      0.17651
    287       3.5491      0.00000
    288       3.6149      0.00000
    289       3.6752      0.00000
    290       3.7356      0.00000
    291       3.7379      0.00000
```

The mean potential at the atoms differs from the perfect cell's so that +0.229 eV is added to each, and the perfect cell's highest filled level, 1.893 eV, is taken away. The shares are from VASP's projections on the atoms.

| Spin | Band | Level (eV) | Filling | Atoms spanned | Largest shares |
|---|---|---|---|---|---|
| up | 295 | −0.53 | 1.00 | 8.4 | Ag105 24%, Ag106 14%, Ag107 14% |
| up | 296 | 0.67 | 0.00 | 4.8 | Mn102 41%, O50 13%, O95 11% |
| down | 285 | −0.38 | 0.82 | 6.9 | Ag105 27%, Ag107 21%, Ag106 11% |
| down | 286 | −0.36 | 0.18 | 8.4 | Ag107 21%, Ag103 17%, Ag105 16% |

The orbital that holds the hole, or part of it, spans 6.9 atoms and lies near the valence band's edge, so the hole has gone to the band. From this start the defect doesn't localise that carrier, so this isn't counted as a charge state of its own. The carrier is taken as free, which leaves out any weaker binding.

##### Charge −1

VASP printed this energy after each step of the relaxation, in eV, and then these last iterations.

```
   1 F= -.10141718E+04 E0= -.10141718E+04  d E =-.454954E-11  mag=     9.0000
   1 F= -.10130376E+04 E0= -.10130376E+04  d E =-.101304E+04  mag=     9.0000
   2 F= -.10149079E+04 E0= -.10149079E+04  d E =-.101491E+04  mag=     9.0000
   3 F= -.10141996E+04 E0= -.10141996E+04  d E =-.101420E+04  mag=     9.0000
   4 F= -.10153728E+04 E0= -.10153728E+04  d E =-.101537E+04  mag=     9.0000
   5 F= -.10151541E+04 E0= -.10151541E+04  d E =-.101515E+04  mag=     9.0000
   6 F= -.10155174E+04 E0= -.10155174E+04  d E =-.101552E+04  mag=     9.0000
   7 F= -.10152469E+04 E0= -.10152469E+04  d E =-.101525E+04  mag=     9.0000
   8 F= -.10155873E+04 E0= -.10155873E+04  d E =-.101559E+04  mag=     9.0000
   9 F= -.10155180E+04 E0= -.10155180E+04  d E =-.101552E+04  mag=     9.0000
  10 F= -.10156185E+04 E0= -.10156185E+04  d E =-.101562E+04  mag=     9.0000
  11 F= -.10156170E+04 E0= -.10156170E+04  d E =-.101562E+04  mag=     9.0000
  12 F= -.10155948E+04 E0= -.10155948E+04  d E =-.101559E+04  mag=     9.0000
  13 F= -.10156371E+04 E0= -.10156371E+04  d E =-.101564E+04  mag=     9.0000
  14 F= -.10156271E+04 E0= -.10156271E+04  d E =-.101563E+04  mag=     9.0000
  15 F= -.10155618E+04 E0= -.10155618E+04  d E =-.101556E+04  mag=     9.0000
  16 F= -.10156215E+04 E0= -.10156215E+04  d E =-.101562E+04  mag=     9.0000
  17 F= -.10156256E+04 E0= -.10156256E+04  d E =-.101563E+04  mag=     9.0000
  18 F= -.10155704E+04 E0= -.10155704E+04  d E =-.101557E+04  mag=     9.0000
  19 F= -.10156301E+04 E0= -.10156301E+04  d E =-.101563E+04  mag=     9.0000
  20 F= -.10155994E+04 E0= -.10155994E+04  d E =-.101560E+04  mag=     9.0000
   1 F= -.10156309E+04 E0= -.10156309E+04  d E =-.191430E-56  mag=     9.0000

       N       E                     dE             d eps       ncg     rms          rms(c)
DAV:   1    -0.101563090869E+04   -0.10156E+04   -0.26821E-04   648   0.393E-02    0.412E-02
DAV:   2    -0.101563091141E+04   -0.27241E-05   -0.45536E-05   640   0.154E-02    0.328E-02
DAV:   3    -0.101563091138E+04    0.27321E-07   -0.11531E-05   640   0.597E-03
   1 F= -.10156309E+04 E0= -.10156309E+04  d E =-.191430E-56  mag=     9.0000

  free  energy   TOTEN  =     -1015.63091138 eV
  energy  without entropy=    -1015.63091138  energy(sigma->0) =    -1015.63091138
```

It has 1 hole more than the nominal charges would give. It started from the perfect crystal's positions, with the bonds round one or two ions bent to hold the extra charge, slightly shaken. In 22 steps F fell by 1.46 eV, E0 ended at −1015.6309 eV, and the largest force ended at 0.242 eV/Å. The cell's moment is 9.00 μB, against 9.00 without the defect. The relaxation and the second sampling of k took 75 min of wall time on 16 CPU cores.

Its atoms are B 1 to 36, O 37 to 99, Mn 100 to 102 and Ag 103 to 107. These are the relaxed atoms nearest to the defect, and any others that moved far, with the moments that VASP found in their spheres.

| Atom | From the defect (Å) | Offset x, y, z (Å) | Moved (Å) | Moment (μB) |
|---|---|---|---|---|
| O38 | 2.48 | 0.90 1.82 1.43 | 0.07 | −0.01 |
| O41 | 2.48 | −2.02 −0.12 1.44 | 0.09 | −0.01 |
| O40 | 2.49 | 1.12 −1.69 1.44 | 0.08 | −0.01 |
| O43 | 2.68 | −1.73 −1.44 −1.46 | 0.07 | 0.00 |
| O48 | 2.69 | −0.38 2.22 −1.47 | 0.07 | 0.00 |
| O45 | 2.69 | 2.11 −0.78 −1.47 | 0.07 | 0.00 |
| O57 | 2.72 | −2.31 1.39 −0.36 | 0.06 | 0.00 |
| O55 | 2.73 | −0.04 −2.70 −0.36 | 0.05 | 0.00 |
| O98 | 2.73 | 2.37 1.31 −0.37 | 0.05 | 0.00 |
| B8 | 2.93 | −2.82 0.57 0.59 | 0.09 | 0.00 |
| B35 | 2.93 | 1.90 2.16 0.58 | 0.08 | 0.00 |
| B19 | 2.94 | 0.92 −2.72 0.59 | 0.08 | 0.00 |
| B10 | 3.03 | −0.98 −2.55 −1.31 | 0.07 | 0.00 |
| B9 | 3.04 | −1.72 2.13 −1.31 | 0.08 | 0.00 |

VASP's levels round the last filled one were these, in eV.

```
 spin component 1
 k-point     1 :       0.2300   -0.2300   -0.2500
  band No.  band energies     occupation
    290       1.4606      1.00000
    291       1.4835      1.00000
    292       1.5184      1.00000
    293       1.5357      1.00000
    294       1.5493      1.00000
    295       1.5768      1.00000
    296       2.2767      0.00000
    297       2.2885      0.00000
    298       2.3017      0.00000
    299       2.3317      0.00000
    300       2.3394      0.00000
    301       2.3496      0.00000
 spin component 2
 k-point     1 :       0.2300   -0.2300   -0.2500
  band No.  band energies     occupation
    281       1.4450      1.00000
    282       1.4656      1.00000
    283       1.4976      1.00000
    284       1.5156      1.00000
    285       1.5266      1.00000
    286       1.5546      1.00000
    287       3.5164      0.00000
    288       3.5826      0.00000
    289       3.6445      0.00000
    290       3.7097      0.00000
    291       3.7121      0.00000
    292       3.7172      0.00000
```

The mean potential at the atoms differs from the perfect cell's so that +0.207 eV is added to each, and the perfect cell's highest filled level, 1.893 eV, is taken away. The shares are from VASP's projections on the atoms.

| Spin | Band | Level (eV) | Filling | Atoms spanned | Largest shares |
|---|---|---|---|---|---|
| up | 295 | −0.11 | 1.00 | 6.1 | Ag103 27%, Ag107 22%, Ag105 20% |
| up | 296 | 0.59 | 0.00 | 4.6 | Mn102 42%, O50 12%, O95 11% |
| down | 286 | −0.13 | 1.00 | 6.2 | Ag103 26%, Ag107 22%, Ag105 19% |
| down | 287 | 1.83 | 0.00 | 3.5 | Mn100 32%, Mn101 32%, Mn102 28% |

VASP's potentials at the atoms were these, in eV.

```
       1 -32.5015       2 -32.4752       3 -32.4937       4 -32.5604       5 -32.4588
       6 -32.4569       7 -32.4951       8 -32.1148       9 -32.1743      10 -32.1750
      11 -32.4778      12 -32.1804      13 -32.5500      14 -32.3920      15 -32.5024
      16 -32.5027      17 -32.3845      18 -32.3880      19 -32.1158      20 -32.4821
      21 -32.4556      22 -32.4512      23 -32.4931      24 -32.4565      25 -32.4842
      26 -32.5917      27 -32.5609      28 -32.5082      29 -32.5853      30 -32.5851
      31 -32.4867      32 -32.4975      33 -32.5045      34 -32.4957      35 -32.1086
      36 -32.4919      37 -76.9542      38 -76.3998      39 -76.9443      40 -76.4132
      41 -76.4142      42 -76.7826      43 -76.5114      44 -76.8640      45 -76.5357
      46 -76.9247      47 -76.6662      48 -76.5114      49 -77.4356      50 -77.4391
      51 -77.4710      52 -77.4302      53 -77.4810      54 -77.4906      55 -76.9902
      56 -77.4227      57 -76.9855      58 -76.7768      59 -76.9755      60 -76.9487
      61 -76.9958      62 -76.9857      63 -76.9486      64 -76.8252      65 -76.9176
      66 -76.8333      67 -76.6643      68 -76.8641      69 -76.8445      70 -77.4521
      71 -77.5041      72 -77.4692      73 -77.4418      74 -77.4284      75 -77.5252
      76 -77.4125      77 -77.4295      78 -77.4188      79 -76.9459      80 -76.9691
      81 -76.7841      82 -76.9725      83 -76.9767      84 -76.9632      85 -76.9078
      86 -76.6476      87 -76.8931      88 -76.8792      89 -76.9334      90 -76.9183
      91 -77.4906      92 -77.4710      93 -77.4660      94 -77.4902      95 -77.4844
      96 -77.4106      97 -77.4273      98 -76.9886      99 -77.4371     100 -80.1532
     101 -80.1461     102 -80.1454     103 -78.7610     104 -78.8295     105 -78.7572
     106 -78.8451     107 -78.7605
```

The point-charge model gives +0.334 eV for the images. Beyond 5.25 Å the 39 far atoms' potentials differ from the model's by +0.155 V, with a scatter of 0.027 V. So E_corr = 0.334 − (−1)(0.155) = +0.489 eV.

E_defect − E_perfect = −1015.6309 − (−1039.6999) = 24.069 eV.

With the second sampling of k the same atoms gave this.

```
   1 F= -.10156141E+04 E0= -.10156141E+04  d E =-.116251E-49  mag=     9.0000
```

There the difference is −1015.6141 − (−1039.6811) = 24.067 eV. The error bar is √(0.002² + 0.027² + 0.012²), which is rounded to 0.03 eV.

Against the pure elements, with E_F = 0, E_f = 24.069 + (0.489) + (−21.035) + (−1)(1.981) = 1.54 ± 0.03 eV. It becomes 1.54 + (−0.59) = 0.95 eV when O-rich and 1.54 + (−0.21) = 1.34 eV when O-poor.

##### Charge −2

VASP printed this energy after each step of the relaxation, in eV, and then these last iterations.

```
   1 F= -.10128471E+04 E0= -.10128402E+04  d E =-.137372E-01  mag=    10.0000
   1 F= -.10109169E+04 E0= -.10109108E+04  d E =-.101092E+04  mag=    10.0000
   2 F= -.10131996E+04 E0= -.10131926E+04  d E =-.101320E+04  mag=    10.0000
   3 F= -.10120137E+04 E0= -.10120070E+04  d E =-.101201E+04  mag=    10.0000
   4 F= -.10133441E+04 E0= -.10133373E+04  d E =-.101334E+04  mag=    10.0000
   5 F= -.10131133E+04 E0= -.10131065E+04  d E =-.101311E+04  mag=    10.0000
   6 F= -.10133910E+04 E0= -.10133843E+04  d E =-.101339E+04  mag=    10.0000
   7 F= -.10130148E+04 E0= -.10130081E+04  d E =-.101301E+04  mag=    10.0000
   8 F= -.10108220E+04 E0= -.10108161E+04  d E =-.101082E+04  mag=    10.0000
   9 F= -.10128152E+04 E0= -.10128087E+04  d E =-.101282E+04  mag=    10.0000
  10 F= -.10130452E+04 E0= -.10130389E+04  d E =-.101305E+04  mag=    10.0000
  11 F= -.10127316E+04 E0= -.10127266E+04  d E =-.101273E+04  mag=    10.0000
  12 F= -.10132547E+04 E0= -.10132491E+04  d E =-.101325E+04  mag=    10.0000
  13 F= -.10132333E+04 E0= -.10132286E+04  d E =-.101323E+04  mag=    10.0000
   1 F= -.10132661E+04 E0= -.10132606E+04  d E =-.110190E-01  mag=    10.0000
   1 F= -.10134363E+04 E0= -.10134304E+04  d E =-.117930E-01  mag=    10.0000

       N       E                     dE             d eps       ncg     rms          rms(c)
DAV:   1    -0.101343919230E+04   -0.10134E+04   -0.12945E-02   728   0.166E-01    0.403E+00
DAV:   2    -0.101343817498E+04    0.10173E-02   -0.15547E-03   728   0.123E-01    0.386E+00
DAV:   3    -0.101343628034E+04    0.18946E-02   -0.78945E-04   656   0.627E-02
   1 F= -.10134363E+04 E0= -.10134304E+04  d E =-.117930E-01  mag=    10.0000

  free  energy   TOTEN  =     -1013.43628034 eV
  energy  without entropy=    -1013.42448733  energy(sigma->0) =    -1013.43038383
```

It started from the perfect crystal's positions, slightly shaken. In 16 steps F fell by 0.59 eV, E0 ended at −1013.4304 eV, and the largest force ended at 0.509 eV/Å. The relaxation hadn't ended, with about 0.20 eV still to gain, so the energy is an upper bound. The cell's moment is 10.00 μB, against 9.00 without the defect. The relaxation and the second sampling of k took 231 min of wall time on 16 CPU cores.

Its atoms are B 1 to 36, O 37 to 99, Mn 100 to 102 and Ag 103 to 107. These are the relaxed atoms nearest to the defect, and any others that moved far, with the moments that VASP found in their spheres.

| Atom | From the defect (Å) | Offset x, y, z (Å) | Moved (Å) | Moment (μB) |
|---|---|---|---|---|
| O40 | 2.47 | 1.13 −1.69 1.40 | 0.05 | −0.01 |
| O38 | 2.47 | 0.92 1.81 1.42 | 0.09 | −0.01 |
| O41 | 2.48 | −2.04 −0.16 1.40 | 0.04 | −0.01 |
| O43 | 2.67 | −1.68 −1.46 −1.47 | 0.02 | 0.00 |
| O48 | 2.67 | −0.41 2.18 −1.49 | 0.03 | 0.00 |
| O45 | 2.70 | 2.13 −0.75 −1.48 | 0.05 | 0.00 |
| O57 | 2.74 | −2.35 1.37 −0.39 | 0.01 | 0.00 |
| O55 | 2.77 | −0.02 −2.75 −0.37 | 0.06 | 0.00 |
| O98 | 2.77 | 2.40 1.34 −0.37 | 0.06 | 0.00 |
| B8 | 2.95 | −2.84 0.55 0.56 | 0.06 | 0.00 |
| B35 | 2.95 | 1.92 2.17 0.58 | 0.08 | 0.00 |
| B19 | 2.95 | 0.93 −2.74 0.59 | 0.05 | 0.00 |
| B9 | 3.05 | −1.74 2.12 −1.33 | 0.05 | 0.00 |
| B12 | 3.06 | 2.72 0.45 −1.32 | 0.05 | 0.00 |

VASP's levels round the last filled one were these, in eV.

```
 spin component 1
 k-point     1 :       0.2300   -0.2300   -0.2500
  band No.  band energies     occupation
    291       1.4579      1.00000
    292       1.4910      1.00000
    293       1.5036      1.00000
    294       1.5217      1.00000
    295       1.5535      1.00000
    296       1.9408      0.61867
    297       1.9509      0.34163
    298       1.9699      0.03970
    299       2.5288      0.00000
    300       2.5474      0.00000
    301       2.6453      0.00000
    302       6.4188      0.00000
 spin component 2
 k-point     1 :       0.2300   -0.2300   -0.2500
  band No.  band energies     occupation
    281       1.4094      1.00000
    282       1.4324      1.00000
    283       1.4585      1.00000
    284       1.4810      1.00000
    285       1.5021      1.00000
    286       1.5328      1.00000
    287       3.9091      0.00000
    288       4.0583      0.00000
    289       4.1086      0.00000
    290       4.1237      0.00000
    291       4.2340      0.00000
    292       4.2485      0.00000
```

The mean potential at the atoms differs from the perfect cell's so that +0.146 eV is added to each, and the perfect cell's highest filled level, 1.893 eV, is taken away. The shares are from VASP's projections on the atoms.

| Spin | Band | Level (eV) | Filling | Atoms spanned | Largest shares |
|---|---|---|---|---|---|
| up | 296 | 0.19 | 0.62 | 8.9 | Mn100 23%, Mn102 17%, O91 9% |
| up | 297 | 0.20 | 0.34 | 10.1 | Mn102 21%, Mn100 16%, O50 8% |
| up | 298 | 0.22 | 0.04 | 5.5 | Mn101 37%, O94 14%, O72 13% |
| down | 286 | −0.21 | 1.00 | 5 | Ag103 39%, Ag107 14%, Ag104 12% |
| down | 287 | 2.16 | 0.00 | 1.3 | Mn101 86%, Mn102 4%, Mn100 3% |

The defect, or an ion beside it, has taken one or more electrons from the host, each of which leaves a hole. The orbital that holds the hole, or part of it, spans 8.9 atoms and lies near the valence band's edge, so the hole has gone to the band. From this start the defect doesn't localise that carrier, so this isn't counted as a charge state of its own. The carrier is taken as free, which leaves out any weaker binding.

##### Charge −3

VASP printed this energy after each step of the relaxation, in eV, and then these last iterations.

```
   1 F= -.10103233E+04 E0= -.10103186E+04  d E =-.946538E-02  mag=    11.0000
   1 F= -.10102805E+04 E0= -.10102741E+04  d E =-.101028E+04  mag=    11.0000
   2 F= -.10054325E+04 E0= -.10054325E+04  d E =-.100543E+04  mag=    11.0000
   3 F= -.10105701E+04 E0= -.10105654E+04  d E =-.101057E+04  mag=    11.0000
   4 F= -.10089409E+04 E0= -.10089366E+04  d E =-.100894E+04  mag=    11.0000
   5 F= -.10109149E+04 E0= -.10109101E+04  d E =-.101091E+04  mag=    11.0000
   6 F= -.10106093E+04 E0= -.10106057E+04  d E =-.101061E+04  mag=    11.0000
   7 F= -.10111615E+04 E0= -.10111572E+04  d E =-.101116E+04  mag=    11.0000
   8 F= -.10112775E+04 E0= -.10112738E+04  d E =-.101128E+04  mag=    11.0000
   9 F= -.10109173E+04 E0= -.10109121E+04  d E =-.101092E+04  mag=    11.0000
  10 F= -.10113856E+04 E0= -.10113815E+04  d E =-.101139E+04  mag=    11.0000
  11 F= -.10103573E+04 E0= -.10103529E+04  d E =-.101036E+04  mag=    11.0000
  12 F= -.10115459E+04 E0= -.10115415E+04  d E =-.101155E+04  mag=    11.0000
  13 F= -.10113417E+04 E0= -.10113378E+04  d E =-.101134E+04  mag=    11.0000
  14 F= -.10115463E+04 E0= -.10115424E+04  d E =-.101155E+04  mag=    11.0000
  15 F= -.10114973E+04 E0= -.10114940E+04  d E =-.101150E+04  mag=    11.0000
  16 F= -.10115985E+04 E0= -.10115947E+04  d E =-.101160E+04  mag=    11.0000
  17 F= -.10114688E+04 E0= -.10114655E+04  d E =-.101147E+04  mag=    11.0000
  18 F= -.10116207E+04 E0= -.10116170E+04  d E =-.101162E+04  mag=    11.0000
  19 F= -.10115943E+04 E0= -.10115905E+04  d E =-.101159E+04  mag=    11.0000
  20 F= -.10112893E+04 E0= -.10112864E+04  d E =-.101129E+04  mag=    11.0000
  21 F= -.10115780E+04 E0= -.10115750E+04  d E =-.101158E+04  mag=    11.0000
  22 F= -.10115265E+04 E0= -.10115245E+04  d E =-.101153E+04  mag=    11.0000
  23 F= -.10116255E+04 E0= -.10116230E+04  d E =-.101163E+04  mag=    11.0000
  24 F= -.10115606E+04 E0= -.10115602E+04  d E =-.101156E+04  mag=    11.0000
  25 F= -.10116651E+04 E0= -.10116636E+04  d E =-.101167E+04  mag=    11.0000
  26 F= -.10115980E+04 E0= -.10115980E+04  d E =-.101160E+04  mag=    11.0000
  27 F= -.10116877E+04 E0= -.10116875E+04  d E =-.101169E+04  mag=    11.0000
  28 F= -.10116724E+04 E0= -.10116724E+04  d E =-.101167E+04  mag=    11.0000
  29 F= -.10116817E+04 E0= -.10116817E+04  d E =-.101168E+04  mag=    11.0000
  30 F= -.10116552E+04 E0= -.10116552E+04  d E =-.101166E+04  mag=    11.0000
  31 F= -.10117041E+04 E0= -.10117041E+04  d E =-.101170E+04  mag=    11.0000
  32 F= -.10116503E+04 E0= -.10116503E+04  d E =-.101165E+04  mag=    11.0000
  33 F= -.10117013E+04 E0= -.10117013E+04  d E =-.101170E+04  mag=    11.0000
  34 F= -.10116912E+04 E0= -.10116912E+04  d E =-.101169E+04  mag=    11.0000
  35 F= -.10116813E+04 E0= -.10116813E+04  d E =-.101168E+04  mag=    11.0000
  36 F= -.10116790E+04 E0= -.10116790E+04  d E =-.101168E+04  mag=    11.0000
  37 F= -.10116624E+04 E0= -.10116624E+04  d E =-.101166E+04  mag=    11.0000
  38 F= -.10116752E+04 E0= -.10116752E+04  d E =-.101168E+04  mag=    11.0000
   1 F= -.10116765E+04 E0= -.10116765E+04  d E =-.248221E-17  mag=    11.0000
   1 F= -.10117052E+04 E0= -.10117052E+04  d E =-.267944E-11  mag=    11.0000

       N       E                     dE             d eps       ncg     rms          rms(c)
DAV:   1    -0.101170516754E+04   -0.10117E+04   -0.38663E-04   688   0.532E-02    0.584E-02
DAV:   2    -0.101170517320E+04   -0.56602E-05   -0.73200E-05   640   0.205E-02    0.446E-02
DAV:   3    -0.101170517282E+04    0.38600E-06   -0.19477E-05   640   0.827E-03
   1 F= -.10117052E+04 E0= -.10117052E+04  d E =-.267944E-11  mag=    11.0000

  free  energy   TOTEN  =     -1011.70517282 eV
  energy  without entropy=    -1011.70517282  energy(sigma->0) =    -1011.70517282
```

It started from the perfect crystal's positions, with the bonds round one or two ions bent to hold the extra charge, slightly shaken. In 41 steps F fell by 1.38 eV, E0 ended at −1011.7052 eV, and the largest force ended at 0.214 eV/Å. The cell's moment is 11.00 μB, against 9.00 without the defect. The relaxation and the second sampling of k took 116 min of wall time on 16 CPU cores.

Its atoms are B 1 to 36, O 37 to 99, Mn 100 to 102 and Ag 103 to 107. These are the relaxed atoms nearest to the defect, and any others that moved far, with the moments that VASP found in their spheres.

| Atom | From the defect (Å) | Offset x, y, z (Å) | Moved (Å) | Moment (μB) |
|---|---|---|---|---|
| O40 | 2.40 | 1.12 −1.64 1.35 | 0.07 | 0.00 |
| O38 | 2.45 | 0.87 1.82 1.39 | 0.07 | −0.01 |
| O41 | 2.49 | −2.05 −0.20 1.40 | 0.08 | 0.00 |
| O48 | 2.62 | −0.39 2.16 −1.44 | 0.09 | 0.00 |
| O43 | 2.66 | −1.63 −1.44 −1.53 | 0.05 | 0.00 |
| O45 | 2.68 | 2.11 −0.76 −1.48 | 0.06 | 0.00 |
| O57 | 2.73 | −2.32 1.42 −0.29 | 0.12 | 0.00 |
| O98 | 2.74 | 2.38 1.31 −0.36 | 0.08 | 0.00 |
| O55 | 2.75 | −0.02 −2.73 −0.40 | 0.05 | 0.00 |
| B19 | 2.92 | 0.92 −2.72 0.57 | 0.07 | 0.00 |
| B35 | 2.93 | 1.90 2.16 0.57 | 0.10 | 0.00 |
| B8 | 2.96 | −2.84 0.55 0.61 | 0.08 | 0.00 |
| B9 | 3.03 | −1.73 2.14 −1.26 | 0.11 | 0.00 |
| B12 | 3.05 | 2.71 0.43 −1.32 | 0.08 | 0.00 |

VASP's levels round the last filled one were these, in eV.

```
 spin component 1
 k-point     1 :       0.2300   -0.2300   -0.2500
  band No.  band energies     occupation
    292       1.4886      1.00000
    293       1.5127      1.00000
    294       1.5358      1.00000
    295       1.5806      1.00000
    296       1.7027      1.00000
    297       1.7251      1.00000
    298       1.9142      0.00000
    299       2.0044      0.00000
    300       3.2786      0.00000
    301       3.2982      0.00000
    302       6.3956      0.00000
    303       6.9475      0.00000
 spin component 2
 k-point     1 :       0.2300   -0.2300   -0.2500
  band No.  band energies     occupation
    281       1.4514      1.00000
    282       1.4572      1.00000
    283       1.4864      1.00000
    284       1.5205      1.00000
    285       1.5327      1.00000
    286       1.5889      1.00000
    287       3.3027      0.00000
    288       3.4489      0.00000
    289       3.4527      0.00000
    290       4.3078      0.00000
    291       4.3330      0.00000
    292       4.8501      0.00000
```

The mean potential at the atoms differs from the perfect cell's so that +0.096 eV is added to each, and the perfect cell's highest filled level, 1.893 eV, is taken away. The shares are from VASP's projections on the atoms.

| Spin | Band | Level (eV) | Filling | Atoms spanned | Largest shares |
|---|---|---|---|---|---|
| up | 297 | −0.07 | 1.00 | 10.7 | Ag105 21%, Mn100 13%, Mn101 11% |
| up | 298 | 0.12 | 0.00 | 3.9 | Mn102 45%, O50 15%, O95 14% |
| up | 299 | 0.21 | 0.00 | 3.6 | Mn102 48%, O93 11%, O52 11% |
| down | 286 | −0.21 | 1.00 | 3 | Ag105 56%, Ag106 7%, Ag103 6% |
| down | 287 | 1.51 | 0.00 | 1.1 | Mn102 93% |

The defect, or an ion beside it, has taken one or more electrons from the host, each of which leaves a hole. The orbital that holds the hole, or part of it, spans 3.9 atoms and lies near the valence band's edge, so the hole has gone to the band. From this start the defect doesn't localise that carrier, so this isn't counted as a charge state of its own. The carrier is taken as free, which leaves out any weaker binding.

##### Charge −4

VASP printed this energy after each step of the relaxation, in eV, and then these last iterations.

```
   1 F= -.10079253E+04 E0= -.10079211E+04  d E =-.849016E-02  mag=    12.0000
   1 F= -.10083712E+04 E0= -.10083712E+04  d E =-.100837E+04  mag=    12.0000
   2 F= -.10082818E+04 E0= -.10082818E+04  d E =-.100828E+04  mag=    12.0000
   3 F= -.10092875E+04 E0= -.10092875E+04  d E =-.100929E+04  mag=    12.0000
   4 F= -.10094116E+04 E0= -.10094116E+04  d E =-.100941E+04  mag=    12.0000
   5 F= -.10089130E+04 E0= -.10089130E+04  d E =-.100891E+04  mag=    12.0000
   6 F= -.10097495E+04 E0= -.10097495E+04  d E =-.100975E+04  mag=    12.0000
   7 F= -.10097340E+04 E0= -.10097340E+04  d E =-.100973E+04  mag=    12.0000
   8 F= -.10096838E+04 E0= -.10096838E+04  d E =-.100968E+04  mag=    12.0000
   9 F= -.10099119E+04 E0= -.10099119E+04  d E =-.100991E+04  mag=    12.0000
  10 F= -.10098507E+04 E0= -.10098507E+04  d E =-.100985E+04  mag=    12.0000
  11 F= -.10099446E+04 E0= -.10099446E+04  d E =-.100994E+04  mag=    12.0000
  12 F= -.10099452E+04 E0= -.10099452E+04  d E =-.100995E+04  mag=    12.0000
  13 F= -.10099146E+04 E0= -.10099146E+04  d E =-.100991E+04  mag=    12.0000
  14 F= -.10099993E+04 E0= -.10099993E+04  d E =-.101000E+04  mag=    12.0000
  15 F= -.10099763E+04 E0= -.10099763E+04  d E =-.100998E+04  mag=    12.0000
  16 F= -.10100153E+04 E0= -.10100153E+04  d E =-.101002E+04  mag=    12.0000
  17 F= -.10099640E+04 E0= -.10099640E+04  d E =-.100996E+04  mag=    12.0000
  18 F= -.10100185E+04 E0= -.10100185E+04  d E =-.101002E+04  mag=    12.0000
  19 F= -.10100005E+04 E0= -.10100005E+04  d E =-.101000E+04  mag=    12.0000
  20 F= -.10099972E+04 E0= -.10099972E+04  d E =-.101000E+04  mag=    12.0000
  21 F= -.10099756E+04 E0= -.10099756E+04  d E =-.100998E+04  mag=    12.0000
  22 F= -.10100144E+04 E0= -.10100144E+04  d E =-.101001E+04  mag=    12.0000
  23 F= -.10100215E+04 E0= -.10100215E+04  d E =-.101002E+04  mag=    12.0000
  24 F= -.10099915E+04 E0= -.10099915E+04  d E =-.100999E+04  mag=    12.0000
  25 F= -.10100091E+04 E0= -.10100091E+04  d E =-.101001E+04  mag=    12.0000
   1 F= -.10100097E+04 E0= -.10100097E+04  d E =-.590575E-12  mag=    12.0000

       N       E                     dE             d eps       ncg     rms          rms(c)
DAV:   1    -0.101000973215E+04   -0.10100E+04   -0.84379E-06   640   0.661E-03    0.803E-03
DAV:   2    -0.101000973221E+04   -0.61773E-07   -0.18683E-06   640   0.305E-03    0.712E-03
DAV:   3    -0.101000973223E+04   -0.16276E-07   -0.52376E-07   640   0.135E-03
   1 F= -.10100097E+04 E0= -.10100097E+04  d E =-.590575E-12  mag=    12.0000

  free  energy   TOTEN  =     -1010.00973223 eV
  energy  without entropy=    -1010.00973223  energy(sigma->0) =    -1010.00973223
```

It has 2 electrons more than the nominal charges would give. It started from the perfect crystal's positions, with the bonds round one or two ions bent to hold the extra charge, slightly shaken. In 27 steps F fell by 2.08 eV, E0 ended at −1010.0097 eV, and the largest force ended at 0.487 eV/Å. The cell's moment is 12.00 μB, against 9.00 without the defect. The relaxation and the second sampling of k took 100 min of wall time on 16 CPU cores.

Its atoms are B 1 to 36, O 37 to 99, Mn 100 to 102 and Ag 103 to 107. These are the relaxed atoms nearest to the defect, and any others that moved far, with the moments that VASP found in their spheres.

| Atom | From the defect (Å) | Offset x, y, z (Å) | Moved (Å) | Moment (μB) |
|---|---|---|---|---|
| O41 | 2.40 | −1.96 −0.16 1.38 | 0.10 | 0.00 |
| O38 | 2.43 | 0.89 1.76 1.42 | 0.11 | 0.00 |
| O40 | 2.46 | 1.20 −1.65 1.37 | 0.07 | 0.00 |
| O43 | 2.63 | −1.66 −1.40 −1.48 | 0.07 | 0.00 |
| O48 | 2.66 | −0.41 2.13 −1.53 | 0.07 | 0.00 |
| O57 | 2.70 | −2.30 1.37 −0.36 | 0.05 | 0.00 |
| O98 | 2.71 | 2.35 1.29 −0.35 | 0.07 | 0.00 |
| O45 | 2.71 | 2.13 −0.79 −1.48 | 0.08 | 0.00 |
| O55 | 2.72 | −0.04 −2.69 −0.35 | 0.06 | 0.00 |
| B8 | 2.90 | −2.78 0.56 0.58 | 0.11 | 0.00 |
| B35 | 2.91 | 1.88 2.14 0.59 | 0.10 | 0.00 |
| B19 | 2.93 | 0.94 −2.71 0.58 | 0.08 | 0.00 |
| B10 | 3.03 | −0.99 −2.55 −1.30 | 0.08 | 0.00 |
| B9 | 3.04 | −1.74 2.11 −1.32 | 0.06 | 0.00 |

VASP's levels round the last filled one were these, in eV.

```
 spin component 1
 k-point     1 :       0.2300   -0.2300   -0.2500
  band No.  band energies     occupation
    293       1.5033      1.00000
    294       1.5155      1.00000
    295       1.5413      1.00000
    296       1.6043      1.00000
    297       1.6245      1.00000
    298       1.6469      1.00000
    299       3.1166      0.00000
    300       3.1288      0.00000
    301       3.2126      0.00000
    302       6.3929      0.00000
    303       6.9711      0.00000
    304       7.1607      0.00000
 spin component 2
 k-point     1 :       0.2300   -0.2300   -0.2500
  band No.  band energies     occupation
    281       1.4465      1.00000
    282       1.4829      1.00000
    283       1.4997      1.00000
    284       1.5238      1.00000
    285       1.5502      1.00000
    286       1.5849      1.00000
    287       4.6218      0.00000
    288       4.7498      0.00000
    289       4.8632      0.00000
    290       4.8815      0.00000
    291       4.8986      0.00000
    292       4.9288      0.00000
```

The mean potential at the atoms differs from the perfect cell's so that +0.040 eV is added to each, and the perfect cell's highest filled level, 1.893 eV, is taken away. The shares are from VASP's projections on the atoms.

| Spin | Band | Level (eV) | Filling | Atoms spanned | Largest shares |
|---|---|---|---|---|---|
| up | 298 | −0.21 | 1.00 | 7.1 | Ag103 34%, Mn100 9%, Ag106 7% |
| up | 299 | 1.26 | 0.00 | 5.1 | Mn102 34%, Mn101 25%, O52 6% |
| down | 286 | −0.27 | 1.00 | 3 | Ag103 56%, Ag105 10%, Ag107 7% |
| down | 287 | 2.77 | 0.00 | 3.2 | Mn102 43%, Mn101 27%, Mn100 23% |

VASP's potentials at the atoms were these, in eV.

```
       1 -32.5090       2 -32.4600       3 -32.2245       4 -32.2876       5 -32.2086
       6 -32.1370       7 -32.6084       8 -32.0052       9 -32.0512      10 -32.2650
      11 -32.5709      12 -32.2638      13 -32.5495      14 -32.4076      15 -32.2464
      16 -32.2527      17 -32.1653      18 -32.0921      19 -32.2259      20 -32.4211
      21 -32.3519      22 -32.6006      23 -32.5643      24 -32.5474      25 -32.5232
      26 -32.6054      27 -32.2715      28 -32.2536      29 -32.3904      30 -32.2889
      31 -32.6137      32 -32.3978      33 -32.4175      34 -32.6447      35 -32.1685
      36 -32.5891      37 -77.0381      38 -76.2939      39 -76.8807      40 -76.4834
      41 -76.2785      42 -76.6672      43 -76.4954      44 -76.9309      45 -76.5699
      46 -76.9485      47 -76.5663      48 -76.3637      49 -77.0655      50 -76.3309
      51 -77.0864      52 -77.0413      53 -76.3795      54 -77.0893      55 -77.0935
      56 -77.5199      57 -76.9164      58 -76.8323      59 -76.9333      60 -76.8962
      61 -77.0574      62 -76.9191      63 -76.8095      64 -76.9033      65 -76.9730
      66 -76.9263      67 -76.6790      68 -76.8001      69 -76.7393      70 -77.1760
      71 -76.3711      72 -77.1290      73 -77.0426      74 -76.3724      75 -77.0908
      76 -77.5619      77 -77.5306      78 -77.3851      79 -77.0327      80 -76.8760
      81 -76.7273      82 -77.0165      83 -76.8350      84 -76.8612      85 -77.0002
      86 -76.7125      87 -77.0026      88 -76.9167      89 -76.8271      90 -76.8354
      91 -77.1170      92 -76.3404      93 -77.1130      94 -77.0785      95 -76.3970
      96 -77.0255      97 -77.5610      98 -77.0722      99 -77.3945     100 -78.6473
     101 -78.6764     102 -78.7126     103 -78.7888     104 -78.8968     105 -78.7894
     106 -78.9064     107 -78.8081
```

The point-charge model gives +5.345 eV for the images. Beyond 5.25 Å the 39 far atoms' potentials differ from the model's by −0.452 V, with a scatter of 0.425 V. So E_corr = 5.345 − (−4)(−0.452) = +3.536 eV.

E_defect − E_perfect = −1010.0097 − (−1039.6999) = 29.690 eV.

With the second sampling of k the same atoms gave this.

```
   1 F= -.10100011E+04 E0= -.10100011E+04  d E =-.211277E-11  mag=    12.0000
```

There the difference is −1010.0011 − (−1039.6811) = 29.680 eV. The error bar is √(0.010² + 1.698² + 0.018²), which is rounded to 1.70 eV.

Against the pure elements, with E_F = 0, E_f = 29.690 + (3.536) + (−21.035) + (−4)(1.981) = 4.27 ± 1.70 eV. It becomes 4.27 + (−0.59) = 3.68 eV when O-rich and 4.27 + (−0.21) = 4.06 eV when O-poor.

##### Its transition levels

Of these states, that at −1 is lowest for every Fermi level in the gap.

#### The Ag interstitial, from void 6

##### Charge +2

VASP printed this energy after each step of the relaxation, in eV, and then these last iterations.

```
   1 F= -.10649605E+04 E0= -.10649568E+04  d E =-.731462E-02  mag=     8.0016
   1 F= -.10635741E+04 E0= -.10635695E+04  d E =-.106357E+04  mag=     8.0021
   1 F= -.10651653E+04 E0= -.10651611E+04  d E =-.845914E-02  mag=     8.0000
   1 F= -.10650407E+04 E0= -.10650369E+04  d E =-.759251E-02  mag=     7.9971
   1 F= -.10652944E+04 E0= -.10652913E+04  d E =-.626964E-02  mag=     7.9976
   1 F= -.10652174E+04 E0= -.10652151E+04  d E =-.462280E-02  mag=     7.9995
   1 F= -.10653504E+04 E0= -.10653481E+04  d E =-.467468E-02  mag=     8.0000
   1 F= -.10652906E+04 E0= -.10652885E+04  d E =-.419653E-02  mag=     8.0015
   1 F= -.10653997E+04 E0= -.10653972E+04  d E =-.504173E-02  mag=     7.9994
   1 F= -.10653503E+04 E0= -.10653485E+04  d E =-.356615E-02  mag=     7.9987
   1 F= -.10654260E+04 E0= -.10654239E+04  d E =-.421376E-02  mag=     8.0000
   1 F= -.10654241E+04 E0= -.10654225E+04  d E =-.327726E-02  mag=     7.9990
   1 F= -.10654232E+04 E0= -.10654217E+04  d E =-.307328E-02  mag=     7.9998
   1 F= -.10654285E+04 E0= -.10654268E+04  d E =-.344773E-02  mag=     8.0000
   1 F= -.10654246E+04 E0= -.10654228E+04  d E =-.366883E-02  mag=     8.0000
   1 F= -.10654077E+04 E0= -.10654063E+04  d E =-.280012E-02  mag=     7.9997
   1 F= -.10654138E+04 E0= -.10654124E+04  d E =-.276817E-02  mag=     8.0000
   1 F= -.10653826E+04 E0= -.10653809E+04  d E =-.342555E-02  mag=     7.9999
   1 F= -.10654280E+04 E0= -.10654263E+04  d E =-.347704E-02  mag=     8.0007

       N       E                     dE             d eps       ncg     rms          rms(c)
...
DAV:  13    -0.106543920215E+04    0.56334E-02   -0.63978E-02  1488   0.123E+00    0.183E+00
DAV:  14    -0.106543821816E+04    0.98399E-03   -0.15347E-02  1284   0.367E-01    0.176E+00
DAV:  15    -0.106543207245E+04    0.61457E-02   -0.78665E-03  1464   0.372E-01    0.127E+00
DAV:  16    -0.106542965783E+04    0.24146E-02   -0.46160E-03  1424   0.249E-01    0.983E-01
DAV:  17    -0.106542804833E+04    0.16095E-02   -0.21145E-03  1152   0.193E-01    0.537E-01
DAV:  18    -0.106542799076E+04    0.57569E-04   -0.10619E-03   840   0.120E-01
   1 F= -.10654280E+04 E0= -.10654263E+04  d E =-.347704E-02  mag=     8.0007

  free  energy   TOTEN  =     -1065.42799076 eV
  energy  without entropy=    -1065.42451372  energy(sigma->0) =    -1065.42625224
```

It started from PET-MAD's structure, slightly shaken. In 19 steps F fell by 0.47 eV, E0 ended at −1065.4262 eV, and the largest force ended at 0.299 eV/Å. The cell's moment is 8.00 μB, against 9.00 without the defect. The relaxation and the second sampling of k took 60 min of wall time on 16 CPU cores.

Its atoms are B 1 to 36, O 37 to 99, Mn 100 to 102 and Ag 103 to 109. These are the relaxed atoms nearest to the defect, and any others that moved far, with the moments that VASP found in their spheres.

| Atom | From the defect (Å) | Offset x, y, z (Å) | Moved (Å) | Moment (μB) |
|---|---|---|---|---|
| Ag109 (the defect's) | 0.00 | 0.00 0.00 0.00 |  | −0.01 |
| O46 | 2.38 | 1.72 1.57 −0.46 | 0.13 | 0.00 |
| O44 | 2.39 | −2.24 0.70 −0.46 | 0.13 | 0.00 |
| O47 | 2.40 | 0.50 −2.30 −0.47 | 0.13 | 0.00 |
| O63 | 2.55 | 2.10 0.25 1.42 | 0.12 | −0.01 |
| O58 | 2.55 | −1.29 1.68 1.42 | 0.12 | −0.01 |
| O60 | 2.56 | −0.82 −1.97 1.41 | 0.13 | −0.01 |
| Ag104 | 2.79 | 0.01 0.00 −2.79 | 0.86 | −0.04 |
| B7 | 2.96 | 1.01 2.71 −0.64 | 0.13 | 0.00 |
| Ag106 | 2.99 | 0.00 0.00 2.99 | 0.16 | −0.06 |
| B11 | 2.99 | −2.88 −0.49 −0.64 | 0.14 | 0.00 |
| B4 | 3.01 | 2.62 1.33 0.64 | 0.14 | 0.01 |
| B8 | 3.01 | 1.86 −2.28 −0.65 | 0.16 | 0.00 |
| B1 | 3.02 | −2.49 1.59 0.64 | 0.15 | 0.01 |

These pairs are much closer than any of their kind in the perfect crystal: Ag–Ag at 2.79 Å and Ag–Ag at 2.99 Å.

VASP's levels round the last filled one were these, in eV.

```
 spin component 1
 k-point     1 :       0.2300   -0.2300   -0.2500
  band No.  band energies     occupation
    299       1.7380      1.00000
    300       1.7750      1.00000
    301       1.7938      1.00000
    302       1.8153      1.00000
    303       1.8454      1.00000
    304       1.9093      0.93753
    305       1.9527      0.06247
    306       2.7861      0.00000
    307       2.7976      0.00000
    308       2.8154      0.00000
    309       2.8251      0.00000
    310       2.8376      0.00000
 spin component 2
 k-point     1 :       0.2300   -0.2300   -0.2500
  band No.  band energies     occupation
    291       1.6227      1.00000
    292       1.6602      1.00000
    293       1.7008      1.00000
    294       1.7182      1.00000
    295       1.7374      1.00000
    296       1.7536      1.00000
    297       4.0644      0.00000
    298       4.1279      0.00000
    299       4.1857      0.00000
    300       4.2293      0.00000
    301       4.2308      0.00000
    302       4.2349      0.00000
```

The mean potential at the atoms differs from the perfect cell's so that −0.165 eV is added to each, and the perfect cell's highest filled level, 1.893 eV, is taken away. The shares are from VASP's projections on the atoms.

| Spin | Band | Level (eV) | Filling | Atoms spanned | Largest shares |
|---|---|---|---|---|---|
| up | 304 | −0.15 | 0.94 | 8.6 | Ag107 20%, Ag105 18%, Ag108 15% |
| up | 305 | −0.10 | 0.06 | 9.3 | Ag108 17%, Ag105 16%, Ag107 15% |
| down | 296 | −0.30 | 1.00 | 8.4 | Ag106 25%, Ag109 16%, Ag104 15% |
| down | 297 | 2.01 | 0.00 | 3.5 | Mn100 32%, Mn101 30%, Mn102 30% |

The defect, or an ion beside it, has taken one or more electrons from the host, each of which leaves a hole. The orbital that holds the hole, or part of it, spans 9.3 atoms and lies near the valence band's edge, so the hole has gone to the band. From this start the defect doesn't localise that carrier, so this isn't counted as a charge state of its own. The carrier is taken as free, which leaves out any weaker binding.

##### Charge +1

VASP printed this energy after each step of the relaxation, in eV, and then these last iterations.

```
   1 F= -.10620266E+04 E0= -.10620266E+04  d E =-.206457E-16  mag=     9.0024
   1 F= -.10615745E+04 E0= -.10615745E+04  d E =-.106157E+04  mag=     9.0000
   2 F= -.10621320E+04 E0= -.10621320E+04  d E =-.106213E+04  mag=     9.0000
   3 F= -.10611920E+04 E0= -.10611920E+04  d E =-.106119E+04  mag=     9.0000
   4 F= -.10628804E+04 E0= -.10628804E+04  d E =-.106288E+04  mag=     9.0000
   5 F= -.10622736E+04 E0= -.10622736E+04  d E =-.106227E+04  mag=     9.0000
   6 F= -.10630608E+04 E0= -.10630608E+04  d E =-.106306E+04  mag=     9.0000
   7 F= -.10628197E+04 E0= -.10628197E+04  d E =-.106282E+04  mag=     9.0000
   8 F= -.10632653E+04 E0= -.10632653E+04  d E =-.106327E+04  mag=     9.0000
   9 F= -.10629587E+04 E0= -.10629587E+04  d E =-.106296E+04  mag=     9.0000
  10 F= -.10633495E+04 E0= -.10633495E+04  d E =-.106335E+04  mag=     9.0000
  11 F= -.10632886E+04 E0= -.10632886E+04  d E =-.106329E+04  mag=     9.0000
  12 F= -.10633843E+04 E0= -.10633843E+04  d E =-.106338E+04  mag=     9.0000
  13 F= -.10633691E+04 E0= -.10633691E+04  d E =-.106337E+04  mag=     9.0000
  14 F= -.10633857E+04 E0= -.10633857E+04  d E =-.106339E+04  mag=     9.0000
  15 F= -.10633620E+04 E0= -.10633620E+04  d E =-.106336E+04  mag=     9.0000
  16 F= -.10634077E+04 E0= -.10634077E+04  d E =-.106341E+04  mag=     9.0000
  17 F= -.10634115E+04 E0= -.10634115E+04  d E =-.106341E+04  mag=     9.0000
  18 F= -.10634060E+04 E0= -.10634060E+04  d E =-.106341E+04  mag=     9.0000
  19 F= -.10634231E+04 E0= -.10634231E+04  d E =-.106342E+04  mag=     9.0000
  20 F= -.10633989E+04 E0= -.10633989E+04  d E =-.106340E+04  mag=     9.0000
  21 F= -.10634337E+04 E0= -.10634337E+04  d E =-.106343E+04  mag=     9.0000
  22 F= -.10634376E+04 E0= -.10634376E+04  d E =-.106344E+04  mag=     9.0000
  23 F= -.10634272E+04 E0= -.10634272E+04  d E =-.106343E+04  mag=     9.0000
  24 F= -.10634385E+04 E0= -.10634385E+04  d E =-.106344E+04  mag=     9.0000
  25 F= -.10634058E+04 E0= -.10634058E+04  d E =-.106341E+04  mag=     9.0000
  26 F= -.10634416E+04 E0= -.10634416E+04  d E =-.106344E+04  mag=     9.0000
  27 F= -.10634302E+04 E0= -.10634302E+04  d E =-.106343E+04  mag=     9.0000
  28 F= -.10634400E+04 E0= -.10634400E+04  d E =-.106344E+04  mag=     9.0000
  29 F= -.10634202E+04 E0= -.10634202E+04  d E =-.106342E+04  mag=     9.0000
   1 F= -.10634202E+04 E0= -.10634202E+04  d E =-.563229E-20  mag=     9.0000
   1 F= -.10634416E+04 E0= -.10634416E+04  d E =-.282111E-18  mag=     9.0000

       N       E                     dE             d eps       ncg     rms          rms(c)
...
DAV:   6    -0.106345125403E+04    0.58996E-02   -0.19368E-01  1352   0.118E+00    0.831E-01
DAV:   7    -0.106344648173E+04    0.47723E-02   -0.28920E-02  1352   0.443E-01    0.508E-01
DAV:   8    -0.106344320493E+04    0.32768E-02   -0.68479E-03  1352   0.275E-01    0.285E-01
DAV:   9    -0.106344212151E+04    0.10834E-02   -0.37826E-03  1384   0.220E-01    0.151E-01
DAV:  10    -0.106344171086E+04    0.41064E-03   -0.12555E-03  1088   0.144E-01    0.896E-02
DAV:  11    -0.106344160200E+04    0.10886E-03   -0.10229E-03  1128   0.127E-01
   1 F= -.10634416E+04 E0= -.10634416E+04  d E =-.282111E-18  mag=     9.0000

  free  energy   TOTEN  =     -1063.44160200 eV
  energy  without entropy=    -1063.44160200  energy(sigma->0) =    -1063.44160200
```

It has 1 electron more than the nominal charges would give. It started from PET-MAD's structure, with the bonds round one or two ions bent to hold the extra charge, slightly shaken. In 32 steps F fell by 1.42 eV, E0 ended at −1063.4416 eV, and the largest force ended at 0.138 eV/Å. The cell's moment is 9.00 μB, against 9.00 without the defect. The relaxation and the second sampling of k took 56 min of wall time on 16 CPU cores.

Its atoms are B 1 to 36, O 37 to 99, Mn 100 to 102 and Ag 103 to 109. These are the relaxed atoms nearest to the defect, and any others that moved far, with the moments that VASP found in their spheres.

| Atom | From the defect (Å) | Offset x, y, z (Å) | Moved (Å) | Moment (μB) |
|---|---|---|---|---|
| Ag109 (the defect's) | 0.00 | 0.00 0.00 0.00 |  | 0.00 |
| O44 | 2.33 | −2.23 0.67 −0.14 | 0.12 | 0.00 |
| O47 | 2.33 | 0.53 −2.27 −0.15 | 0.13 | 0.00 |
| O46 | 2.33 | 1.69 1.60 −0.15 | 0.13 | 0.00 |
| O63 | 2.71 | 2.07 0.25 1.73 | 0.10 | −0.01 |
| O60 | 2.71 | −0.83 −1.92 1.72 | 0.10 | −0.01 |
| O58 | 2.72 | −1.26 1.68 1.73 | 0.10 | −0.01 |
| Ag104 | 2.87 | 0.00 0.00 −2.87 | 1.25 | 0.00 |
| B8 | 2.92 | 1.88 −2.21 −0.31 | 0.13 | 0.00 |
| B11 | 2.92 | −2.86 −0.53 −0.31 | 0.13 | 0.00 |
| B7 | 2.93 | 0.97 2.75 −0.31 | 0.13 | 0.00 |
| O56 | 3.03 | −2.39 −1.38 −1.25 | 0.06 | 0.00 |
| O57 | 3.03 | 2.39 −1.38 −1.25 | 0.07 | 0.00 |
| O97 | 3.04 | −0.01 2.77 −1.24 | 0.07 | 0.00 |

These pairs are much closer than any of their kind in the perfect crystal: Ag–Ag at 2.87 Å, Ag–Ag at 3.15 Å and Ag–Ag at 3.40 Å.

VASP's levels round the last filled one were these, in eV.

```
 spin component 1
 k-point     1 :       0.2300   -0.2300   -0.2500
  band No.  band energies     occupation
    300       1.9937      1.00000
    301       2.0313      1.00000
    302       2.0452      1.00000
    303       2.1015      1.00000
    304       2.1656      1.00000
    305       2.2011      1.00000
    306       2.7808      0.00000
    307       2.7844      0.00000
    308       2.7954      0.00000
    309       2.8049      0.00000
    310       2.8162      0.00000
    311       2.8243      0.00000
 spin component 2
 k-point     1 :       0.2300   -0.2300   -0.2500
  band No.  band energies     occupation
    291       1.9722      1.00000
    292       2.0082      1.00000
    293       2.0215      1.00000
    294       2.0782      1.00000
    295       2.1359      1.00000
    296       2.1706      1.00000
    297       4.0437      0.00000
    298       4.1092      0.00000
    299       4.1677      0.00000
    300       4.2154      0.00000
    301       4.2178      0.00000
    302       4.2223      0.00000
```

The mean potential at the atoms differs from the perfect cell's so that −0.182 eV is added to each, and the perfect cell's highest filled level, 1.893 eV, is taken away. The shares are from VASP's projections on the atoms.

| Spin | Band | Level (eV) | Filling | Atoms spanned | Largest shares |
|---|---|---|---|---|---|
| up | 305 | 0.13 | 1.00 | 5.7 | Ag103 26%, Ag105 25%, Ag107 22% |
| up | 306 | 0.71 | 0.00 | 4.7 | Mn101 41%, O94 12%, O72 12% |
| down | 296 | 0.10 | 1.00 | 5.7 | Ag105 25%, Ag103 25%, Ag107 21% |
| down | 297 | 1.97 | 0.00 | 3.4 | Mn101 36%, Mn102 32%, Mn100 24% |

VASP's potentials at the atoms were these, in eV.

```
       1 -32.1214       2 -32.0583       3 -32.1392       4 -32.1318       5 -31.9864
       6 -32.0794       7 -32.0912       8 -32.1006       9 -32.0605      10 -31.9379
      11 -32.0806      12 -31.9088      13 -32.0027      14 -32.0614      15 -31.9982
      16 -31.9882      17 -32.0673      18 -32.0046      19 -31.9255      20 -31.9438
      21 -31.9618      22 -31.9086      23 -31.9462      24 -32.0503      25 -32.1242
      26 -32.0042      27 -32.1029      28 -32.1214      29 -32.0790      30 -32.0516
      31 -31.9450      32 -31.9256      33 -31.8976      34 -32.0603      35 -31.9416
      36 -31.9595      37 -76.8618      38 -76.4060      39 -76.8381      40 -76.4779
      41 -76.5446      42 -76.8435      43 -76.2863      44 -76.7075      45 -76.3789
      46 -76.7083      47 -76.7287      48 -76.4472      49 -76.9844      50 -76.9917
      51 -77.0189      52 -76.9863      53 -76.9782      54 -76.9931      55 -76.8615
      56 -76.9713      57 -76.9769      58 -76.5727      59 -76.5301      60 -76.5896
      61 -76.4042      62 -76.4835      63 -76.5965      64 -76.3669      65 -76.3905
      66 -76.4471      67 -76.3698      68 -76.3750      69 -76.3032      70 -77.0501
      71 -76.9786      72 -76.9923      73 -77.0256      74 -77.0455      75 -77.0252
      76 -76.8702      77 -76.8808      78 -76.8845      79 -76.3690      80 -76.4999
      81 -76.3803      82 -76.5283      83 -76.3932      84 -76.3728      85 -76.4588
      86 -76.4539      87 -76.2957      88 -76.4643      89 -76.4452      90 -76.3710
      91 -76.9854      92 -77.0377      93 -76.9912      94 -76.9912      95 -76.9870
      96 -76.9780      97 -76.9670      98 -76.8643      99 -76.8605     100 -79.6438
     101 -79.6565     102 -79.6567     103 -78.2174     104 -79.0466     105 -78.2213
     106 -78.3217     107 -78.2160     108 -78.2692     109 -78.9833
```

The point-charge model gives +0.334 eV for the images. Beyond 5.25 Å the 46 far atoms' potentials differ from the model's by −0.109 V, with a scatter of 0.046 V. So E_corr = 0.334 − (+1)(−0.109) = +0.443 eV.

E_defect − E_perfect = −1063.4416 − (−1039.6999) = −23.742 eV.

With the second sampling of k the same atoms gave this.

```
   1 F= -.10634251E+04 E0= -.10634251E+04  d E =-.964131E-26  mag=     9.0000
```

There the difference is −1063.4251 − (−1039.6811) = −23.744 eV. The error bar is √(0.002² + 0.046² + 0.006²), which is rounded to 0.05 eV.

Against the pure elements, with E_F = 0, E_f = −23.742 + (0.443) − (−21.035) + (+1)(1.981) = −0.28 ± 0.05 eV. It becomes −0.28 − (−0.59) = 0.31 eV when O-rich and −0.28 − (−0.21) = −0.08 eV when O-poor.

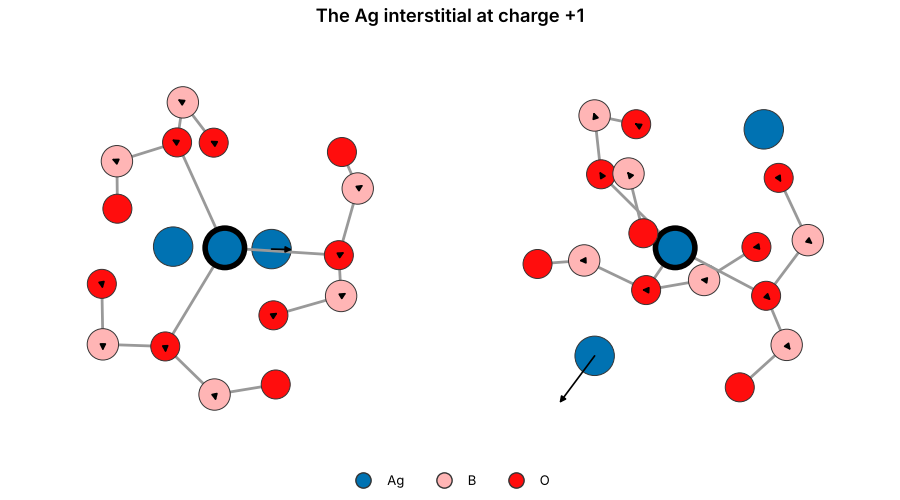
The relaxed atoms within 3.2 Å of the Ag interstitial at charge +1, in two views. The defect's own atom has a thick black ring. An arrow starts at an atom's new place and shows the move that brought it there, at true scale, where that is over 0.1 Å.

##### Charge 0

VASP printed this energy after each step of the relaxation, in eV, and then these last iterations.

```
   1 F= -.10588332E+04 E0= -.10588310E+04  d E =-.442286E-02  mag=    10.0000
   1 F= -.10598209E+04 E0= -.10598149E+04  d E =-.105982E+04  mag=    10.0000
   2 F= -.10582154E+04 E0= -.10582106E+04  d E =-.105822E+04  mag=    10.0000
   3 F= -.10602686E+04 E0= -.10602640E+04  d E =-.106027E+04  mag=    10.0000
   4 F= -.10597550E+04 E0= -.10597515E+04  d E =-.105975E+04  mag=    10.0000
   5 F= -.10605489E+04 E0= -.10605452E+04  d E =-.106055E+04  mag=    10.0000
   6 F= -.10600312E+04 E0= -.10600290E+04  d E =-.106003E+04  mag=    10.0000
   7 F= -.10606367E+04 E0= -.10606336E+04  d E =-.106064E+04  mag=    10.0000
   8 F= -.10604238E+04 E0= -.10604213E+04  d E =-.106042E+04  mag=    10.0000
   9 F= -.10606916E+04 E0= -.10606886E+04  d E =-.106069E+04  mag=    10.0000
  10 F= -.10605715E+04 E0= -.10605678E+04  d E =-.106057E+04  mag=    10.0000
  11 F= -.10607418E+04 E0= -.10607386E+04  d E =-.106074E+04  mag=    10.0000
  12 F= -.10605756E+04 E0= -.10605724E+04  d E =-.106058E+04  mag=    10.0000
  13 F= -.10607642E+04 E0= -.10607606E+04  d E =-.106076E+04  mag=    10.0000
  14 F= -.10605263E+04 E0= -.10605235E+04  d E =-.106053E+04  mag=    10.0000
  15 F= -.10607821E+04 E0= -.10607786E+04  d E =-.106078E+04  mag=    10.0000
  16 F= -.10607299E+04 E0= -.10607272E+04  d E =-.106073E+04  mag=    10.0000
  17 F= -.10608021E+04 E0= -.10607988E+04  d E =-.106080E+04  mag=    10.0000
  18 F= -.10608173E+04 E0= -.10608153E+04  d E =-.106082E+04  mag=    10.0000
  19 F= -.10608179E+04 E0= -.10608173E+04  d E =-.106082E+04  mag=    10.0000
  20 F= -.10592159E+04 E0= -.10592159E+04  d E =-.105922E+04  mag=    10.0000
  21 F= -.10607095E+04 E0= -.10607081E+04  d E =-.106071E+04  mag=    10.0000
  22 F= -.10608265E+04 E0= -.10608260E+04  d E =-.106083E+04  mag=    10.0000
  23 F= -.10608122E+04 E0= -.10608122E+04  d E =-.106081E+04  mag=    10.0000
  24 F= -.10608214E+04 E0= -.10608214E+04  d E =-.106082E+04  mag=    10.0000
  25 F= -.10607827E+04 E0= -.10607823E+04  d E =-.106078E+04  mag=    10.0000
  26 F= -.10608583E+04 E0= -.10608583E+04  d E =-.106086E+04  mag=    10.0000
  27 F= -.10608331E+04 E0= -.10608331E+04  d E =-.106083E+04  mag=    10.0000
  28 F= -.10608878E+04 E0= -.10608878E+04  d E =-.106089E+04  mag=    10.0000
  29 F= -.10608702E+04 E0= -.10608702E+04  d E =-.106087E+04  mag=    10.0000
  30 F= -.10608777E+04 E0= -.10608777E+04  d E =-.106088E+04  mag=    10.0000
  31 F= -.10608576E+04 E0= -.10608576E+04  d E =-.106086E+04  mag=    10.0000
  32 F= -.10609012E+04 E0= -.10609012E+04  d E =-.106090E+04  mag=    10.0000
  33 F= -.10608166E+04 E0= -.10608166E+04  d E =-.106082E+04  mag=    10.0000
  34 F= -.10608999E+04 E0= -.10608999E+04  d E =-.106090E+04  mag=    10.0000
  35 F= -.10608964E+04 E0= -.10608964E+04  d E =-.106090E+04  mag=    10.0000
  36 F= -.10608870E+04 E0= -.10608870E+04  d E =-.106089E+04  mag=    10.0000
  37 F= -.10608938E+04 E0= -.10608938E+04  d E =-.106089E+04  mag=    10.0000
  38 F= -.10608550E+04 E0= -.10608550E+04  d E =-.106085E+04  mag=    10.0000
  39 F= -.10609130E+04 E0= -.10609130E+04  d E =-.106091E+04  mag=    10.0000
  40 F= -.10608570E+04 E0= -.10608570E+04  d E =-.106086E+04  mag=    10.0000
  41 F= -.10609212E+04 E0= -.10609212E+04  d E =-.106092E+04  mag=    10.0000
  42 F= -.10608773E+04 E0= -.10608773E+04  d E =-.106088E+04  mag=    10.0000
  43 F= -.10609234E+04 E0= -.10609234E+04  d E =-.106092E+04  mag=    10.0000
  44 F= -.10609117E+04 E0= -.10609117E+04  d E =-.106091E+04  mag=    10.0000
  45 F= -.10609161E+04 E0= -.10609161E+04  d E =-.106092E+04  mag=    10.0000
  46 F= -.10608798E+04 E0= -.10608798E+04  d E =-.106088E+04  mag=    10.0000
  47 F= -.10609257E+04 E0= -.10609257E+04  d E =-.106093E+04  mag=    10.0000
  48 F= -.10608717E+04 E0= -.10608717E+04  d E =-.106087E+04  mag=    10.0000
   1 F= -.10609263E+04 E0= -.10609263E+04  d E =-.460826E-11  mag=    10.0000

       N       E                     dE             d eps       ncg     rms          rms(c)
DAV:   1    -0.106092633030E+04   -0.10609E+04   -0.33801E-04   704   0.467E-02    0.595E-02
DAV:   2    -0.106092634026E+04   -0.99582E-05   -0.70604E-05   688   0.188E-02    0.485E-02
DAV:   3    -0.106092634129E+04   -0.10311E-05   -0.20638E-05   688   0.776E-03
   1 F= -.10609263E+04 E0= -.10609263E+04  d E =-.460826E-11  mag=    10.0000

  free  energy   TOTEN  =     -1060.92634129 eV
  energy  without entropy=    -1060.92634129  energy(sigma->0) =    -1060.92634129
```

It has 2 electrons more than the nominal charges would give. It started from PET-MAD's structure, with the bonds round one or two ions bent to hold the extra charge, slightly shaken. In 50 steps F fell by 2.09 eV, E0 ended at −1060.9263 eV, and the largest force ended at 0.166 eV/Å. The cell's moment is 10.00 μB, against 9.00 without the defect. The relaxation and the second sampling of k took 121 min of wall time on 16 CPU cores.

Its atoms are B 1 to 36, O 37 to 99, Mn 100 to 102 and Ag 103 to 109. These are the relaxed atoms nearest to the defect, and any others that moved far, with the moments that VASP found in their spheres.

| Atom | From the defect (Å) | Offset x, y, z (Å) | Moved (Å) | Moment (μB) |
|---|---|---|---|---|
| Ag109 (the defect's) | 0.00 | 0.00 0.00 0.00 |  | 0.00 |
| O44 | 2.31 | −2.21 0.65 −0.22 | 0.15 | 0.00 |
| O47 | 2.34 | 0.58 −2.26 −0.19 | 0.09 | 0.00 |
| O46 | 2.36 | 1.76 1.55 −0.23 | 0.14 | 0.00 |
| O58 | 2.66 | −1.26 1.61 1.70 | 0.15 | 0.00 |
| O63 | 2.69 | 2.12 0.19 1.64 | 0.10 | −0.01 |
| O60 | 2.70 | −0.77 −1.96 1.69 | 0.09 | −0.01 |
| Ag104 | 2.87 | 0.07 −0.07 −2.87 | 1.17 | 0.00 |
| B11 | 2.89 | −2.81 −0.58 −0.40 | 0.13 | 0.00 |
| B7 | 2.92 | 1.04 2.70 −0.38 | 0.15 | 0.00 |
| B8 | 2.97 | 1.93 −2.22 −0.38 | 0.10 | 0.00 |
| O56 | 3.03 | −2.32 −1.41 −1.35 | 0.05 | 0.00 |
| B1 | 3.04 | −2.47 1.53 0.91 | 0.19 | 0.01 |
| O97 | 3.05 | 0.07 2.75 −1.33 | 0.11 | 0.00 |
| O71 | 5.58 | −5.53 0.69 0.33 | 0.31 | 0.06 |

These pairs are much closer than any of their kind in the perfect crystal: Ag–Ag at 2.87 Å, Ag–Ag at 3.11 Å and Ag–Ag at 3.46 Å.

VASP's levels round the last filled one were these, in eV.

```
 spin component 1
 k-point     1 :       0.2300   -0.2300   -0.2500
  band No.  band energies     occupation
    301       2.0288      1.00000
    302       2.0685      1.00000
    303       2.0787      1.00000
    304       2.1373      1.00000
    305       2.1898      1.00000
    306       2.3589      1.00000
    307       2.6225      0.00000
    308       2.6294      0.00000
    309       2.6459      0.00000
    310       2.6531      0.00000
    311       3.9312      0.00000
    312       6.1685      0.00000
 spin component 2
 k-point     1 :       0.2300   -0.2300   -0.2500
  band No.  band energies     occupation
    291       1.9795      1.00000
    292       2.0267      1.00000
    293       2.0515      1.00000
    294       2.0689      1.00000
    295       2.1133      1.00000
    296       2.1770      1.00000
    297       3.9311      0.00000
    298       3.9930      0.00000
    299       4.0756      0.00000
    300       4.0813      0.00000
    301       4.0828      0.00000
    302       4.0870      0.00000
```

The mean potential at the atoms differs from the perfect cell's so that −0.235 eV is added to each, and the perfect cell's highest filled level, 1.893 eV, is taken away. The shares are from VASP's projections on the atoms.

| Spin | Band | Level (eV) | Filling | Atoms spanned | Largest shares |
|---|---|---|---|---|---|
| up | 306 | 0.23 | 1.00 | 7.3 | Mn100 28%, O71 15%, O53 14% |
| up | 307 | 0.49 | 0.00 | 6 | Mn101 35%, Mn102 13%, O94 10% |
| up | 308 | 0.50 | 0.00 | 7.3 | Mn101 25%, Mn102 23%, O50 6% |
| up | 309 | 0.52 | 0.00 | 6.4 | Mn101 32%, Mn102 16%, O74 8% |
| up | 310 | 0.52 | 0.00 | 4.2 | Mn102 44%, O93 13%, O52 12% |
| down | 296 | 0.05 | 1.00 | 3.4 | Ag105 51%, Ag108 13%, Ag103 7% |
| down | 297 | 1.80 | 0.00 | 2.3 | Mn102 47%, Mn101 47% |

E_defect − E_perfect = −1060.9263 − (−1039.6999) = −21.226 eV.

With the second sampling of k the same atoms gave this.

```
   1 F= -.10609109E+04 E0= -.10609109E+04  d E =-.378069E-18  mag=    10.0000
```

There the difference is −1060.9109 − (−1039.6811) = −21.230 eV. The error bar is √(0.003² + 0.006²), which is rounded to 0.01 eV.

Against the pure elements, with E_F = 0, E_f = −21.226 − (−21.035) = −0.19 ± 0.01 eV. It becomes −0.19 − (−0.59) = 0.40 eV when O-rich and −0.19 − (−0.21) = 0.01 eV when O-poor.

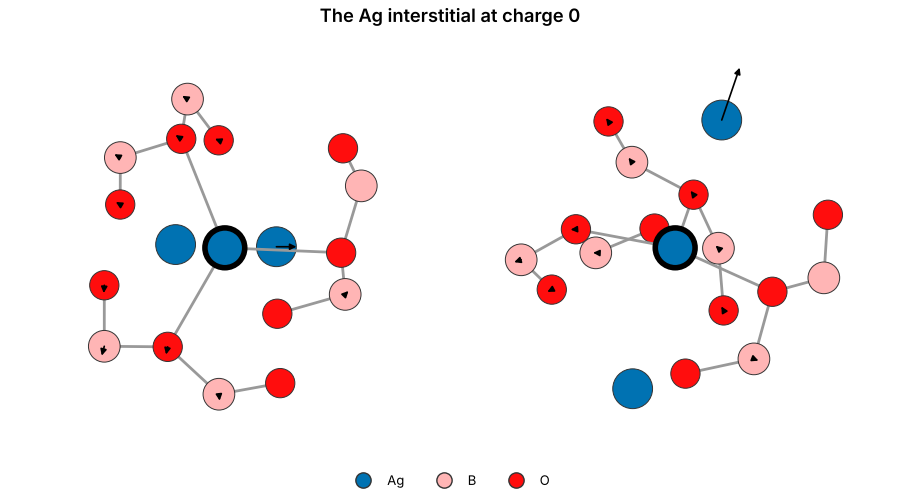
The relaxed atoms within 3.2 Å of the Ag interstitial at charge 0, in two views. The defect's own atom has a thick black ring. An arrow starts at an atom's new place and shows the move that brought it there, at true scale, where that is over 0.1 Å.

##### Charge −1

VASP printed this energy after each step of the relaxation, in eV, and then these last iterations.

```
   1 F= -.10558932E+04 E0= -.10558911E+04  d E =-.424026E-02  mag=    11.0000
   1 F= -.10572021E+04 E0= -.10571961E+04  d E =-.105720E+04  mag=    11.0000
   2 F= -.10567993E+04 E0= -.10567981E+04  d E =-.105680E+04  mag=    11.0000
   3 F= -.10579384E+04 E0= -.10579338E+04  d E =-.105794E+04  mag=    11.0000
   4 F= -.10575813E+04 E0= -.10575789E+04  d E =-.105758E+04  mag=    11.0000
   5 F= -.10582992E+04 E0= -.10582955E+04  d E =-.105830E+04  mag=    11.0000
   6 F= -.10571724E+04 E0= -.10571698E+04  d E =-.105717E+04  mag=    11.0000
   7 F= -.10583805E+04 E0= -.10583773E+04  d E =-.105838E+04  mag=    11.0000
   8 F= -.10579928E+04 E0= -.10579897E+04  d E =-.105799E+04  mag=    11.0000
   9 F= -.10584292E+04 E0= -.10584264E+04  d E =-.105843E+04  mag=    11.0000
  10 F= -.10583222E+04 E0= -.10583192E+04  d E =-.105832E+04  mag=    11.0000
  11 F= -.10584577E+04 E0= -.10584545E+04  d E =-.105846E+04  mag=    11.0000
  12 F= -.10583903E+04 E0= -.10583870E+04  d E =-.105839E+04  mag=    11.0000
  13 F= -.10584983E+04 E0= -.10584951E+04  d E =-.105850E+04  mag=    11.0000
  14 F= -.10584421E+04 E0= -.10584388E+04  d E =-.105844E+04  mag=    11.0000
  15 F= -.10585234E+04 E0= -.10585202E+04  d E =-.105852E+04  mag=    11.0000
  16 F= -.10584379E+04 E0= -.10584343E+04  d E =-.105844E+04  mag=    11.0000
  17 F= -.10585327E+04 E0= -.10585293E+04  d E =-.105853E+04  mag=    11.0000
  18 F= -.10584795E+04 E0= -.10584759E+04  d E =-.105848E+04  mag=    11.0000
  19 F= -.10585390E+04 E0= -.10585355E+04  d E =-.105854E+04  mag=    11.0000
  20 F= -.10584605E+04 E0= -.10584565E+04  d E =-.105846E+04  mag=    11.0000
  21 F= -.10585428E+04 E0= -.10585391E+04  d E =-.105854E+04  mag=    11.0000
  22 F= -.10585085E+04 E0= -.10585048E+04  d E =-.105851E+04  mag=    11.0000
  23 F= -.10585433E+04 E0= -.10585396E+04  d E =-.105854E+04  mag=    11.0000
  24 F= -.10585118E+04 E0= -.10585081E+04  d E =-.105851E+04  mag=    11.0000
  25 F= -.10585474E+04 E0= -.10585436E+04  d E =-.105855E+04  mag=    11.0000
  26 F= -.10585150E+04 E0= -.10585118E+04  d E =-.105852E+04  mag=    11.0000
  27 F= -.10585462E+04 E0= -.10585425E+04  d E =-.105855E+04  mag=    11.0000
  28 F= -.10585076E+04 E0= -.10585036E+04  d E =-.105851E+04  mag=    11.0000
   1 F= -.10585510E+04 E0= -.10585483E+04  d E =-.538116E-02  mag=    11.0000
   1 F= -.10585043E+04 E0= -.10585002E+04  d E =-.823840E-02  mag=    11.0000
   1 F= -.10585448E+04 E0= -.10585407E+04  d E =-.807894E-02  mag=    11.0000
   1 F= -.10585346E+04 E0= -.10585306E+04  d E =-.787410E-02  mag=    11.0000
   1 F= -.10585486E+04 E0= -.10585447E+04  d E =-.774732E-02  mag=    11.0000

       N       E                     dE             d eps       ncg     rms          rms(c)
DAV:   1    -0.105854940323E+04   -0.10585E+04   -0.10426E-02   768   0.128E-01    0.187E+00
DAV:   2    -0.105854905812E+04    0.34511E-03   -0.60789E-04   680   0.706E-02    0.170E+00
DAV:   3    -0.105854862110E+04    0.43702E-03   -0.10489E-03   688   0.334E-02
   1 F= -.10585486E+04 E0= -.10585447E+04  d E =-.774732E-02  mag=    11.0000

  free  energy   TOTEN  =     -1058.54862110 eV
  energy  without entropy=    -1058.54087378  energy(sigma->0) =    -1058.54474744
```

It started from PET-MAD's structure, with the bonds round one or two ions bent to hold the extra charge, slightly shaken. In 34 steps F fell by 2.66 eV, E0 ended at −1058.5448 eV, and the largest force ended at 0.089 eV/Å. The cell's moment is 11.00 μB, against 9.00 without the defect. The relaxation and the second sampling of k took 231 min of wall time on 16 CPU cores.

Its atoms are B 1 to 36, O 37 to 99, Mn 100 to 102 and Ag 103 to 109. These are the relaxed atoms nearest to the defect, and any others that moved far, with the moments that VASP found in their spheres.

| Atom | From the defect (Å) | Offset x, y, z (Å) | Moved (Å) | Moment (μB) |
|---|---|---|---|---|
| Ag109 (the defect's) | 0.00 | 0.00 0.00 0.00 |  | 0.00 |
| O47 | 2.34 | 0.56 −2.24 −0.43 | 0.11 | 0.00 |
| O46 | 2.35 | 1.69 1.58 −0.40 | 0.12 | 0.00 |
| O44 | 2.35 | −2.19 0.74 −0.47 | 0.15 | 0.00 |
| O60 | 2.57 | −0.73 −1.95 1.50 | 0.17 | 0.00 |
| O58 | 2.58 | −1.26 1.70 1.47 | 0.18 | 0.00 |
| O63 | 2.59 | 2.12 0.26 1.47 | 0.10 | −0.01 |
| Ag104 | 2.82 | 0.07 0.02 −2.82 | 0.86 | −0.01 |
| B11 | 2.91 | −2.80 −0.47 −0.65 | 0.13 | 0.00 |
| B8 | 2.95 | 1.91 −2.16 −0.63 | 0.07 | 0.00 |
| B7 | 2.97 | 0.99 2.74 −0.60 | 0.10 | 0.00 |
| Ag106 | 2.97 | 0.05 0.02 2.97 | 0.18 | −0.01 |
| B1 | 3.01 | −2.45 1.62 0.66 | 0.19 | 0.01 |
| B3 | 3.01 | −0.06 −2.93 0.69 | 0.18 | 0.01 |

These pairs are much closer than any of their kind in the perfect crystal: Ag–Ag at 2.82 Å and Ag–Ag at 2.97 Å.

VASP's levels round the last filled one were these, in eV.

```
 spin component 1
 k-point     1 :       0.2300   -0.2300   -0.2500
  band No.  band energies     occupation
    302       1.9654      1.00000
    303       1.9784      1.00000
    304       2.0397      1.00000
    305       2.0888      1.00000
    306       2.1426      1.00000
    307       2.2022      0.80709
    308       2.2268      0.19292
    309       3.0795      0.00000
    310       3.6016      0.00000
    311       3.6664      0.00000
    312       6.1459      0.00000
    313       6.9906      0.00000
 spin component 2
 k-point     1 :       0.2300   -0.2300   -0.2500
  band No.  band energies     occupation
    291       1.8669      1.00000
    292       1.8866      1.00000
    293       1.9188      1.00000
    294       1.9394      1.00000
    295       1.9982      1.00000
    296       2.0427      1.00000
    297       4.6279      0.00000
    298       4.7418      0.00000
    299       4.8516      0.00000
    300       5.1813      0.00000
    301       5.3259      0.00000
    302       5.3533      0.00000
```

The mean potential at the atoms differs from the perfect cell's so that −0.301 eV is added to each, and the perfect cell's highest filled level, 1.893 eV, is taken away. The shares are from VASP's projections on the atoms.

| Spin | Band | Level (eV) | Filling | Atoms spanned | Largest shares |
|---|---|---|---|---|---|
| up | 307 | 0.01 | 0.81 | 15.1 | Mn102 14%, Ag105 13%, Ag108 10% |
| up | 308 | 0.03 | 0.19 | 14.1 | Mn102 19%, Ag108 10%, O70 8% |
| down | 296 | −0.15 | 1.00 | 4.8 | Ag103 34%, Ag105 29%, Ag108 6% |
| down | 297 | 2.43 | 0.00 | 1.2 | Mn102 93% |

The defect, or an ion beside it, has taken one or more electrons from the host, each of which leaves a hole. The orbital that holds the hole, or part of it, spans 15.1 atoms and lies near the valence band's edge, so the hole has gone to the band. From this start the defect doesn't localise that carrier, so this isn't counted as a charge state of its own. The carrier is taken as free, which leaves out any weaker binding.

##### Charge −2

VASP printed this energy after each step of the relaxation, in eV, and then these last iterations.

```
   1 F= -.10530898E+04 E0= -.10530898E+04  d E =-.550633E-31  mag=    12.0000
   1 F= -.10542439E+04 E0= -.10542439E+04  d E =-.105424E+04  mag=    12.0000
   2 F= -.10537283E+04 E0= -.10537283E+04  d E =-.105373E+04  mag=    12.0000
   3 F= -.10555031E+04 E0= -.10555031E+04  d E =-.105550E+04  mag=    12.0000
   4 F= -.10543927E+04 E0= -.10543927E+04  d E =-.105439E+04  mag=    12.0000
   5 F= -.10559964E+04 E0= -.10559964E+04  d E =-.105600E+04  mag=    12.0000
   6 F= -.10554115E+04 E0= -.10554115E+04  d E =-.105541E+04  mag=    12.0000
   7 F= -.10561798E+04 E0= -.10561798E+04  d E =-.105618E+04  mag=    12.0000
   8 F= -.10560660E+04 E0= -.10560660E+04  d E =-.105607E+04  mag=    12.0000
   9 F= -.10562464E+04 E0= -.10562464E+04  d E =-.105625E+04  mag=    12.0000
  10 F= -.10561235E+04 E0= -.10561235E+04  d E =-.105612E+04  mag=    12.0000
  11 F= -.10562818E+04 E0= -.10562818E+04  d E =-.105628E+04  mag=    12.0000
  12 F= -.10561837E+04 E0= -.10561837E+04  d E =-.105618E+04  mag=    12.0000
  13 F= -.10563008E+04 E0= -.10563008E+04  d E =-.105630E+04  mag=    12.0000
  14 F= -.10562808E+04 E0= -.10562808E+04  d E =-.105628E+04  mag=    12.0000
  15 F= -.10562849E+04 E0= -.10562849E+04  d E =-.105628E+04  mag=    12.0000
  16 F= -.10562094E+04 E0= -.10562094E+04  d E =-.105621E+04  mag=    12.0000
  17 F= -.10563366E+04 E0= -.10563366E+04  d E =-.105634E+04  mag=    12.0000
  18 F= -.10563116E+04 E0= -.10563116E+04  d E =-.105631E+04  mag=    12.0000
  19 F= -.10563614E+04 E0= -.10563614E+04  d E =-.105636E+04  mag=    12.0000
  20 F= -.10563204E+04 E0= -.10563204E+04  d E =-.105632E+04  mag=    12.0000
  21 F= -.10563715E+04 E0= -.10563715E+04  d E =-.105637E+04  mag=    12.0000
  22 F= -.10563476E+04 E0= -.10563476E+04  d E =-.105635E+04  mag=    12.0000
  23 F= -.10563785E+04 E0= -.10563785E+04  d E =-.105638E+04  mag=    12.0000
  24 F= -.10563686E+04 E0= -.10563686E+04  d E =-.105637E+04  mag=    12.0000
  25 F= -.10563662E+04 E0= -.10563662E+04  d E =-.105637E+04  mag=    12.0000
  26 F= -.10563331E+04 E0= -.10563331E+04  d E =-.105633E+04  mag=    12.0000
  27 F= -.10563792E+04 E0= -.10563792E+04  d E =-.105638E+04  mag=    12.0000
  28 F= -.10563679E+04 E0= -.10563679E+04  d E =-.105637E+04  mag=    12.0000
  29 F= -.10563510E+04 E0= -.10563510E+04  d E =-.105635E+04  mag=    12.0000
  30 F= -.10563614E+04 E0= -.10563614E+04  d E =-.105636E+04  mag=    12.0000
   1 F= -.10563619E+04 E0= -.10563619E+04  d E =-.112132E-11  mag=    12.0000
   1 F= -.10563799E+04 E0= -.10563799E+04  d E =-.935459E-12  mag=    12.0000

       N       E                     dE             d eps       ncg     rms          rms(c)
DAV:   1    -0.105637989976E+04   -0.10564E+04   -0.38092E-04   696   0.430E-02    0.309E-02
DAV:   2    -0.105637990448E+04   -0.47190E-05   -0.46437E-05   688   0.149E-02    0.300E-02
DAV:   3    -0.105637990526E+04   -0.78635E-06   -0.11913E-05   688   0.619E-03
   1 F= -.10563799E+04 E0= -.10563799E+04  d E =-.935459E-12  mag=    12.0000

  free  energy   TOTEN  =     -1056.37990526 eV
  energy  without entropy=    -1056.37990526  energy(sigma->0) =    -1056.37990526
```

It has 4 electrons more than the nominal charges would give. It started from PET-MAD's structure, with the bonds round one or two ions bent to hold the extra charge, slightly shaken. In 33 steps F fell by 3.29 eV, E0 ended at −1056.3799 eV, and the largest force ended at 0.241 eV/Å. The cell's moment is 12.00 μB, against 9.00 without the defect. The relaxation and the second sampling of k took 59 min of wall time on 16 CPU cores.

Its atoms are B 1 to 36, O 37 to 99, Mn 100 to 102 and Ag 103 to 109. These are the relaxed atoms nearest to the defect, and any others that moved far, with the moments that VASP found in their spheres.

| Atom | From the defect (Å) | Offset x, y, z (Å) | Moved (Å) | Moment (μB) |
|---|---|---|---|---|
| Ag109 (the defect's) | 0.00 | 0.00 0.00 0.00 |  | 0.00 |
| O46 | 2.31 | 1.65 1.60 −0.28 | 0.17 | 0.00 |
| O47 | 2.33 | 0.57 −2.24 −0.32 | 0.11 | 0.00 |
| O44 | 2.35 | −2.21 0.70 −0.36 | 0.17 | 0.00 |
| O63 | 2.64 | 2.09 0.26 1.58 | 0.11 | 0.00 |
| O58 | 2.64 | −1.29 1.67 1.58 | 0.22 | 0.00 |
| O60 | 2.64 | −0.72 −1.97 1.61 | 0.19 | 0.00 |
| Ag104 | 2.85 | 0.06 0.01 −2.85 | 0.99 | 0.00 |
| B11 | 2.91 | −2.81 −0.52 −0.54 | 0.15 | 0.00 |
| B8 | 2.94 | 1.92 −2.16 −0.53 | 0.08 | 0.00 |
| B7 | 2.96 | 0.96 2.76 −0.47 | 0.15 | 0.00 |
| Ag106 | 3.02 | 0.05 0.00 3.02 | 0.12 | 0.00 |
| B4 | 3.03 | 2.55 1.42 0.85 | 0.23 | 0.00 |
| B1 | 3.04 | −2.47 1.59 0.77 | 0.22 | 0.01 |
| O75 | 4.09 | 2.66 2.60 1.70 | 0.30 | 0.06 |
| O71 | 5.60 | −5.55 0.76 0.17 | 0.35 | 0.06 |
| O49 | 5.66 | 2.21 −5.21 0.17 | 0.31 | 0.06 |

These pairs are much closer than any of their kind in the perfect crystal: Ag–Ag at 2.85 Å, Ag–Ag at 3.02 Å and Ag–Ag at 3.53 Å.

VASP's levels round the last filled one were these, in eV.

```
 spin component 1
 k-point     1 :       0.2300   -0.2300   -0.2500
  band No.  band energies     occupation
    303       2.0728      1.00000
    304       2.0954      1.00000
    305       2.1243      1.00000
    306       2.1797      1.00000
    307       2.2327      1.00000
    308       2.2562      1.00000
    309       3.5916      0.00000
    310       3.6084      0.00000
    311       3.7070      0.00000
    312       6.1239      0.00000
    313       7.0199      0.00000
    314       7.2688      0.00000
 spin component 2
 k-point     1 :       0.2300   -0.2300   -0.2500
  band No.  band energies     occupation
    291       2.0471      1.00000
    292       2.0674      1.00000
    293       2.1134      1.00000
    294       2.1370      1.00000
    295       2.2032      1.00000
    296       2.2394      1.00000
    297       5.1407      0.00000
    298       5.2649      0.00000
    299       5.3687      0.00000
    300       5.3844      0.00000
    301       5.4026      0.00000
    302       5.4291      0.00000
```

The mean potential at the atoms differs from the perfect cell's so that −0.343 eV is added to each, and the perfect cell's highest filled level, 1.893 eV, is taken away. The shares are from VASP's projections on the atoms.

| Spin | Band | Level (eV) | Filling | Atoms spanned | Largest shares |
|---|---|---|---|---|---|
| up | 308 | 0.02 | 1.00 | 4.9 | Ag107 38%, Ag105 22%, Ag108 9% |
| up | 309 | 1.36 | 0.00 | 3.7 | Mn102 49%, Mn101 10%, O93 8% |
| down | 296 | 0.00 | 1.00 | 4.2 | Ag107 40%, Ag105 27%, Ag108 7% |
| down | 297 | 2.91 | 0.00 | 3.5 | Mn101 34%, Mn102 29%, Mn100 29% |

VASP's potentials at the atoms were these, in eV.

```
       1 -32.1242       2 -31.8348       3 -32.1804       4 -31.8752       5 -31.7273
       6 -32.0937       7 -32.0449       8 -32.1865       9 -32.1652      10 -32.0286
      11 -32.1978      12 -31.9927      13 -31.7891      14 -32.1010      15 -32.0054
      16 -31.7529      17 -31.8130      18 -31.9945      19 -32.0107      20 -32.0009
      21 -32.0324      22 -31.8452      23 -32.0674      24 -32.1756      25 -31.8453
      26 -31.7678      27 -31.8294      28 -31.8238      29 -31.7848      30 -31.7655
      31 -31.8551      32 -31.8395      33 -31.8235      34 -32.0011      35 -32.0104
      36 -32.1072      37 -76.7353      38 -76.4300      39 -76.7611      40 -76.5268
      41 -76.5265      42 -76.7584      43 -76.2955      44 -76.7682      45 -76.4212
      46 -76.6668      47 -76.7828      48 -76.5420      49 -75.9361      50 -76.6372
      51 -76.7014      52 -76.5940      53 -75.8705      54 -75.8776      55 -76.9039
      56 -77.1090      57 -77.0805      58 -76.6631      59 -76.4834      60 -76.7292
      61 -76.2585      62 -76.3658      63 -76.5813      64 -76.3187      65 -76.4504
      66 -76.5322      67 -76.3987      68 -76.4498      69 -76.3390      70 -75.9127
      71 -75.8753      72 -76.6996      73 -76.6180      74 -76.6759      75 -75.9704
      76 -76.8523      77 -77.0201      78 -76.9252      79 -76.2899      80 -76.5330
      81 -76.3969      82 -76.4455      83 -76.2556      84 -76.2545      85 -76.3940
      86 -76.4441      87 -76.3725      88 -76.3594      89 -76.3616      90 -76.3014
      91 -76.6166      92 -76.6839      93 -76.6418      94 -76.6071      95 -76.6106
      96 -76.6268      97 -76.9853      98 -76.9445      99 -76.8414     100 -78.1728
     101 -78.2175     102 -78.1914     103 -78.3009     104 -79.0884     105 -78.2083
     106 -78.5040     107 -78.1605     108 -78.1675     109 -79.2228
```

The point-charge model gives +1.336 eV for the images. Beyond 5.25 Å the 46 far atoms' potentials differ from the model's by −0.735 V, with a scatter of 0.403 V. So E_corr = 1.336 − (−2)(−0.735) = −0.134 eV.

E_defect − E_perfect = −1056.3799 − (−1039.6999) = −16.680 eV.

With the second sampling of k the same atoms gave this.

```
   1 F= -.10563705E+04 E0= -.10563705E+04  d E =-.751901E-67  mag=    12.0000
```

There the difference is −1056.3705 − (−1039.6811) = −16.689 eV. The error bar is √(0.009² + 0.805² + 0.006²), which is rounded to 0.81 eV.

Against the pure elements, with E_F = 0, E_f = −16.680 + (−0.134) − (−21.035) + (−2)(1.981) = 0.26 ± 0.81 eV. It becomes 0.26 − (−0.59) = 0.85 eV when O-rich and 0.26 − (−0.21) = 0.46 eV when O-poor.

##### Its transition levels

Its lowest states cross where E_F = (−0.19 − (−0.28))/1 = 0.09 eV, from +1 to 0 and E_F = (0.26 − (−0.19))/2 = 0.22 eV, from 0 to −2.

#### The Ag-on-Mn antisite, on site Mn1

##### Charge 0

VASP printed this energy after each step of the relaxation, in eV, and then these last iterations.

```
   1 F= -.10407223E+04 E0= -.10407212E+04  d E =-.227412E-02  mag=     5.0443
   1 F= -.10400808E+04 E0= -.10400805E+04  d E =-.104008E+04  mag=     4.9996
   2 F= -.10410257E+04 E0= -.10410251E+04  d E =-.104103E+04  mag=     4.9999
   3 F= -.10403859E+04 E0= -.10403859E+04  d E =-.104039E+04  mag=     4.9995
   4 F= -.10410326E+04 E0= -.10410325E+04  d E =-.104103E+04  mag=     4.9998
   5 F= -.10408703E+04 E0= -.10408703E+04  d E =-.104087E+04  mag=     5.0000
   6 F= -.10410910E+04 E0= -.10410909E+04  d E =-.104109E+04  mag=     5.0006
   7 F= -.10409786E+04 E0= -.10409786E+04  d E =-.104098E+04  mag=     5.0004
   8 F= -.10411199E+04 E0= -.10411198E+04  d E =-.104112E+04  mag=     5.0001
   9 F= -.10410541E+04 E0= -.10410540E+04  d E =-.104105E+04  mag=     4.9996
  10 F= -.10411753E+04 E0= -.10411753E+04  d E =-.104118E+04  mag=     5.0000
  11 F= -.10411125E+04 E0= -.10411123E+04  d E =-.104111E+04  mag=     5.0001
  12 F= -.10411809E+04 E0= -.10411808E+04  d E =-.104118E+04  mag=     5.0001
  13 F= -.10411593E+04 E0= -.10411592E+04  d E =-.104116E+04  mag=     5.0000
  14 F= -.10411914E+04 E0= -.10411913E+04  d E =-.104119E+04  mag=     5.0004
  15 F= -.10411687E+04 E0= -.10411686E+04  d E =-.104117E+04  mag=     4.9997
  16 F= -.10411933E+04 E0= -.10411932E+04  d E =-.104119E+04  mag=     4.9999
  17 F= -.10411768E+04 E0= -.10411768E+04  d E =-.104118E+04  mag=     5.0002
  18 F= -.10411926E+04 E0= -.10411925E+04  d E =-.104119E+04  mag=     4.9999
  19 F= -.10411641E+04 E0= -.10411639E+04  d E =-.104116E+04  mag=     5.0002
  20 F= -.10411949E+04 E0= -.10411948E+04  d E =-.104119E+04  mag=     5.0000
  21 F= -.10411796E+04 E0= -.10411795E+04  d E =-.104118E+04  mag=     5.0000
   1 F= -.10411797E+04 E0= -.10411796E+04  d E =-.206589E-03  mag=     5.0000
   1 F= -.10411950E+04 E0= -.10411949E+04  d E =-.196291E-03  mag=     5.0000

       N       E                     dE             d eps       ncg     rms          rms(c)
...
DAV:   5    -0.104123037404E+04    0.74009E-01   -0.30074E-01  1376   0.169E+00    0.199E+00
DAV:   6    -0.104120069626E+04    0.29678E-01   -0.10752E-01  1344   0.102E+00    0.877E-01
DAV:   7    -0.104119770138E+04    0.29949E-02   -0.29418E-02  1368   0.496E-01    0.714E-01
DAV:   8    -0.104119649609E+04    0.12053E-02   -0.79800E-03  1336   0.296E-01    0.604E-01
DAV:   9    -0.104119500873E+04    0.14874E-02   -0.10850E-02  1304   0.357E-01    0.292E-01
DAV:  10    -0.104119496443E+04    0.44304E-04   -0.16849E-03  1248   0.120E-01
   1 F= -.10411950E+04 E0= -.10411949E+04  d E =-.196291E-03  mag=     5.0000

  free  energy   TOTEN  =     -1041.19496443 eV
  energy  without entropy=    -1041.19476813  energy(sigma->0) =    -1041.19486628
```

It started from PET-MAD's structure, slightly shaken. In 24 steps F fell by 0.47 eV, E0 ended at −1041.1949 eV, and the largest force ended at 0.142 eV/Å. The cell's moment is 5.00 μB, against 9.00 without the defect. The relaxation and the second sampling of k took 23 min of wall time on 16 CPU cores.

Its atoms are B 1 to 36, O 37 to 99, Mn 100 to 101 and Ag 102 to 108. These are the relaxed atoms nearest to the defect, and any others that moved far, with the moments that VASP found in their spheres.

| Atom | From the defect (Å) | Offset x, y, z (Å) | Moved (Å) | Moment (μB) |
|---|---|---|---|---|
| Ag102 (the defect's) | 0.00 | 0.00 0.00 0.00 | 0.01 | −0.11 |
| O51 | 2.01 | −1.19 1.50 −0.60 | 0.11 | −0.02 |
| O73 | 2.01 | 1.20 −1.51 0.59 | 0.11 | −0.02 |
| O71 | 2.01 | −0.83 −1.73 −0.60 | 0.15 | −0.01 |
| O53 | 2.02 | 0.83 1.74 0.61 | 0.12 | −0.01 |
| O91 | 2.32 | 2.18 0.26 −0.75 | 0.35 | −0.12 |
| O96 | 2.32 | −2.19 −0.25 0.74 | 0.36 | −0.12 |
| B27 | 2.58 | −0.20 2.57 −0.18 | 0.03 | 0.00 |
| B30 | 2.59 | 0.20 −2.57 0.16 | 0.03 | 0.00 |
| B5 | 2.69 | 2.25 1.45 0.11 | 0.15 | 0.00 |
| B16 | 2.69 | −2.26 −1.45 −0.11 | 0.17 | 0.00 |
| B1 | 2.69 | 2.45 −1.08 −0.26 | 0.12 | 0.00 |
| B14 | 2.69 | −2.45 1.08 0.23 | 0.13 | 0.00 |
| O90 | 3.49 | −0.44 −3.22 1.27 | 0.01 | 0.00 |

VASP's levels round the last filled one were these, in eV.

```
 spin component 1
 k-point     1 :       0.2300   -0.2300   -0.2500
  band No.  band energies     occupation
    292       1.7237      1.00000
    293       1.7361      1.00000
    294       1.7536      1.00000
    295       1.7984      1.00000
    296       1.8386      1.00000
    297       1.8623      0.99779
    298       1.9428      0.00221
    299       2.5048      0.00000
    300       2.5091      0.00000
    301       2.5242      0.00000
    302       2.5353      0.00000
    303       2.5884      0.00000
 spin component 2
 k-point     1 :       0.2300   -0.2300   -0.2500
  band No.  band energies     occupation
    287       1.6387      1.00000
    288       1.6521      1.00000
    289       1.6985      1.00000
    290       1.7178      1.00000
    291       1.7931      1.00000
    292       1.8109      1.00000
    293       2.4929      0.00000
    294       3.8049      0.00000
    295       3.8782      0.00000
    296       3.9558      0.00000
    297       3.9573      0.00000
    298       3.9696      0.00000
```

The mean potential at the atoms differs from the perfect cell's so that −0.038 eV is added to each, and the perfect cell's highest filled level, 1.893 eV, is taken away. The shares are from VASP's projections on the atoms.

| Spin | Band | Level (eV) | Filling | Atoms spanned | Largest shares |
|---|---|---|---|---|---|
| up | 297 | −0.07 | 1.00 | 5.2 | Ag105 39%, Ag104 16%, Ag108 10% |
| up | 298 | 0.01 | 0.00 | 12.5 | Ag102 13%, Ag103 12%, Ag106 12% |
| down | 292 | −0.12 | 1.00 | 3.9 | Ag105 42%, Ag104 27%, Ag108 5% |
| down | 293 | 0.56 | 0.00 | 4.5 | Ag102 39%, O71 13%, O53 13% |

The defect, or an ion beside it, has taken one or more electrons from the host, each of which leaves a hole. The orbital that holds the hole, or part of it, spans 12.5 atoms and lies near the valence band's edge, so the hole has gone to the band. From this start the defect doesn't localise that carrier, so this isn't counted as a charge state of its own. The carrier is taken as free, which leaves out any weaker binding.

##### Charge −1

VASP printed this energy after each step of the relaxation, in eV, and then these last iterations.

```
   1 F= -.10385894E+04 E0= -.10385893E+04  d E =-.234758E-03  mag=     8.0056
   1 F= -.10386388E+04 E0= -.10386388E+04  d E =-.103864E+04  mag=     8.0012
   2 F= -.10385391E+04 E0= -.10385391E+04  d E =-.103854E+04  mag=     7.9999
   3 F= -.10389208E+04 E0= -.10389208E+04  d E =-.103892E+04  mag=     7.9994
   4 F= -.10390524E+04 E0= -.10390524E+04  d E =-.103905E+04  mag=     8.0016
   5 F= -.10388091E+04 E0= -.10388091E+04  d E =-.103881E+04  mag=     8.0003
   6 F= -.10391569E+04 E0= -.10391569E+04  d E =-.103916E+04  mag=     7.9998
   7 F= -.10390876E+04 E0= -.10390876E+04  d E =-.103909E+04  mag=     8.0007
   8 F= -.10391789E+04 E0= -.10391789E+04  d E =-.103918E+04  mag=     7.9999
   9 F= -.10391476E+04 E0= -.10391476E+04  d E =-.103915E+04  mag=     7.9993
  10 F= -.10391923E+04 E0= -.10391923E+04  d E =-.103919E+04  mag=     8.0001
  11 F= -.10391725E+04 E0= -.10391725E+04  d E =-.103917E+04  mag=     7.9997
  12 F= -.10391815E+04 E0= -.10391815E+04  d E =-.103918E+04  mag=     7.9999
  13 F= -.10391503E+04 E0= -.10391503E+04  d E =-.103915E+04  mag=     7.9999
  14 F= -.10391886E+04 E0= -.10391886E+04  d E =-.103919E+04  mag=     7.9999
  15 F= -.10391619E+04 E0= -.10391619E+04  d E =-.103916E+04  mag=     7.9999
  16 F= -.10391885E+04 E0= -.10391885E+04  d E =-.103919E+04  mag=     7.9999
  17 F= -.10391743E+04 E0= -.10391743E+04  d E =-.103917E+04  mag=     7.9998
   1 F= -.10391743E+04 E0= -.10391743E+04  d E =-.426219E-19  mag=     8.0000
   1 F= -.10391923E+04 E0= -.10391923E+04  d E =-.255814E-17  mag=     8.0000

       N       E                     dE             d eps       ncg     rms          rms(c)
...
DAV:   5    -0.103920421070E+04    0.27873E-01   -0.31944E-01  1392   0.137E+00    0.108E+00
DAV:   6    -0.103919725990E+04    0.69508E-02   -0.45345E-02  1368   0.574E-01    0.648E-01
DAV:   7    -0.103919298707E+04    0.42728E-02   -0.18673E-02  1328   0.376E-01    0.379E-01
DAV:   8    -0.103919274840E+04    0.23867E-03   -0.40661E-03  1328   0.160E-01    0.282E-01
DAV:   9    -0.103919237226E+04    0.37614E-03   -0.86659E-04  1064   0.122E-01    0.153E-01
DAV:  10    -0.103919228197E+04    0.90293E-04   -0.78654E-04   944   0.955E-02
   1 F= -.10391923E+04 E0= -.10391923E+04  d E =-.255814E-17  mag=     8.0000

  free  energy   TOTEN  =     -1039.19228197 eV
  energy  without entropy=    -1039.19228197  energy(sigma->0) =    -1039.19228197
```

It has 1 electron more than the nominal charges would give. It started from the perfect crystal's positions, with the bonds round one or two ions bent to hold the extra charge, slightly shaken. In 20 steps F fell by 0.60 eV, E0 ended at −1039.1923 eV, and the largest force ended at 0.290 eV/Å. The cell's moment is 8.00 μB, against 9.00 without the defect. The relaxation and the second sampling of k took 33 min of wall time on 16 CPU cores.

Its atoms are B 1 to 36, O 37 to 99, Mn 100 to 101 and Ag 102 to 108. These are the relaxed atoms nearest to the defect, and any others that moved far, with the moments that VASP found in their spheres.

| Atom | From the defect (Å) | Offset x, y, z (Å) | Moved (Å) | Moment (μB) |
|---|---|---|---|---|
| Ag102 (the defect's) | 0.00 | 0.00 0.00 0.00 | 0.02 | 0.68 |
| O73 | 2.12 | 1.21 −1.62 0.65 | 0.18 | 0.18 |
| O91 | 2.12 | 2.00 0.24 −0.67 | 0.17 | 0.19 |
| O71 | 2.12 | −0.80 −1.85 −0.67 | 0.17 | 0.19 |
| O96 | 2.14 | −2.02 −0.24 0.65 | 0.18 | 0.18 |
| O51 | 2.14 | −1.21 1.63 −0.67 | 0.17 | 0.19 |
| O53 | 2.14 | 0.80 1.87 0.65 | 0.18 | 0.18 |
| B30 | 2.63 | 0.21 −2.62 0.15 | 0.05 | −0.01 |
| B1 | 2.63 | 2.38 −1.12 −0.18 | 0.05 | −0.01 |
| B16 | 2.64 | −2.17 −1.49 −0.19 | 0.05 | −0.01 |
| B5 | 2.64 | 2.17 1.50 0.15 | 0.05 | −0.01 |
| B14 | 2.64 | −2.38 1.13 0.16 | 0.04 | −0.01 |
| B27 | 2.64 | −0.21 2.63 −0.19 | 0.05 | −0.01 |
| O90 | 3.53 | −0.44 −3.27 1.26 | 0.06 | 0.00 |

VASP's levels round the last filled one were these, in eV.

```
 spin component 1
 k-point     1 :       0.2300   -0.2300   -0.2500
  band No.  band energies     occupation
    294       1.8454      1.00000
    295       1.8609      1.00000
    296       1.8727      1.00000
    297       1.9110      1.00000
    298       1.9951      1.00000
    299       2.0153      1.00000
    300       2.4092      0.00000
    301       2.4119      0.00000
    302       2.4260      0.00000
    303       2.4320      0.00000
    304       6.6712      0.00000
    305       7.2798      0.00000
 spin component 2
 k-point     1 :       0.2300   -0.2300   -0.2500
  band No.  band energies     occupation
    286       1.8127      1.00000
    287       1.8288      1.00000
    288       1.8421      1.00000
    289       1.8838      1.00000
    290       1.8975      1.00000
    291       1.9405      1.00000
    292       2.9997      0.00000
    293       3.0047      0.00000
    294       3.7352      0.00000
    295       3.8042      0.00000
    296       3.8939      0.00000
    297       3.8948      0.00000
```

The mean potential at the atoms differs from the perfect cell's so that −0.060 eV is added to each, and the perfect cell's highest filled level, 1.893 eV, is taken away. The shares are from VASP's projections on the atoms.

| Spin | Band | Level (eV) | Filling | Atoms spanned | Largest shares |
|---|---|---|---|---|---|
| up | 299 | 0.06 | 1.00 | 13.1 | Ag108 15%, Ag107 14%, Ag102 10% |
| up | 300 | 0.46 | 0.00 | 5.5 | Mn100 38%, Mn101 10%, O74 9% |
| up | 301 | 0.46 | 0.00 | 6.4 | Mn100 34%, Mn101 14%, O49 7% |
| up | 302 | 0.47 | 0.00 | 5.8 | Mn101 37%, Mn100 11%, O93 10% |
| up | 303 | 0.48 | 0.00 | 6.2 | Mn101 34%, Mn100 13%, O70 9% |
| down | 291 | −0.01 | 1.00 | 10 | Ag105 15%, Ag104 14%, Ag106 13% |
| down | 292 | 1.05 | 0.00 | 4.3 | Ag102 41%, O96 15%, O91 15% |

VASP's potentials at the atoms were these, in eV.

```
       1 -31.7715       2 -32.3940       3 -32.3914       4 -32.3971       5 -31.7619
       6 -32.3973       7 -32.2885       8 -32.2805       9 -32.2899      10 -31.9113
      11 -31.9168      12 -32.2764      13 -32.4007      14 -31.7457      15 -32.3931
      16 -31.7503      17 -32.3979      18 -32.4021      19 -31.8973      20 -32.2915
      21 -32.2891      22 -32.2898      23 -32.2801      24 -31.8961      25 -32.3938
      26 -32.3922      27 -31.7418      28 -32.3968      29 -32.4024      30 -31.7759
      31 -32.2739      32 -31.9048      33 -31.8996      34 -32.2858      35 -32.2834
      36 -32.2915      37 -76.7842      38 -76.7761      39 -76.3666      40 -76.3722
      41 -76.7755      42 -76.7800      43 -76.3419      44 -76.3591      45 -76.6857
      46 -76.7236      47 -76.6921      48 -76.7356      49 -77.3337      50 -77.3443
      51 -76.3125      52 -77.3371      53 -76.3079      54 -77.3482      55 -76.8784
      56 -76.8804      57 -77.2121      58 -76.4144      59 -76.4211      60 -76.7798
      61 -76.7563      62 -76.7934      63 -76.7876      64 -76.7329      65 -76.6974
      66 -76.3127      67 -76.3410      68 -76.7376      69 -76.7185      70 -77.3350
      71 -76.3441      72 -77.3171      73 -76.3634      74 -77.3476      75 -77.3359
      76 -77.2034      77 -77.2135      78 -77.2102      79 -76.7907      80 -76.7700
      81 -76.7697      82 -76.7760      83 -76.4029      84 -76.3944      85 -76.6985
      86 -76.7241      87 -76.7267      88 -76.6866      89 -76.3213      90 -76.3320
      91 -76.3489      92 -77.3317      93 -77.3269      94 -77.3549      95 -77.3444
      96 -76.3130      97 -77.2199      98 -77.2085      99 -76.8829     100 -79.9648
     101 -79.9620     102 -81.8773     103 -78.4832     104 -78.4803     105 -78.4793
     106 -78.4824     107 -78.4835     108 -78.4780
```

The point-charge model gives +0.334 eV for the images. Beyond 5.25 Å the 51 far atoms' potentials differ from the model's by −0.017 V, with a scatter of 0.023 V. So E_corr = 0.334 − (−1)(−0.017) = +0.317 eV.

E_defect − E_perfect = −1039.1923 − (−1039.6999) = 0.508 eV.

With the second sampling of k the same atoms gave this.

```
   1 F= -.10391746E+04 E0= -.10391746E+04  d E =-.381960E-12  mag=     8.0000
```

There the difference is −1039.1746 − (−1039.6811) = 0.507 eV. The error bar is √(0.001² + 0.023² + 0.006²), which is rounded to 0.03 eV.

Against the pure elements, with E_F = 0, E_f = 0.508 + (0.317) + (−13.135) − (−21.035) + (−1)(1.981) = 6.74 ± 0.03 eV. It becomes 6.74 + (−6.46) − (−0.59) = 0.87 eV when O-rich and 6.74 + (−4.93) − (−0.21) = 2.02 eV when O-poor.

##### Its transition levels

Only charge −1 counts as a state of its own, so no level is found.

#### The Ag-on-B antisite, on site B1

##### Charge +1

VASP printed this energy after each step of the relaxation, in eV, and then these last iterations.

```
   1 F= -.10080436E+04 E0= -.10080428E+04  d E =-.156267E-02  mag=    10.0000
   1 F= -.10332755E+04 E0= -.10332755E+04  d E =-.103328E+04  mag=    10.0000
   2 F= -.10373338E+04 E0= -.10373338E+04  d E =-.103733E+04  mag=    10.0000
   3 F= -.10402353E+04 E0= -.10402353E+04  d E =-.104024E+04  mag=    10.0000
   4 F= -.10425130E+04 E0= -.10425130E+04  d E =-.104251E+04  mag=    10.0000
   5 F= -.10445869E+04 E0= -.10445869E+04  d E =-.104459E+04  mag=    10.0000
   6 F= -.10451202E+04 E0= -.10451202E+04  d E =-.104512E+04  mag=    10.0000
   7 F= -.10449981E+04 E0= -.10449981E+04  d E =-.104500E+04  mag=    10.0000
   8 F= -.10459817E+04 E0= -.10459817E+04  d E =-.104598E+04  mag=    10.0000
   9 F= -.10461003E+04 E0= -.10461003E+04  d E =-.104610E+04  mag=    10.0000
  10 F= -.10458228E+04 E0= -.10458228E+04  d E =-.104582E+04  mag=    10.0000
  11 F= -.10465841E+04 E0= -.10465841E+04  d E =-.104658E+04  mag=    10.0000
  12 F= -.10456263E+04 E0= -.10456256E+04  d E =-.104563E+04  mag=     9.9595
  13 F= -.10469730E+04 E0= -.10469730E+04  d E =-.104697E+04  mag=     9.9999
  14 F= -.10466044E+04 E0= -.10466040E+04  d E =-.104660E+04  mag=     9.9852
  15 F= -.10471333E+04 E0= -.10471333E+04  d E =-.104713E+04  mag=     9.9989
  16 F= -.10470822E+04 E0= -.10470820E+04  d E =-.104708E+04  mag=     9.9999
  17 F= -.10472557E+04 E0= -.10472556E+04  d E =-.104726E+04  mag=     9.9999
  18 F= -.10473451E+04 E0= -.10473450E+04  d E =-.104735E+04  mag=    10.0000
  19 F= -.10472803E+04 E0= -.10472801E+04  d E =-.104728E+04  mag=    10.0000
  20 F= -.10474250E+04 E0= -.10474248E+04  d E =-.104742E+04  mag=    10.0000
  21 F= -.10474408E+04 E0= -.10474406E+04  d E =-.104744E+04  mag=    10.0000
  22 F= -.10474409E+04 E0= -.10474407E+04  d E =-.104744E+04  mag=    10.0000
  23 F= -.10473334E+04 E0= -.10473331E+04  d E =-.104733E+04  mag=    10.0000
  24 F= -.10474130E+04 E0= -.10474128E+04  d E =-.104741E+04  mag=    10.0000
  25 F= -.10475161E+04 E0= -.10475158E+04  d E =-.104752E+04  mag=    10.0000
  26 F= -.10475333E+04 E0= -.10475328E+04  d E =-.104753E+04  mag=    10.0000
  27 F= -.10474184E+04 E0= -.10474177E+04  d E =-.104742E+04  mag=    10.0000
  28 F= -.10475748E+04 E0= -.10475744E+04  d E =-.104757E+04  mag=    10.0000
  29 F= -.10475416E+04 E0= -.10475411E+04  d E =-.104754E+04  mag=    10.0000
  30 F= -.10476025E+04 E0= -.10476019E+04  d E =-.104760E+04  mag=    10.0000
  31 F= -.10475585E+04 E0= -.10475580E+04  d E =-.104756E+04  mag=    10.0000
  32 F= -.10476163E+04 E0= -.10476157E+04  d E =-.104762E+04  mag=    10.0000
  33 F= -.10476004E+04 E0= -.10475999E+04  d E =-.104760E+04  mag=    10.0000
  34 F= -.10475993E+04 E0= -.10475988E+04  d E =-.104760E+04  mag=    10.0000
  35 F= -.10475325E+04 E0= -.10475320E+04  d E =-.104753E+04  mag=    10.0000
  36 F= -.10476344E+04 E0= -.10476340E+04  d E =-.104763E+04  mag=    10.0000
  37 F= -.10475973E+04 E0= -.10475968E+04  d E =-.104760E+04  mag=    10.0000
  38 F= -.10476509E+04 E0= -.10476503E+04  d E =-.104765E+04  mag=    10.0000
  39 F= -.10475251E+04 E0= -.10475244E+04  d E =-.104753E+04  mag=    10.0000
  40 F= -.10476226E+04 E0= -.10476220E+04  d E =-.104762E+04  mag=    10.0000
  41 F= -.10476483E+04 E0= -.10476478E+04  d E =-.104765E+04  mag=    10.0000
  42 F= -.10475532E+04 E0= -.10475529E+04  d E =-.104755E+04  mag=    10.0000
  43 F= -.10476448E+04 E0= -.10476445E+04  d E =-.104764E+04  mag=    10.0000
  44 F= -.10476373E+04 E0= -.10476369E+04  d E =-.104764E+04  mag=    10.0000
  45 F= -.10476328E+04 E0= -.10476324E+04  d E =-.104763E+04  mag=    10.0000
   1 F= -.10476353E+04 E0= -.10476350E+04  d E =-.608541E-03  mag=    10.0000
   1 F= -.10476545E+04 E0= -.10476538E+04  d E =-.133850E-02  mag=    10.0000

       N       E                     dE             d eps       ncg     rms          rms(c)
DAV:   1    -0.104765749780E+04   -0.10477E+04   -0.43738E-02   832   0.132E-01    0.152E+00
DAV:   2    -0.104765530991E+04    0.21879E-02   -0.22833E-03   664   0.847E-02    0.123E+00
DAV:   3    -0.104765450272E+04    0.80719E-03   -0.15151E-03   656   0.487E-02
   1 F= -.10476545E+04 E0= -.10476538E+04  d E =-.133850E-02  mag=    10.0000

  free  energy   TOTEN  =     -1047.65450272 eV
  energy  without entropy=    -1047.65316422  energy(sigma->0) =    -1047.65383347
```

It started from the perfect crystal's positions, with the bonds round one or two ions bent to hold the extra charge, slightly shaken. In 48 steps F fell by 39.61 eV, E0 ended at −1047.6538 eV, and the largest force ended at 0.199 eV/Å. The cell's moment is 10.00 μB, against 9.00 without the defect. The relaxation and the second sampling of k took 135 min of wall time on 16 CPU cores.

Its atoms are B 1 to 35, O 36 to 98, Mn 99 to 101 and Ag 102 to 108. These are the relaxed atoms nearest to the defect, and any others that moved far, with the moments that VASP found in their spheres.

| Atom | From the defect (Å) | Offset x, y, z (Å) | Moved (Å) | Moment (μB) |
|---|---|---|---|---|
| Ag102 (the defect's) | 0.00 | 0.00 0.00 0.00 | 0.71 | −0.04 |
| O90 | 2.00 | −1.62 0.70 −0.93 | 1.25 | −0.06 |
| O43 | 2.00 | 0.33 −1.64 −1.09 | 0.73 | 0.04 |
| O57 | 2.04 | 1.38 −0.49 1.42 | 0.57 | 0.08 |
| O42 | 2.25 | 0.24 1.55 1.62 | 0.52 | −0.01 |
| O72 | 2.44 | −1.90 −0.57 1.43 | 0.43 | 0.01 |
| B9 | 2.51 | 1.14 0.62 2.15 | 0.18 | 0.00 |
| B4 | 2.75 | −0.62 2.46 1.06 | 0.36 | 0.00 |
| B10 | 2.77 | −0.59 −2.59 −0.79 | 0.17 | 0.00 |
| O96 | 2.88 | 2.15 0.61 −1.81 | 0.18 | 0.01 |
| Mn99 | 2.89 | −2.80 0.60 0.38 | 0.34 | 2.94 |
| O58 | 3.03 | −1.59 −2.58 0.12 | 0.32 | 0.03 |
| B33 | 3.13 | 1.22 0.79 −2.78 | 0.20 | 0.00 |
| B29 | 3.18 | −2.50 −1.77 0.86 | 0.14 | 0.01 |
| O54 | 3.84 | 1.72 0.94 3.31 | 0.46 | 0.00 |
| O55 | 4.08 | −0.52 −3.77 −1.47 | 0.51 | 0.03 |
| Ag105 | 5.39 | −2.60 −4.62 −0.94 | 0.38 | 0.22 |

These pairs are much closer than any of their kind in the perfect crystal: Ag–B at 2.51 Å, Ag–Mn at 2.89 Å and Ag–Ag at 3.73 Å.

VASP's levels round the last filled one were these, in eV.

```
 spin component 1
 k-point     1 :       0.2300   -0.2300   -0.2500
  band No.  band energies     occupation
    299       1.6369      1.00000
    300       1.6781      1.00000
    301       1.7512      1.00000
    302       1.7983      1.00000
    303       1.8545      1.00000
    304       1.8897      1.00000
    305       2.6507      0.00000
    306       2.6632      0.00000
    307       2.6949      0.00000
    308       2.7243      0.00000
    309       2.7553      0.00000
    310       3.5651      0.00000
 spin component 2
 k-point     1 :       0.2300   -0.2300   -0.2500
  band No.  band energies     occupation
    289       1.7298      1.00000
    290       1.8210      1.00000
    291       1.8544      1.00000
    292       1.8771      1.00000
    293       1.9068      1.00000
    294       1.9512      0.98053
    295       2.0096      0.01947
    296       2.6571      0.00000
    297       4.0312      0.00000
    298       4.1281      0.00000
    299       4.1473      0.00000
    300       4.1504      0.00000
```

The mean potential at the atoms differs from the perfect cell's so that −0.100 eV is added to each, and the perfect cell's highest filled level, 1.893 eV, is taken away. The shares are from VASP's projections on the atoms.

| Spin | Band | Level (eV) | Filling | Atoms spanned | Largest shares |
|---|---|---|---|---|---|
| up | 304 | −0.10 | 1.00 | 2.1 | Ag103 69%, O39 7%, Ag108 5% |
| up | 305 | 0.66 | 0.00 | 4 | Mn101 45%, O92 14%, O51 14% |
| down | 294 | −0.04 | 0.98 | 5.9 | Ag108 32%, Ag103 20%, Ag104 13% |
| down | 295 | 0.02 | 0.02 | 9.1 | Ag105 23%, Ag108 15%, Ag106 13% |

The orbital that holds the hole, or part of it, spans 9.1 atoms and lies near the valence band's edge, so the hole has gone to the band. From this start the defect doesn't localise that carrier, so this isn't counted as a charge state of its own. The carrier is taken as free, which leaves out any weaker binding.

##### Charge 0

VASP printed this energy after each step of the relaxation, in eV, and then these last iterations.

```
   1 F= -.10442652E+04 E0= -.10442652E+04  d E =-.339548E-45  mag=     8.9996
   1 F= -.10443590E+04 E0= -.10443590E+04  d E =-.104436E+04  mag=     8.9994
   2 F= -.10443103E+04 E0= -.10443103E+04  d E =-.104431E+04  mag=     9.0023
   3 F= -.10448718E+04 E0= -.10448718E+04  d E =-.104487E+04  mag=     8.9976
   4 F= -.10452528E+04 E0= -.10452528E+04  d E =-.104525E+04  mag=     8.9964
   5 F= -.10444727E+04 E0= -.10444727E+04  d E =-.104447E+04  mag=     9.0005
   6 F= -.10453519E+04 E0= -.10453519E+04  d E =-.104535E+04  mag=     8.9987
   7 F= -.10452587E+04 E0= -.10452587E+04  d E =-.104526E+04  mag=     8.9994
   8 F= -.10454444E+04 E0= -.10454444E+04  d E =-.104544E+04  mag=     9.0001
   9 F= -.10454211E+04 E0= -.10454211E+04  d E =-.104542E+04  mag=     8.9991
  10 F= -.10454942E+04 E0= -.10454942E+04  d E =-.104549E+04  mag=     9.0000
  11 F= -.10454942E+04 E0= -.10454942E+04  d E =-.104549E+04  mag=     9.0003
  12 F= -.10455103E+04 E0= -.10455103E+04  d E =-.104551E+04  mag=     8.9992
  13 F= -.10454929E+04 E0= -.10454929E+04  d E =-.104549E+04  mag=     9.0001
  14 F= -.10454833E+04 E0= -.10454833E+04  d E =-.104548E+04  mag=     8.9991
  15 F= -.10454828E+04 E0= -.10454828E+04  d E =-.104548E+04  mag=     9.0008
  16 F= -.10454554E+04 E0= -.10454554E+04  d E =-.104546E+04  mag=     9.0004
  17 F= -.10455536E+04 E0= -.10455536E+04  d E =-.104555E+04  mag=     9.0001
  18 F= -.10454609E+04 E0= -.10454609E+04  d E =-.104546E+04  mag=     9.0001
  19 F= -.10455769E+04 E0= -.10455769E+04  d E =-.104558E+04  mag=     9.0001
  20 F= -.10455906E+04 E0= -.10455906E+04  d E =-.104559E+04  mag=     8.9998
  21 F= -.10455747E+04 E0= -.10455747E+04  d E =-.104557E+04  mag=     8.9999
  22 F= -.10455895E+04 E0= -.10455895E+04  d E =-.104559E+04  mag=     9.0003
  23 F= -.10455333E+04 E0= -.10455333E+04  d E =-.104553E+04  mag=     9.0000
  24 F= -.10456011E+04 E0= -.10456011E+04  d E =-.104560E+04  mag=     8.9995
  25 F= -.10455755E+04 E0= -.10455755E+04  d E =-.104558E+04  mag=     8.9998
  26 F= -.10456058E+04 E0= -.10456058E+04  d E =-.104561E+04  mag=     8.9999
  27 F= -.10455903E+04 E0= -.10455903E+04  d E =-.104559E+04  mag=     9.0002
  28 F= -.10456055E+04 E0= -.10456055E+04  d E =-.104561E+04  mag=     9.0000
  29 F= -.10455778E+04 E0= -.10455778E+04  d E =-.104558E+04  mag=     9.0001
  30 F= -.10456032E+04 E0= -.10456032E+04  d E =-.104560E+04  mag=     9.0000
  31 F= -.10455992E+04 E0= -.10455992E+04  d E =-.104560E+04  mag=     9.0000
   1 F= -.10455992E+04 E0= -.10455992E+04  d E =-.629110E-14  mag=     9.0000

       N       E                     dE             d eps       ncg     rms          rms(c)
DAV:   1    -0.104559922828E+04   -0.10456E+04   -0.37886E-04   736   0.869E-02    0.481E-02
DAV:   2    -0.104559923062E+04   -0.23389E-05   -0.20170E-04   664   0.460E-02    0.337E-02
DAV:   3    -0.104559921971E+04    0.10904E-04   -0.23537E-05   656   0.156E-02    0.230E-02
DAV:   4    -0.104559920735E+04    0.12361E-04   -0.29106E-05   656   0.215E-02
   1 F= -.10455992E+04 E0= -.10455992E+04  d E =-.629110E-14  mag=     9.0000

  free  energy   TOTEN  =     -1045.59920735 eV
  energy  without entropy=    -1045.59920735  energy(sigma->0) =    -1045.59920735
```

It has 1 hole more than the nominal charges would give. It started from PET-MAD's structure, with the bonds round one or two ions bent to hold the extra charge, slightly shaken. In 33 steps F fell by 1.33 eV, E0 ended at −1045.5992 eV, and the largest force ended at 0.255 eV/Å. The cell's moment is 9.00 μB, against 9.00 without the defect. The relaxation and the second sampling of k took 50 min of wall time on 16 CPU cores.

Its atoms are B 1 to 35, O 36 to 98, Mn 99 to 101 and Ag 102 to 108. These are the relaxed atoms nearest to the defect, and any others that moved far, with the moments that VASP found in their spheres.

| Atom | From the defect (Å) | Offset x, y, z (Å) | Moved (Å) | Moment (μB) |
|---|---|---|---|---|
| Ag102 (the defect's) | 0.00 | 0.00 0.00 0.00 | 0.76 | −0.02 |
| O43 | 1.99 | 0.33 −1.64 −1.08 | 0.72 | −0.01 |
| O90 | 2.01 | −1.65 0.71 −0.90 | 1.31 | −0.02 |
| O57 | 2.06 | 1.46 −0.48 1.37 | 0.57 | 0.03 |
| O42 | 2.28 | 0.23 1.50 1.70 | 0.52 | 0.00 |
| O72 | 2.51 | −1.92 −0.60 1.51 | 0.49 | 0.00 |
| B9 | 2.53 | 1.19 0.58 2.15 | 0.18 | 0.00 |
| B4 | 2.72 | −0.62 2.40 1.13 | 0.36 | 0.00 |
| B10 | 2.77 | −0.55 −2.61 −0.74 | 0.16 | 0.00 |
| Mn99 | 2.88 | −2.79 0.55 0.44 | 0.36 | 2.93 |
| O96 | 2.95 | 2.25 0.54 −1.83 | 0.28 | 0.00 |
| O58 | 3.04 | −1.55 −2.61 0.18 | 0.34 | 0.01 |
| B33 | 3.11 | 1.26 0.73 −2.75 | 0.22 | 0.00 |
| B29 | 3.20 | −2.47 −1.81 0.92 | 0.14 | 0.01 |
| Ag104 | 3.78 | 2.09 −2.12 −2.33 | 0.31 | 0.01 |
| O54 | 3.86 | 1.77 0.87 3.32 | 0.42 | 0.00 |
| O55 | 4.07 | −0.41 −3.81 −1.37 | 0.51 | 0.00 |

These pairs are much closer than any of their kind in the perfect crystal: Ag–B at 2.53 Å and Ag–Mn at 2.88 Å.

VASP's levels round the last filled one were these, in eV.

```
 spin component 1
 k-point     1 :       0.2300   -0.2300   -0.2500
  band No.  band energies     occupation
    299       1.8586      1.00000
    300       1.9031      1.00000
    301       1.9444      1.00000
    302       2.0357      1.00000
    303       2.0679      1.00000
    304       2.1357      1.00000
    305       2.6291      0.00000
    306       2.6324      0.00000
    307       2.6756      0.00000
    308       2.7069      0.00000
    309       2.8997      0.00000
    310       3.7067      0.00000
 spin component 2
 k-point     1 :       0.2300   -0.2300   -0.2500
  band No.  band energies     occupation
    290       1.8402      1.00000
    291       1.8868      1.00000
    292       1.9260      1.00000
    293       2.0446      1.00000
    294       2.0650      1.00000
    295       2.1304      1.00000
    296       2.7659      0.00000
    297       3.9864      0.00000
    298       4.1026      0.00000
    299       4.1089      0.00000
    300       4.1318      0.00000
    301       4.1948      0.00000
```

The mean potential at the atoms differs from the perfect cell's so that −0.121 eV is added to each, and the perfect cell's highest filled level, 1.893 eV, is taken away. The shares are from VASP's projections on the atoms.

| Spin | Band | Level (eV) | Filling | Atoms spanned | Largest shares |
|---|---|---|---|---|---|
| up | 304 | 0.12 | 1.00 | 3.3 | Ag105 52%, Ag108 16%, O61 4% |
| up | 305 | 0.62 | 0.00 | 6.1 | Mn100 34%, Mn101 14%, O73 11% |
| down | 295 | 0.12 | 1.00 | 5.4 | Ag105 37%, Ag106 15%, Ag108 13% |
| down | 296 | 0.75 | 0.00 | 6.8 | Ag102 30%, O43 13%, O57 11% |

E_defect − E_perfect = −1045.5992 − (−1039.6999) = −5.899 eV.

With the second sampling of k the same atoms gave this.

```
   1 F= -.10455717E+04 E0= -.10455717E+04  d E =-.117457E-13  mag=     9.0001
```

There the difference is −1045.5717 − (−1039.6811) = −5.891 eV. The error bar is √(0.009² + 0.013²), which is rounded to 0.02 eV.

Against the pure elements, with E_F = 0, E_f = −5.899 − (−21.035) + (−7.321) = 7.82 ± 0.02 eV. It becomes 7.82 − (−0.59) + (−6.49) = 1.92 eV when O-rich and 7.82 − (−0.21) + (−5.34) = 2.68 eV when O-poor.

##### Charge −1

VASP printed this energy after each step of the relaxation, in eV, and then these last iterations.

```
   1 F= -.10149425E+04 E0= -.10149352E+04  d E =-.146089E-01  mag=     8.4604
   1 F= -.10336694E+04 E0= -.10336641E+04  d E =-.103367E+04  mag=     8.0000
   2 F= -.10361625E+04 E0= -.10361575E+04  d E =-.103616E+04  mag=     8.0000
   3 F= -.10385809E+04 E0= -.10385763E+04  d E =-.103858E+04  mag=     8.0000
   4 F= -.10403258E+04 E0= -.10403205E+04  d E =-.104033E+04  mag=     8.0118
   5 F= -.10412322E+04 E0= -.10412269E+04  d E =-.104123E+04  mag=     8.0000
   6 F= -.10406803E+04 E0= -.10406749E+04  d E =-.104068E+04  mag=     8.0000
   7 F= -.10417470E+04 E0= -.10417418E+04  d E =-.104175E+04  mag=     8.0000
   8 F= -.10421399E+04 E0= -.10421348E+04  d E =-.104214E+04  mag=     8.0000
   9 F= -.10415524E+04 E0= -.10415476E+04  d E =-.104155E+04  mag=     8.0000
  10 F= -.10423682E+04 E0= -.10423629E+04  d E =-.104237E+04  mag=     8.0000
  11 F= -.10424025E+04 E0= -.10423970E+04  d E =-.104240E+04  mag=     8.0000
  12 F= -.10419804E+04 E0= -.10419750E+04  d E =-.104198E+04  mag=     8.0000
  13 F= -.10425333E+04 E0= -.10425278E+04  d E =-.104253E+04  mag=     8.0000
  14 F= -.10419708E+04 E0= -.10419660E+04  d E =-.104197E+04  mag=     8.0000
  15 F= -.10425710E+04 E0= -.10425657E+04  d E =-.104257E+04  mag=     8.0000
  16 F= -.10421597E+04 E0= -.10421547E+04  d E =-.104216E+04  mag=     8.0000
  17 F= -.10425956E+04 E0= -.10425903E+04  d E =-.104260E+04  mag=     8.0000
  18 F= -.10425474E+04 E0= -.10425424E+04  d E =-.104255E+04  mag=     8.0000
  19 F= -.10426621E+04 E0= -.10426570E+04  d E =-.104266E+04  mag=     8.0000
  20 F= -.10425940E+04 E0= -.10425892E+04  d E =-.104259E+04  mag=     8.0000
  21 F= -.10426808E+04 E0= -.10426758E+04  d E =-.104268E+04  mag=     8.0000
  22 F= -.10424908E+04 E0= -.10424860E+04  d E =-.104249E+04  mag=     8.0000
  23 F= -.10427068E+04 E0= -.10427022E+04  d E =-.104271E+04  mag=     8.0000
  24 F= -.10426406E+04 E0= -.10426360E+04  d E =-.104264E+04  mag=     8.0000
  25 F= -.10427474E+04 E0= -.10427427E+04  d E =-.104275E+04  mag=     8.0000
  26 F= -.10427515E+04 E0= -.10427476E+04  d E =-.104275E+04  mag=     8.0000
  27 F= -.10426252E+04 E0= -.10426221E+04  d E =-.104263E+04  mag=     8.0000
  28 F= -.10427824E+04 E0= -.10427793E+04  d E =-.104278E+04  mag=     8.0000
  29 F= -.10422387E+04 E0= -.10422367E+04  d E =-.104224E+04  mag=     8.0000
  30 F= -.10428178E+04 E0= -.10428152E+04  d E =-.104282E+04  mag=     8.0000
  31 F= -.10426358E+04 E0= -.10426344E+04  d E =-.104264E+04  mag=     8.0000
  32 F= -.10428592E+04 E0= -.10428574E+04  d E =-.104286E+04  mag=     8.0000
  33 F= -.10427638E+04 E0= -.10427619E+04  d E =-.104276E+04  mag=     8.0000
  34 F= -.10429076E+04 E0= -.10429058E+04  d E =-.104291E+04  mag=     8.0000
  35 F= -.10428951E+04 E0= -.10428933E+04  d E =-.104290E+04  mag=     8.0000
  36 F= -.10428905E+04 E0= -.10428882E+04  d E =-.104289E+04  mag=     8.0000
  37 F= -.10428259E+04 E0= -.10428235E+04  d E =-.104283E+04  mag=     8.0000
  38 F= -.10429570E+04 E0= -.10429544E+04  d E =-.104296E+04  mag=     8.0000
  39 F= -.10428999E+04 E0= -.10428971E+04  d E =-.104290E+04  mag=     8.0000
  40 F= -.10429864E+04 E0= -.10429837E+04  d E =-.104299E+04  mag=     8.0000
  41 F= -.10429313E+04 E0= -.10429287E+04  d E =-.104293E+04  mag=     8.0000
  42 F= -.10430024E+04 E0= -.10429995E+04  d E =-.104300E+04  mag=     8.0000
  43 F= -.10429394E+04 E0= -.10429357E+04  d E =-.104294E+04  mag=     8.0000
  44 F= -.10430125E+04 E0= -.10430093E+04  d E =-.104301E+04  mag=     8.0000
  45 F= -.10429196E+04 E0= -.10429165E+04  d E =-.104292E+04  mag=     8.0000
  46 F= -.10430151E+04 E0= -.10430116E+04  d E =-.104302E+04  mag=     8.0000
  47 F= -.10429815E+04 E0= -.10429779E+04  d E =-.104298E+04  mag=     8.0000
  48 F= -.10430174E+04 E0= -.10430142E+04  d E =-.104302E+04  mag=     8.0000
  49 F= -.10429089E+04 E0= -.10429061E+04  d E =-.104291E+04  mag=     8.0000
  50 F= -.10430192E+04 E0= -.10430160E+04  d E =-.104302E+04  mag=     8.0000
  51 F= -.10429836E+04 E0= -.10429807E+04  d E =-.104298E+04  mag=     8.0000
  52 F= -.10430201E+04 E0= -.10430168E+04  d E =-.104302E+04  mag=     8.0000
  53 F= -.10429853E+04 E0= -.10429822E+04  d E =-.104299E+04  mag=     8.0000
   1 F= -.10430226E+04 E0= -.10430197E+04  d E =-.568689E-02  mag=     8.0000
   1 F= -.10429279E+04 E0= -.10429245E+04  d E =-.679286E-02  mag=     8.0000
   1 F= -.10430286E+04 E0= -.10430267E+04  d E =-.388593E-02  mag=     8.0000

       N       E                     dE             d eps       ncg     rms          rms(c)
DAV:   1    -0.104302996159E+04   -0.10430E+04   -0.55193E-03   832   0.168E-01    0.142E+00
DAV:   2    -0.104302923266E+04    0.72893E-03   -0.82394E-04   672   0.831E-02    0.129E+00
DAV:   3    -0.104302860274E+04    0.62992E-03   -0.15694E-04   656   0.402E-02
   1 F= -.10430286E+04 E0= -.10430267E+04  d E =-.388593E-02  mag=     8.0000

  free  energy   TOTEN  =     -1043.02860274 eV
  energy  without entropy=    -1043.02471681  energy(sigma->0) =    -1043.02665977
```

It started from the perfect crystal's positions, slightly shaken. In 57 steps F fell by 28.09 eV, E0 ended at −1043.0267 eV, and the largest force ended at 0.136 eV/Å. The cell's moment is 8.00 μB, against 9.00 without the defect. The relaxation and the second sampling of k took 285 min of wall time on 16 CPU cores.

Its atoms are B 1 to 35, O 36 to 98, Mn 99 to 101 and Ag 102 to 108. These are the relaxed atoms nearest to the defect, and any others that moved far, with the moments that VASP found in their spheres.

| Atom | From the defect (Å) | Offset x, y, z (Å) | Moved (Å) | Moment (μB) |
|---|---|---|---|---|
| Ag102 (the defect's) | 0.00 | 0.00 0.00 0.00 | 1.11 | −0.38 |
| O57 | 1.97 | 0.99 0.59 1.60 | 0.97 | −0.17 |
| O43 | 1.99 | −0.55 −0.89 −1.69 | 0.98 | −0.17 |
| O90 | 2.30 | −1.44 1.76 −0.37 | 0.14 | −0.15 |
| O72 | 2.65 | −2.33 −0.03 1.28 | 0.29 | −0.04 |
| B10 | 2.69 | −1.41 −1.85 −1.35 | 0.44 | 0.01 |
| B9 | 2.85 | 0.69 1.81 2.08 | 0.39 | 0.01 |
| O58 | 2.95 | −2.21 −1.95 −0.24 | 0.20 | −0.03 |
| O96 | 2.96 | 1.35 1.58 −2.11 | 0.14 | 0.00 |
| B6 | 3.03 | 2.34 1.54 −1.16 | 0.15 | 0.00 |
| O59 | 3.11 | 0.50 −2.88 1.07 | 0.10 | −0.01 |
| O42 | 3.14 | −0.11 2.74 1.53 | 0.27 | −0.01 |
| B4 | 3.15 | −1.07 2.93 0.48 | 0.23 | 0.01 |
| O45 | 3.22 | 3.04 0.40 −0.98 | 0.11 | −0.01 |
| Ag106 | 3.38 | 1.43 −1.06 2.88 | 0.48 | −0.27 |
| Ag104 | 3.40 | 1.29 −1.16 −2.93 | 0.59 | −0.19 |
| Mn99 | 3.40 | −3.09 1.37 0.41 | 0.32 | 3.18 |
| O55 | 3.95 | −1.44 −2.99 −2.13 | 0.74 | −0.04 |
| O54 | 4.13 | 1.33 2.14 3.27 | 0.72 | −0.03 |
| O89 | 4.52 | −3.80 −1.93 1.50 | 0.38 | 0.00 |
| B23 | 4.68 | −0.50 −3.72 −2.80 | 0.43 | 0.00 |
| B18 | 4.97 | 2.40 1.67 4.02 | 0.32 | 0.00 |
| O95 | 5.19 | −4.96 1.01 1.12 | 0.40 | −0.04 |
| B32 | 5.72 | −5.15 −1.88 1.63 | 0.31 | 0.00 |

These pairs are much closer than any of their kind in the perfect crystal: Ag–Ag at 3.38 Å, Ag–Ag at 3.40 Å and Ag–Mn at 3.40 Å.

VASP's levels round the last filled one were these, in eV.

```
 spin component 1
 k-point     1 :       0.2300   -0.2300   -0.2500
  band No.  band energies     occupation
    299       1.8051      1.00000
    300       1.9308      1.00000
    301       1.9916      1.00000
    302       2.0345      1.00000
    303       2.1053      1.00000
    304       2.1974      0.92787
    305       2.2387      0.07213
    306       2.3227      0.00000
    307       2.6209      0.00000
    308       2.9023      0.00000
    309       3.2512      0.00000
    310       3.5192      0.00000
 spin component 2
 k-point     1 :       0.2300   -0.2300   -0.2500
  band No.  band energies     occupation
    291       1.7294      1.00000
    292       1.7571      1.00000
    293       1.8213      1.00000
    294       1.8533      1.00000
    295       1.9756      1.00000
    296       2.1107      1.00000
    297       4.0182      0.00000
    298       4.1402      0.00000
    299       4.1813      0.00000
    300       4.7057      0.00000
    301       4.8198      0.00000
    302       4.9935      0.00000
```

The mean potential at the atoms differs from the perfect cell's so that −0.191 eV is added to each, and the perfect cell's highest filled level, 1.893 eV, is taken away. The shares are from VASP's projections on the atoms.

| Spin | Band | Level (eV) | Filling | Atoms spanned | Largest shares |
|---|---|---|---|---|---|
| up | 304 | 0.11 | 0.93 | 11.1 | Mn101 21%, Ag103 12%, O51 12% |
| up | 305 | 0.16 | 0.07 | 9.2 | Ag106 23%, Ag105 18%, Ag104 11% |
| up | 306 | 0.24 | 0.00 | 5.4 | Mn100 38%, O73 13%, O91 13% |
| down | 296 | 0.03 | 1.00 | 8.2 | Ag102 27%, Ag104 12%, O43 11% |
| down | 297 | 1.93 | 0.00 | 1.1 | Mn100 94% |

The defect, or an ion beside it, has taken one or more electrons from the host, each of which leaves a hole. The orbital that holds the hole, or part of it, spans 9.2 atoms and lies near the valence band's edge, so the hole has gone to the band. From this start the defect doesn't localise that carrier, so this isn't counted as a charge state of its own. The carrier is taken as free, which leaves out any weaker binding.

##### Charge −2

VASP printed this energy after each step of the relaxation, in eV, and then these last iterations.

```
   1 F= -.10235727E+04 E0= -.10235668E+04  d E =-.117143E-01  mag=    12.2830
   1 F= -.10345831E+04 E0= -.10345761E+04  d E =-.103458E+04  mag=    11.8877
   2 F= -.10372085E+04 E0= -.10372026E+04  d E =-.103721E+04  mag=    11.0000
   3 F= -.10373665E+04 E0= -.10373651E+04  d E =-.103737E+04  mag=    11.0000
   4 F= -.10382577E+04 E0= -.10382573E+04  d E =-.103826E+04  mag=    11.0000
   5 F= -.10388530E+04 E0= -.10388530E+04  d E =-.103885E+04  mag=    11.0000
   6 F= -.10392059E+04 E0= -.10392059E+04  d E =-.103921E+04  mag=    11.0000
   7 F= -.10383023E+04 E0= -.10383015E+04  d E =-.103830E+04  mag=    11.0000
   8 F= -.10398519E+04 E0= -.10398519E+04  d E =-.103985E+04  mag=    11.0000
   9 F= -.10396631E+04 E0= -.10396629E+04  d E =-.103966E+04  mag=    10.9995
  10 F= -.10401888E+04 E0= -.10401888E+04  d E =-.104019E+04  mag=    11.0000
  11 F= -.10404362E+04 E0= -.10404362E+04  d E =-.104044E+04  mag=    10.9999
  12 F= -.10401724E+04 E0= -.10401724E+04  d E =-.104017E+04  mag=    11.0000
  13 F= -.10405414E+04 E0= -.10405414E+04  d E =-.104054E+04  mag=    11.0000
  14 F= -.10406248E+04 E0= -.10406248E+04  d E =-.104062E+04  mag=    11.0000
  15 F= -.10405385E+04 E0= -.10405385E+04  d E =-.104054E+04  mag=    11.0000
  16 F= -.10407111E+04 E0= -.10407111E+04  d E =-.104071E+04  mag=    11.0000
  17 F= -.10406851E+04 E0= -.10406851E+04  d E =-.104069E+04  mag=    11.0000
  18 F= -.10407556E+04 E0= -.10407556E+04  d E =-.104076E+04  mag=    11.0000
  19 F= -.10407840E+04 E0= -.10407840E+04  d E =-.104078E+04  mag=    11.0000
  20 F= -.10407164E+04 E0= -.10407164E+04  d E =-.104072E+04  mag=    11.0000
  21 F= -.10408133E+04 E0= -.10408133E+04  d E =-.104081E+04  mag=    11.0000
  22 F= -.10407469E+04 E0= -.10407469E+04  d E =-.104075E+04  mag=    11.0000
  23 F= -.10408212E+04 E0= -.10408212E+04  d E =-.104082E+04  mag=    11.0000
  24 F= -.10407814E+04 E0= -.10407814E+04  d E =-.104078E+04  mag=    11.0000
  25 F= -.10408458E+04 E0= -.10408458E+04  d E =-.104085E+04  mag=    11.0000
  26 F= -.10407581E+04 E0= -.10407581E+04  d E =-.104076E+04  mag=    11.0000
  27 F= -.10408554E+04 E0= -.10408554E+04  d E =-.104086E+04  mag=    11.0000
  28 F= -.10408045E+04 E0= -.10408045E+04  d E =-.104080E+04  mag=    11.0000
  29 F= -.10408615E+04 E0= -.10408615E+04  d E =-.104086E+04  mag=    11.0000
  30 F= -.10408248E+04 E0= -.10408248E+04  d E =-.104082E+04  mag=    11.0000
  31 F= -.10408655E+04 E0= -.10408655E+04  d E =-.104087E+04  mag=    11.0000
  32 F= -.10408007E+04 E0= -.10408007E+04  d E =-.104080E+04  mag=    11.0000
  33 F= -.10408704E+04 E0= -.10408704E+04  d E =-.104087E+04  mag=    11.0000
  34 F= -.10408547E+04 E0= -.10408547E+04  d E =-.104085E+04  mag=    11.0000
  35 F= -.10408483E+04 E0= -.10408483E+04  d E =-.104085E+04  mag=    11.0000
  36 F= -.10408439E+04 E0= -.10408439E+04  d E =-.104084E+04  mag=    11.0000
  37 F= -.10408428E+04 E0= -.10408428E+04  d E =-.104084E+04  mag=    11.0000
  38 F= -.10408322E+04 E0= -.10408322E+04  d E =-.104083E+04  mag=    11.0000
   1 F= -.10408327E+04 E0= -.10408327E+04  d E =-.248859E-25  mag=    11.0000
   1 F= -.10408717E+04 E0= -.10408717E+04  d E =-.875435E-24  mag=    11.0000

       N       E                     dE             d eps       ncg     rms          rms(c)
DAV:   1    -0.104087172727E+04   -0.10409E+04   -0.45999E-04   720   0.477E-02    0.849E-02
DAV:   2    -0.104087173242E+04   -0.51518E-05   -0.81928E-05   688   0.194E-02    0.733E-02
DAV:   3    -0.104087173142E+04    0.10044E-05   -0.21148E-05   688   0.812E-03
   1 F= -.10408717E+04 E0= -.10408717E+04  d E =-.875435E-24  mag=    11.0000

  free  energy   TOTEN  =     -1040.87173142 eV
  energy  without entropy=    -1040.87173142  energy(sigma->0) =    -1040.87173142
```

It started from the perfect crystal's positions, with the bonds round one or two ions bent to hold the extra charge, slightly shaken. In 41 steps F fell by 17.30 eV, E0 ended at −1040.8717 eV, and the largest force ended at 0.108 eV/Å. The cell's moment is 11.00 μB, against 9.00 without the defect. The relaxation and the second sampling of k took 112 min of wall time on 16 CPU cores.

Its atoms are B 1 to 35, O 36 to 98, Mn 99 to 101 and Ag 102 to 108. These are the relaxed atoms nearest to the defect, and any others that moved far, with the moments that VASP found in their spheres.

| Atom | From the defect (Å) | Offset x, y, z (Å) | Moved (Å) | Moment (μB) |
|---|---|---|---|---|
| Ag102 (the defect's) | 0.00 | 0.00 0.00 0.00 | 1.11 | 0.11 |
| O57 | 1.98 | 1.65 0.94 0.55 | 0.97 | 0.11 |
| O43 | 2.11 | 0.48 −0.56 −1.98 | 0.92 | −0.07 |
| O58 | 2.17 | −1.52 −1.25 −0.91 | 0.50 | 0.01 |
| O72 | 2.27 | −2.11 0.47 0.71 | 0.61 | −0.02 |
| B10 | 2.46 | −0.63 −1.32 −1.98 | 0.29 | 0.00 |
| O90 | 2.66 | −1.14 2.09 −1.18 | 0.25 | −0.03 |
| B9 | 2.71 | 1.27 2.14 1.07 | 0.35 | −0.01 |
| B29 | 2.72 | −2.65 −0.59 −0.16 | 0.10 | 0.01 |
| O59 | 2.89 | 1.04 −2.67 0.38 | 0.16 | 0.00 |
| O76 | 2.90 | −0.51 −2.05 1.99 | 0.09 | 0.00 |
| Ag106 | 2.97 | 2.04 −0.75 2.02 | 0.43 | 0.07 |
| O42 | 3.06 | 0.32 2.97 0.62 | 0.35 | 0.01 |
| O64 | 3.17 | −0.16 −0.07 3.16 | 0.09 | 0.00 |
| O89 | 3.75 | −3.34 −1.60 0.60 | 0.46 | 0.00 |
| O55 | 3.78 | −0.81 −2.33 −2.86 | 0.44 | 0.00 |
| O54 | 3.87 | 1.94 2.52 2.21 | 0.61 | 0.02 |
| Ag104 | 4.05 | 1.96 −0.73 −3.46 | 0.33 | −0.21 |
| O51 | 4.62 | −1.45 0.27 −4.38 | 0.30 | 0.05 |
| B32 | 4.99 | −4.68 −1.51 0.83 | 0.31 | 0.00 |
| O65 | 5.71 | −0.39 −4.44 −3.57 | 0.49 | 0.00 |
| O39 | 5.93 | 3.10 2.98 4.08 | 0.32 | 0.00 |

These pairs are much closer than any of their kind in the perfect crystal: Ag–B at 2.46 Å, Ag–Ag at 2.97 Å and Ag–Mn at 3.32 Å.

VASP's levels round the last filled one were these, in eV.

```
 spin component 1
 k-point     1 :       0.2300   -0.2300   -0.2500
  band No.  band energies     occupation
    301       1.8953      1.00000
    302       1.9206      1.00000
    303       1.9731      1.00000
    304       2.0600      1.00000
    305       2.0640      1.00000
    306       2.1025      1.00000
    307       2.3994      0.00000
    308       3.2528      0.00000
    309       3.5528      0.00000
    310       3.6543      0.00000
    311       3.9324      0.00000
    312       6.6522      0.00000
 spin component 2
 k-point     1 :       0.2300   -0.2300   -0.2500
  band No.  band energies     occupation
    290       1.8695      1.00000
    291       1.9222      1.00000
    292       1.9750      1.00000
    293       2.0158      1.00000
    294       2.0557      1.00000
    295       2.0894      1.00000
    296       2.4075      0.00000
    297       4.5534      0.00000
    298       4.5739      0.00000
    299       4.9491      0.00000
    300       5.1702      0.00000
    301       5.2710      0.00000
```

The mean potential at the atoms differs from the perfect cell's so that −0.233 eV is added to each, and the perfect cell's highest filled level, 1.893 eV, is taken away. The shares are from VASP's projections on the atoms.

| Spin | Band | Level (eV) | Filling | Atoms spanned | Largest shares |
|---|---|---|---|---|---|
| up | 306 | −0.02 | 1.00 | 6.6 | Ag107 30%, Ag108 17%, Ag103 16% |
| up | 307 | 0.27 | 0.00 | 6.3 | Ag104 30%, Ag102 19%, O43 16% |
| down | 295 | −0.04 | 1.00 | 5.8 | Ag103 34%, Ag107 16%, Ag108 15% |
| down | 296 | 0.28 | 0.00 | 6.7 | Ag102 31%, O57 15%, O43 10% |

The defect, or an ion beside it, has taken one or more electrons from the host, each of which leaves a hole. The orbital that holds the hole, or part of it, spans 6.3 atoms and lies near the valence band's edge, so the hole has gone to the band. From this start the defect doesn't localise that carrier, so this isn't counted as a charge state of its own. The carrier is taken as free, which leaves out any weaker binding.

##### Charge −3

VASP printed this energy after each step of the relaxation, in eV, and then these last iterations.

```
   1 F= -.10209092E+04 E0= -.10209092E+04  d E =-.718354E-04  mag=    11.9998
   1 F= -.10322152E+04 E0= -.10322146E+04  d E =-.103222E+04  mag=    11.9682
   2 F= -.10348814E+04 E0= -.10348814E+04  d E =-.103488E+04  mag=    12.0000
   3 F= -.10363488E+04 E0= -.10363488E+04  d E =-.103635E+04  mag=    12.0000
   4 F= -.10367792E+04 E0= -.10367792E+04  d E =-.103678E+04  mag=    12.0000
   5 F= -.10367801E+04 E0= -.10367801E+04  d E =-.103678E+04  mag=    12.0000
   6 F= -.10368654E+04 E0= -.10368654E+04  d E =-.103687E+04  mag=    11.9999
   7 F= -.10365280E+04 E0= -.10365279E+04  d E =-.103653E+04  mag=    11.9927
   8 F= -.10375826E+04 E0= -.10375826E+04  d E =-.103758E+04  mag=    12.0000
   9 F= -.10377748E+04 E0= -.10377748E+04  d E =-.103777E+04  mag=    12.0000
  10 F= -.10370278E+04 E0= -.10370278E+04  d E =-.103703E+04  mag=    12.0000
  11 F= -.10381178E+04 E0= -.10381178E+04  d E =-.103812E+04  mag=    12.0000
  12 F= -.10379704E+04 E0= -.10379704E+04  d E =-.103797E+04  mag=    12.0000
  13 F= -.10382650E+04 E0= -.10382650E+04  d E =-.103827E+04  mag=    12.0000
  14 F= -.10382408E+04 E0= -.10382408E+04  d E =-.103824E+04  mag=    12.0000
  15 F= -.10383445E+04 E0= -.10383445E+04  d E =-.103834E+04  mag=    12.0000
  16 F= -.10383365E+04 E0= -.10383365E+04  d E =-.103834E+04  mag=    12.0000
  17 F= -.10382738E+04 E0= -.10382738E+04  d E =-.103827E+04  mag=    12.0000
  18 F= -.10384053E+04 E0= -.10384053E+04  d E =-.103841E+04  mag=    12.0000
  19 F= -.10384183E+04 E0= -.10384183E+04  d E =-.103842E+04  mag=    12.0000
  20 F= -.10383729E+04 E0= -.10383729E+04  d E =-.103837E+04  mag=    12.0000
  21 F= -.10384471E+04 E0= -.10384471E+04  d E =-.103845E+04  mag=    12.0000
  22 F= -.10384284E+04 E0= -.10384284E+04  d E =-.103843E+04  mag=    12.0000
  23 F= -.10383722E+04 E0= -.10383722E+04  d E =-.103837E+04  mag=    12.0000
  24 F= -.10384600E+04 E0= -.10384600E+04  d E =-.103846E+04  mag=    12.0000
  25 F= -.10384386E+04 E0= -.10384386E+04  d E =-.103844E+04  mag=    12.0000
  26 F= -.10384705E+04 E0= -.10384705E+04  d E =-.103847E+04  mag=    12.0000
  27 F= -.10384200E+04 E0= -.10384200E+04  d E =-.103842E+04  mag=    12.0000
  28 F= -.10384763E+04 E0= -.10384763E+04  d E =-.103848E+04  mag=    12.0000
  29 F= -.10384243E+04 E0= -.10384243E+04  d E =-.103842E+04  mag=    12.0000
  30 F= -.10384812E+04 E0= -.10384812E+04  d E =-.103848E+04  mag=    12.0000
  31 F= -.10384546E+04 E0= -.10384546E+04  d E =-.103845E+04  mag=    12.0000
  32 F= -.10384840E+04 E0= -.10384840E+04  d E =-.103848E+04  mag=    12.0000
  33 F= -.10384687E+04 E0= -.10384687E+04  d E =-.103847E+04  mag=    12.0000
  34 F= -.10384734E+04 E0= -.10384734E+04  d E =-.103847E+04  mag=    12.0000
  35 F= -.10384544E+04 E0= -.10384544E+04  d E =-.103845E+04  mag=    12.0000
  36 F= -.10384642E+04 E0= -.10384642E+04  d E =-.103846E+04  mag=    12.0000
  37 F= -.10384171E+04 E0= -.10384171E+04  d E =-.103842E+04  mag=    12.0000
   1 F= -.10384646E+04 E0= -.10384646E+04  d E =-.123457E-07  mag=    12.0000
   1 F= -.10384847E+04 E0= -.10384847E+04  d E =-.182907E-07  mag=    12.0000

       N       E                     dE             d eps       ncg     rms          rms(c)
DAV:   1    -0.103848465536E+04   -0.10385E+04   -0.51527E-04   688   0.379E-02    0.658E-02
DAV:   2    -0.103848466185E+04   -0.64877E-05   -0.58597E-05   688   0.150E-02    0.613E-02
DAV:   3    -0.103848466031E+04    0.15367E-05   -0.17580E-05   688   0.678E-03
   1 F= -.10384847E+04 E0= -.10384847E+04  d E =-.182907E-07  mag=    12.0000

  free  energy   TOTEN  =     -1038.48466031 eV
  energy  without entropy=    -1038.48466029  energy(sigma->0) =    -1038.48466030
```

It started from the perfect crystal's positions, with the bonds round one or two ions bent to hold the extra charge, slightly shaken. In 40 steps F fell by 17.58 eV, E0 ended at −1038.4847 eV, and the largest force ended at 0.139 eV/Å. The cell's moment is 12.00 μB, against 9.00 without the defect. The relaxation and the second sampling of k took 156 min of wall time on 16 CPU cores.

Its atoms are B 1 to 35, O 36 to 98, Mn 99 to 101 and Ag 102 to 108. These are the relaxed atoms nearest to the defect, and any others that moved far, with the moments that VASP found in their spheres.

| Atom | From the defect (Å) | Offset x, y, z (Å) | Moved (Å) | Moment (μB) |
|---|---|---|---|---|
| Ag102 (the defect's) | 0.00 | 0.00 0.00 0.00 | 0.92 | −0.25 |
| O57 | 2.01 | 1.87 0.73 0.13 | 1.09 | −0.12 |
| O72 | 2.04 | −1.98 −0.25 0.42 | 0.57 | −0.10 |
| O90 | 2.24 | −0.87 1.75 −1.10 | 0.13 | −0.17 |
| O43 | 2.27 | 0.39 −1.05 −1.98 | 0.76 | 0.22 |
| B9 | 2.52 | 1.51 1.84 0.84 | 0.56 | 0.00 |
| Ag106 | 2.83 | 2.05 −1.14 1.57 | 0.18 | −0.06 |
| O58 | 2.84 | −1.62 −2.06 −1.10 | 0.20 | 0.03 |
| B10 | 2.86 | −0.63 −1.92 −2.02 | 0.27 | −0.01 |
| O42 | 2.93 | 0.64 2.82 0.50 | 0.41 | 0.00 |
| Mn99 | 2.93 | −2.58 1.34 −0.43 | 0.24 | 3.81 |
| B29 | 2.95 | −2.62 −1.28 −0.43 | 0.24 | 0.01 |
| O64 | 2.97 | −0.13 −0.50 2.92 | 0.01 | 0.00 |
| B4 | 3.07 | −0.46 3.01 −0.42 | 0.13 | 0.01 |
| O54 | 3.53 | 2.03 1.98 2.10 | 0.57 | −0.01 |
| O70 | 3.79 | −3.47 −0.56 −1.40 | 0.38 | 0.05 |
| O52 | 3.87 | −1.65 3.48 0.29 | 0.48 | 0.03 |
| O89 | 4.03 | −3.37 −2.16 0.47 | 0.55 | −0.01 |
| Ag104 | 4.12 | 1.95 −1.19 −3.43 | 0.10 | 0.31 |
| O55 | 4.22 | −0.71 −2.89 −2.99 | 0.48 | 0.03 |
| O50 | 4.70 | −3.57 2.89 −1.00 | 0.35 | −0.01 |
| B26 | 4.91 | −2.72 4.05 −0.51 | 0.31 | 0.00 |
| B32 | 5.14 | −4.70 −1.97 0.63 | 0.37 | 0.00 |
| B13 | 5.35 | −4.78 2.41 −0.21 | 0.37 | 0.00 |
| O39 | 5.68 | 3.39 2.53 3.79 | 0.34 | 0.00 |

These pairs are much closer than any of their kind in the perfect crystal: Ag–B at 2.52 Å, Ag–Ag at 2.83 Å and Ag–Mn at 2.93 Å.

VASP's levels round the last filled one were these, in eV.

```
 spin component 1
 k-point     1 :       0.2300   -0.2300   -0.2500
  band No.  band energies     occupation
    302       1.9216      1.00000
    303       1.9973      1.00000
    304       2.0292      1.00000
    305       2.0768      1.00000
    306       2.1822      1.00000
    307       2.2275      1.00000
    308       2.5430      0.00000
    309       3.4032      0.00000
    310       3.5236      0.00000
    311       4.3483      0.00000
    312       6.5063      0.00000
    313       7.2149      0.00000
 spin component 2
 k-point     1 :       0.2300   -0.2300   -0.2500
  band No.  band energies     occupation
    290       1.9224      1.00000
    291       1.9690      1.00000
    292       2.0098      1.00000
    293       2.0608      1.00000
    294       2.1699      1.00000
    295       2.1986      1.00000
    296       2.3736      0.00000
    297       4.9593      0.00000
    298       5.1477      0.00000
    299       5.1853      0.00000
    300       5.2508      0.00000
    301       5.3509      0.00000
```

The mean potential at the atoms differs from the perfect cell's so that −0.299 eV is added to each, and the perfect cell's highest filled level, 1.893 eV, is taken away. The shares are from VASP's projections on the atoms.

| Spin | Band | Level (eV) | Filling | Atoms spanned | Largest shares |
|---|---|---|---|---|---|
| up | 307 | 0.04 | 1.00 | 2.9 | Ag107 57%, Ag103 11%, O82 5% |
| up | 308 | 0.35 | 0.00 | 4.6 | Ag102 40%, O90 15%, O57 13% |
| down | 295 | 0.01 | 1.00 | 3 | Ag107 54%, Ag103 16%, O82 5% |
| down | 296 | 0.18 | 0.00 | 5.3 | Ag104 36%, O43 20%, Ag102 10% |

The defect, or an ion beside it, has taken one or more electrons from the host, each of which leaves a hole. The orbital that holds the hole, or part of it, spans 5.3 atoms and lies near the valence band's edge, so the hole has gone to the band. From this start the defect doesn't localise that carrier, so this isn't counted as a charge state of its own. The carrier is taken as free, which leaves out any weaker binding.

##### Charge −4

VASP printed this energy after each step of the relaxation, in eV, and then these last iterations.

```
   1 F= -.10178413E+04 E0= -.10178373E+04  d E =-.811971E-02  mag=    12.3798
   1 F= -.10292990E+04 E0= -.10292935E+04  d E =-.102930E+04  mag=    11.8596
   2 F= -.10315955E+04 E0= -.10315949E+04  d E =-.103160E+04  mag=    11.0000
   3 F= -.10330245E+04 E0= -.10330245E+04  d E =-.103302E+04  mag=    11.0000
   4 F= -.10337598E+04 E0= -.10337598E+04  d E =-.103376E+04  mag=    11.0000
   5 F= -.10343087E+04 E0= -.10343087E+04  d E =-.103431E+04  mag=    11.0000
   6 F= -.10339603E+04 E0= -.10339603E+04  d E =-.103396E+04  mag=    11.0000
   7 F= -.10349924E+04 E0= -.10349924E+04  d E =-.103499E+04  mag=    11.0000
   8 F= -.10351535E+04 E0= -.10351535E+04  d E =-.103515E+04  mag=    11.0000
   9 F= -.10342364E+04 E0= -.10342364E+04  d E =-.103424E+04  mag=    11.0000
  10 F= -.10354980E+04 E0= -.10354980E+04  d E =-.103550E+04  mag=    11.0000
  11 F= -.10349795E+04 E0= -.10349795E+04  d E =-.103498E+04  mag=    11.0000
  12 F= -.10357291E+04 E0= -.10357291E+04  d E =-.103573E+04  mag=    11.0000
  13 F= -.10357180E+04 E0= -.10357180E+04  d E =-.103572E+04  mag=    11.0000
  14 F= -.10355854E+04 E0= -.10355854E+04  d E =-.103559E+04  mag=    11.0000
  15 F= -.10358995E+04 E0= -.10358995E+04  d E =-.103590E+04  mag=    11.0000
  16 F= -.10358834E+04 E0= -.10358834E+04  d E =-.103588E+04  mag=    11.0000
  17 F= -.10357763E+04 E0= -.10357763E+04  d E =-.103578E+04  mag=    11.0000
  18 F= -.10359954E+04 E0= -.10359954E+04  d E =-.103600E+04  mag=    11.0000
  19 F= -.10359505E+04 E0= -.10359505E+04  d E =-.103595E+04  mag=    11.0000
  20 F= -.10360403E+04 E0= -.10360403E+04  d E =-.103604E+04  mag=    11.0000
  21 F= -.10359838E+04 E0= -.10359838E+04  d E =-.103598E+04  mag=    11.0000
  22 F= -.10360678E+04 E0= -.10360678E+04  d E =-.103607E+04  mag=    11.0000
  23 F= -.10360435E+04 E0= -.10360435E+04  d E =-.103604E+04  mag=    11.0000
  24 F= -.10360878E+04 E0= -.10360878E+04  d E =-.103609E+04  mag=    11.0000
  25 F= -.10360899E+04 E0= -.10360899E+04  d E =-.103609E+04  mag=    11.0000
  26 F= -.10360636E+04 E0= -.10360636E+04  d E =-.103606E+04  mag=    11.0000
  27 F= -.10361067E+04 E0= -.10361067E+04  d E =-.103611E+04  mag=    11.0000
  28 F= -.10360897E+04 E0= -.10360897E+04  d E =-.103609E+04  mag=    11.0000
  29 F= -.10360925E+04 E0= -.10360925E+04  d E =-.103609E+04  mag=    11.0000
  30 F= -.10360826E+04 E0= -.10360826E+04  d E =-.103608E+04  mag=    11.0000
  31 F= -.10360773E+04 E0= -.10360773E+04  d E =-.103608E+04  mag=    11.0000
  32 F= -.10360334E+04 E0= -.10360334E+04  d E =-.103603E+04  mag=    11.0000
  33 F= -.10361030E+04 E0= -.10361030E+04  d E =-.103610E+04  mag=    11.0000
  34 F= -.10361144E+04 E0= -.10361144E+04  d E =-.103611E+04  mag=    11.0000
  35 F= -.10360710E+04 E0= -.10360710E+04  d E =-.103607E+04  mag=    11.0000
  36 F= -.10360995E+04 E0= -.10360995E+04  d E =-.103610E+04  mag=    11.0000
  37 F= -.10360842E+04 E0= -.10360842E+04  d E =-.103608E+04  mag=    11.0000
  38 F= -.10360714E+04 E0= -.10360714E+04  d E =-.103607E+04  mag=    11.0000
  39 F= -.10360250E+04 E0= -.10360250E+04  d E =-.103603E+04  mag=    11.0000
  40 F= -.10360993E+04 E0= -.10360993E+04  d E =-.103610E+04  mag=    11.0000
  41 F= -.10361065E+04 E0= -.10361065E+04  d E =-.103611E+04  mag=    11.0000
   1 F= -.10361073E+04 E0= -.10361073E+04  d E =-.658061E-12  mag=    11.0000

       N       E                     dE             d eps       ncg     rms          rms(c)
DAV:   1    -0.103610733256E+04   -0.10361E+04   -0.92732E-06   688   0.534E-03    0.888E-03
DAV:   2    -0.103610733261E+04   -0.51725E-07   -0.13395E-06   688   0.248E-03    0.789E-03
DAV:   3    -0.103610733252E+04    0.85092E-07   -0.36236E-07   688   0.108E-03
   1 F= -.10361073E+04 E0= -.10361073E+04  d E =-.658061E-12  mag=    11.0000

  free  energy   TOTEN  =     -1036.10733252 eV
  energy  without entropy=    -1036.10733252  energy(sigma->0) =    -1036.10733252
```

It has 3 electrons more than the nominal charges would give. It started from the perfect crystal's positions, with the bonds round one or two ions bent to hold the extra charge, slightly shaken. In 43 steps F fell by 18.27 eV, E0 ended at −1036.1073 eV, and the largest force ended at 0.278 eV/Å. The cell's moment is 11.00 μB, against 9.00 without the defect. The relaxation and the second sampling of k took 88 min of wall time on 16 CPU cores.

Its atoms are B 1 to 35, O 36 to 98, Mn 99 to 101 and Ag 102 to 108. These are the relaxed atoms nearest to the defect, and any others that moved far, with the moments that VASP found in their spheres.

| Atom | From the defect (Å) | Offset x, y, z (Å) | Moved (Å) | Moment (μB) |
|---|---|---|---|---|
| Ag102 (the defect's) | 0.00 | 0.00 0.00 0.00 | 1.01 | −0.30 |
| O72 | 2.06 | −2.02 −0.14 0.36 | 0.54 | −0.09 |
| O57 | 2.06 | 1.87 0.86 0.05 | 1.15 | −0.07 |
| O43 | 2.17 | 0.25 −0.91 −1.95 | 0.67 | −0.20 |
| O90 | 2.48 | −0.97 1.93 −1.21 | 0.14 | 0.00 |
| B9 | 2.52 | 1.44 1.92 0.78 | 0.53 | 0.00 |
| Ag106 | 2.78 | 2.02 −1.03 1.60 | 0.25 | −0.01 |
| B10 | 2.81 | −0.72 −1.82 −2.01 | 0.25 | 0.01 |
| O58 | 2.88 | −1.73 −2.02 −1.12 | 0.17 | 0.00 |
| O64 | 2.90 | −0.20 −0.41 2.87 | 0.01 | −0.01 |
| B29 | 2.97 | −2.69 −1.17 −0.45 | 0.23 | 0.01 |
| O42 | 2.98 | 0.55 2.90 0.46 | 0.37 | −0.01 |
| Mn99 | 3.02 | −2.60 1.44 −0.51 | 0.23 | 3.79 |
| O76 | 3.13 | −0.52 −2.48 1.83 | 0.12 | 0.00 |
| O54 | 3.50 | 1.93 2.05 2.08 | 0.56 | −0.01 |
| O70 | 3.86 | −3.55 −0.47 −1.44 | 0.39 | 0.05 |
| O52 | 4.01 | −1.75 3.60 0.27 | 0.47 | 0.03 |
| O89 | 4.03 | −3.45 −2.03 0.47 | 0.51 | −0.01 |
| O55 | 4.15 | −0.74 −2.79 −2.99 | 0.45 | −0.02 |
| O50 | 4.83 | −3.64 2.99 −1.04 | 0.33 | −0.01 |
| B32 | 5.16 | −4.78 −1.85 0.61 | 0.36 | 0.00 |
| B13 | 5.45 | −4.83 2.51 −0.25 | 0.36 | 0.00 |
| O39 | 5.66 | 3.32 2.63 3.75 | 0.32 | 0.00 |
| O65 | 6.00 | −4.97 3.22 0.97 | 0.58 | 0.00 |

These pairs are much closer than any of their kind in the perfect crystal: Ag–B at 2.52 Å, Ag–Ag at 2.78 Å and Ag–Mn at 3.02 Å.

VASP's levels round the last filled one were these, in eV.

```
 spin component 1
 k-point     1 :       0.2300   -0.2300   -0.2500
  band No.  band energies     occupation
    302       2.0237      1.00000
    303       2.0793      1.00000
    304       2.1028      1.00000
    305       2.1459      1.00000
    306       2.2777      1.00000
    307       2.3883      1.00000
    308       2.9715      0.00000
    309       3.3230      0.00000
    310       3.4482      0.00000
    311       4.6433      0.00000
    312       6.4952      0.00000
    313       7.1781      0.00000
 spin component 2
 k-point     1 :       0.2300   -0.2300   -0.2500
  band No.  band energies     occupation
    291       1.9842      1.00000
    292       2.0225      1.00000
    293       2.0741      1.00000
    294       2.1154      1.00000
    295       2.2805      1.00000
    296       2.3449      1.00000
    297       4.8503      0.00000
    298       5.0366      0.00000
    299       5.0684      0.00000
    300       5.1432      0.00000
    301       5.2344      0.00000
    302       5.3074      0.00000
```

The mean potential at the atoms differs from the perfect cell's so that −0.313 eV is added to each, and the perfect cell's highest filled level, 1.893 eV, is taken away. The shares are from VASP's projections on the atoms.

| Spin | Band | Level (eV) | Filling | Atoms spanned | Largest shares |
|---|---|---|---|---|---|
| up | 307 | 0.18 | 1.00 | 8.2 | Ag107 22%, Ag104 18%, Ag102 14% |
| up | 308 | 0.77 | 0.00 | 5.1 | Ag102 35%, O43 18%, Ag104 17% |
| down | 296 | 0.14 | 1.00 | 8.4 | Ag102 24%, Ag107 16%, Ag104 11% |
| down | 297 | 2.64 | 0.00 | 2.1 | Mn100 62%, Mn101 31% |

VASP's potentials at the atoms were these, in eV.

```
       1 -31.9372       2 -32.3056       3 -32.1461       4 -31.2147       5 -32.3977
       6 -32.0366       7 -32.2582       8 -32.3656       9 -31.5166      10 -31.6058
      11 -32.1703      12 -32.2230      13 -31.6317      14 -32.1066      15 -31.6733
      16 -32.0996      17 -32.0022      18 -31.8529      19 -32.3664      20 -32.1673
      21 -32.2664      22 -32.4211      23 -31.7991      24 -32.0853      25 -32.0467
      26 -31.4646      27 -32.0832      28 -32.3688      29 -31.5213      30 -32.1591
      31 -31.7431      32 -31.8529      33 -32.2144      34 -32.2581      35 -32.2830
      36 -76.6288      37 -76.6585      38 -76.4727      39 -76.2328      40 -76.6445
      41 -76.7618      42 -75.9642      43 -75.8423      44 -76.4959      45 -76.3071
      46 -76.5916      47 -76.7899      48 -76.2582      49 -76.8333      50 -76.2526
      51 -76.0538      52 -75.2597      53 -76.1505      54 -76.7665      55 -76.9379
      56 -77.1887      57 -75.4237      58 -76.1254      59 -76.7213      60 -76.5290
      61 -76.8861      62 -76.5055      63 -76.6820      64 -76.9200      65 -76.1207
      66 -76.4971      67 -76.7580      68 -76.5036      69 -76.9510      70 -75.5618
      71 -76.9080      72 -75.9023      73 -76.9502      74 -76.8049      75 -77.2440
      76 -77.2744      77 -77.1940      78 -76.7223      79 -76.7930      80 -76.6292
      81 -76.3555      82 -76.1938      83 -76.1994      84 -76.6468      85 -76.7383
      86 -76.5921      87 -76.5322      88 -76.0985      89 -76.3201      90 -75.0296
      91 -76.9306      92 -76.2382      93 -76.9798      94 -76.8623      95 -76.3030
      96 -76.9967      97 -77.2539      98 -76.9858      99 -77.5927     100 -78.5134
     101 -78.4451     102 -80.3040     103 -78.4536     104 -79.0451     105 -78.4886
     106 -78.8922     107 -78.3166     108 -78.3940
```

Ag106, 2.8 Å away, lies 2.0 V from the far atoms' median. So the alignment leaves out B19.

The point-charge model gives +5.345 eV for the images. Beyond 5.25 Å the 46 remaining far atoms' potentials differ from the model's by −0.703 V, with a scatter of 0.360 V. So E_corr = 5.345 − (−4)(−0.703) = +2.532 eV.

E_defect − E_perfect = −1036.1073 − (−1039.6999) = 3.593 eV.

With the second sampling of k the same atoms gave this.

```
   1 F= -.10360968E+04 E0= -.10360968E+04  d E =-.201149E-17  mag=    11.0000
```

There the difference is −1036.0968 − (−1039.6811) = 3.584 eV. The error bar is √(0.008² + 1.442² + 0.013²), which is rounded to 1.44 eV.

Against the pure elements, with E_F = 0, E_f = 3.593 + (2.532) − (−21.035) + (−7.321) + (−4)(1.981) = 11.91 ± 1.44 eV. It becomes 11.91 − (−0.59) + (−6.49) = 6.02 eV when O-rich and 11.91 − (−0.21) + (−5.34) = 6.78 eV when O-poor.

##### Its transition levels

Of these states, that at 0 is lowest for every Fermi level in the gap.

#### The B vacancy, on site B1

##### Charge 0

VASP printed this energy after each step of the relaxation, in eV, and then these last iterations.

```
   1 F= -.10207522E+04 E0= -.10207522E+04  d E =-.800310E-18  mag=     7.9964
   1 F= -.10178976E+04 E0= -.10178976E+04  d E =-.101790E+04  mag=     7.9983
   2 F= -.10221429E+04 E0= -.10221429E+04  d E =-.102214E+04  mag=     7.9996
   3 F= -.10209585E+04 E0= -.10209585E+04  d E =-.102096E+04  mag=     8.0014
   4 F= -.10228467E+04 E0= -.10228467E+04  d E =-.102285E+04  mag=     8.0003
   5 F= -.10219045E+04 E0= -.10219045E+04  d E =-.102190E+04  mag=     8.0005
   6 F= -.10231317E+04 E0= -.10231317E+04  d E =-.102313E+04  mag=     8.0010
   7 F= -.10226694E+04 E0= -.10226694E+04  d E =-.102267E+04  mag=     8.0002
   8 F= -.10232229E+04 E0= -.10232229E+04  d E =-.102322E+04  mag=     8.0000
   9 F= -.10231080E+04 E0= -.10231080E+04  d E =-.102311E+04  mag=     7.9997
  10 F= -.10232976E+04 E0= -.10232976E+04  d E =-.102330E+04  mag=     8.0001
  11 F= -.10232889E+04 E0= -.10232889E+04  d E =-.102329E+04  mag=     7.9998
  12 F= -.10232930E+04 E0= -.10232930E+04  d E =-.102329E+04  mag=     7.9999
  13 F= -.10232515E+04 E0= -.10232515E+04  d E =-.102325E+04  mag=     7.9997
  14 F= -.10233275E+04 E0= -.10233275E+04  d E =-.102333E+04  mag=     8.0000
  15 F= -.10232717E+04 E0= -.10232717E+04  d E =-.102327E+04  mag=     7.9996
  16 F= -.10233355E+04 E0= -.10233355E+04  d E =-.102334E+04  mag=     8.0001
  17 F= -.10233116E+04 E0= -.10233116E+04  d E =-.102331E+04  mag=     8.0001
  18 F= -.10233402E+04 E0= -.10233402E+04  d E =-.102334E+04  mag=     7.9996
  19 F= -.10233278E+04 E0= -.10233278E+04  d E =-.102333E+04  mag=     8.0004
  20 F= -.10233330E+04 E0= -.10233330E+04  d E =-.102333E+04  mag=     8.0000
  21 F= -.10233016E+04 E0= -.10233016E+04  d E =-.102330E+04  mag=     7.9999
  22 F= -.10233459E+04 E0= -.10233459E+04  d E =-.102335E+04  mag=     8.0001
  23 F= -.10233167E+04 E0= -.10233167E+04  d E =-.102332E+04  mag=     8.0002
  24 F= -.10233437E+04 E0= -.10233437E+04  d E =-.102334E+04  mag=     8.0002
  25 F= -.10233421E+04 E0= -.10233421E+04  d E =-.102334E+04  mag=     8.0000
   1 F= -.10233421E+04 E0= -.10233421E+04  d E =-.211887E-38  mag=     8.0000

       N       E                     dE             d eps       ncg     rms          rms(c)
DAV:   1    -0.102334209485E+04   -0.10233E+04   -0.24300E-04   680   0.898E-02    0.386E-02
DAV:   2    -0.102334209985E+04   -0.50032E-05   -0.20363E-04   672   0.433E-02    0.287E-02
DAV:   3    -0.102334209122E+04    0.86312E-05   -0.26328E-05   672   0.149E-02    0.206E-02
DAV:   4    -0.102334208305E+04    0.81698E-05   -0.98181E-06   672   0.150E-02
   1 F= -.10233421E+04 E0= -.10233421E+04  d E =-.211887E-38  mag=     8.0000

  free  energy   TOTEN  =     -1023.34208305 eV
  energy  without entropy=    -1023.34208305  energy(sigma->0) =    -1023.34208305
```

It has 3 holes more than the nominal charges would give. It started from PET-MAD's structure, with the bonds round one or two ions bent to hold the extra charge, slightly shaken. In 27 steps F fell by 2.59 eV, E0 ended at −1023.3421 eV, and the largest force ended at 0.300 eV/Å. The cell's moment is 8.00 μB, against 9.00 without the defect. The relaxation and the second sampling of k took 46 min of wall time on 16 CPU cores.

Its atoms are B 1 to 35, O 36 to 98, Mn 99 to 101 and Ag 102 to 107. These are the relaxed atoms nearest to the defect, and any others that moved far, with the moments that VASP found in their spheres.

| Atom | From the defect (Å) | Offset x, y, z (Å) | Moved (Å) | Moment (μB) |
|---|---|---|---|---|
| O72 | 1.82 | −1.59 −0.08 0.89 | 0.46 | −0.07 |
| O43 | 1.92 | 0.75 −1.09 −1.39 | 0.65 | 0.33 |
| O57 | 1.93 | 1.58 −0.33 1.07 | 0.66 | −0.37 |
| O42 | 2.19 | 0.64 1.85 0.98 | 0.70 | −0.02 |
| B9 | 2.30 | 1.42 0.90 1.57 | 0.31 | 0.01 |
| B10 | 2.40 | −0.16 −2.05 −1.25 | 0.24 | −0.02 |
| O58 | 2.46 | −1.22 −2.11 −0.37 | 0.39 | 0.04 |
| O90 | 2.52 | −1.56 1.23 −1.55 | 1.52 | −0.16 |
| B29 | 2.56 | −2.16 −1.32 0.34 | 0.16 | 0.01 |
| Mn99 | 2.62 | −2.41 1.02 −0.17 | 0.40 | 2.29 |
| B4 | 2.75 | −0.21 2.71 0.43 | 0.12 | 0.00 |
| O52 | 3.18 | −1.58 2.67 0.68 | 0.25 | −0.01 |
| O70 | 3.35 | −3.22 −0.70 −0.65 | 0.26 | −0.05 |
| O96 | 3.57 | 2.50 1.05 −2.31 | 0.22 | 0.01 |
| O54 | 3.66 | 2.09 1.33 2.70 | 0.35 | −0.03 |
| O55 | 3.79 | −0.10 −3.21 −2.01 | 0.33 | 0.04 |
| Ag104 | 4.92 | −2.23 −4.12 −1.50 | 0.35 | 0.04 |

VASP's levels round the last filled one were these, in eV.

```
 spin component 1
 k-point     1 :       0.2300   -0.2300   -0.2500
  band No.  band energies     occupation
    293       1.5854      1.00000
    294       1.6310      1.00000
    295       1.6865      1.00000
    296       1.7011      1.00000
    297       1.7645      1.00000
    298       1.8045      1.00000
    299       2.2758      0.00000
    300       2.3059      0.00000
    301       2.3542      0.00000
    302       2.3674      0.00000
    303       2.4376      0.00000
    304       2.5255      0.00000
 spin component 2
 k-point     1 :       0.2300   -0.2300   -0.2500
  band No.  band energies     occupation
    285       1.5676      1.00000
    286       1.5963      1.00000
    287       1.6541      1.00000
    288       1.6761      1.00000
    289       1.7522      1.00000
    290       1.8117      1.00000
    291       2.4674      0.00000
    292       3.6825      0.00000
    293       3.7971      0.00000
    294       3.8003      0.00000
    295       3.8531      0.00000
    296       3.9140      0.00000
```

The mean potential at the atoms differs from the perfect cell's so that +0.126 eV is added to each, and the perfect cell's highest filled level, 1.893 eV, is taken away. The shares are from VASP's projections on the atoms.

| Spin | Band | Level (eV) | Filling | Atoms spanned | Largest shares |
|---|---|---|---|---|---|
| up | 298 | 0.04 | 1.00 | 4.5 | Ag107 34%, Ag104 32%, Ag102 6% |
| up | 299 | 0.51 | 0.00 | 4.3 | Mn101 43%, O92 12%, O51 12% |
| down | 290 | 0.04 | 1.00 | 2.7 | Ag104 59%, Ag107 8%, Ag103 6% |
| down | 291 | 0.70 | 0.00 | 3.6 | Ag103 41%, O43 32%, Ag104 7% |

E_defect − E_perfect = −1023.3421 − (−1039.6999) = 16.358 eV.

With the second sampling of k the same atoms gave this.

```
   1 F= -.10233271E+04 E0= -.10233271E+04  d E =-.107299E-34  mag=     8.0000
```

There the difference is −1023.3271 − (−1039.6811) = 16.354 eV. The error bar is √(0.004² + 0.010²), which is rounded to 0.01 eV.

Against the pure elements, with E_F = 0, E_f = 16.358 + (−7.321) = 9.04 ± 0.01 eV. It becomes 9.04 + (−6.49) = 2.55 eV when O-rich and 9.04 + (−5.34) = 3.70 eV when O-poor.

##### Charge 0, another start, from the atoms of charge −1

VASP printed this energy after each step of the relaxation, in eV, and then these last iterations.

```
   1 F= -.10234148E+04 E0= -.10234115E+04  d E =-.661636E-02  mag=     7.9986
   1 F= -.10229198E+04 E0= -.10229189E+04  d E =-.102292E+04  mag=     8.0000
   2 F= -.10234636E+04 E0= -.10234617E+04  d E =-.102346E+04  mag=     7.9999
   3 F= -.10233661E+04 E0= -.10233647E+04  d E =-.102337E+04  mag=     8.1683
   4 F= -.10234630E+04 E0= -.10234626E+04  d E =-.102346E+04  mag=     8.0027
   5 F= -.10234509E+04 E0= -.10234496E+04  d E =-.102345E+04  mag=     8.0036
   6 F= -.10234282E+04 E0= -.10234276E+04  d E =-.102343E+04  mag=     7.9993
   7 F= -.10234798E+04 E0= -.10234786E+04  d E =-.102348E+04  mag=     7.9997
   8 F= -.10234571E+04 E0= -.10234556E+04  d E =-.102346E+04  mag=     8.0314
   9 F= -.10234926E+04 E0= -.10234911E+04  d E =-.102349E+04  mag=     7.9876
  10 F= -.10234821E+04 E0= -.10234807E+04  d E =-.102348E+04  mag=     8.2623
  11 F= -.10234914E+04 E0= -.10234896E+04  d E =-.102349E+04  mag=     8.0219
  12 F= -.10234505E+04 E0= -.10234492E+04  d E =-.102345E+04  mag=     8.0591
  13 F= -.10234960E+04 E0= -.10234941E+04  d E =-.102350E+04  mag=     8.0007
  14 F= -.10234873E+04 E0= -.10234861E+04  d E =-.102349E+04  mag=     8.0013
  15 F= -.10234892E+04 E0= -.10234874E+04  d E =-.102349E+04  mag=     8.0000
  16 F= -.10234760E+04 E0= -.10234741E+04  d E =-.102348E+04  mag=     8.0003
   1 F= -.10234760E+04 E0= -.10234741E+04  d E =-.380091E-02  mag=     8.0000
   1 F= -.10234900E+04 E0= -.10234878E+04  d E =-.441544E-02  mag=     7.9811

       N       E                     dE             d eps       ncg     rms          rms(c)
...
DAV:  30    -0.102345875658E+04   -0.85763E-02   -0.22974E-03   920   0.161E-01    0.213E+00
DAV:  31    -0.102346802129E+04   -0.92647E-02   -0.48112E-03  1096   0.176E-01    0.156E+00
DAV:  32    -0.102347518949E+04   -0.71682E-02   -0.43571E-03  1024   0.143E-01    0.951E-01
DAV:  33    -0.102348564124E+04   -0.10452E-01   -0.60457E-03  1200   0.293E-01    0.479E-01
DAV:  34    -0.102348985130E+04   -0.42101E-02   -0.55864E-03  1288   0.262E-01    0.265E-01
DAV:  35    -0.102349003522E+04   -0.18393E-03   -0.12903E-03   968   0.790E-02
   1 F= -.10234900E+04 E0= -.10234878E+04  d E =-.441544E-02  mag=     7.9811

  free  energy   TOTEN  =     -1023.49003522 eV
  energy  without entropy=    -1023.48561979  energy(sigma->0) =    -1023.48782751
```

It started from an earlier relaxed structure of charge −1, whose atoms had ended in other places. In 19 steps F fell by 0.08 eV, E0 ended at −1023.4878 eV, and the largest force ended at 0.167 eV/Å. The cell's moment is 8.00 μB, against 9.00 without the defect. The relaxation and the second sampling of k took 78 min of wall time on 16 CPU cores.

Its atoms are B 1 to 35, O 36 to 98, Mn 99 to 101 and Ag 102 to 107. These are the relaxed atoms nearest to the defect, and any others that moved far, with the moments that VASP found in their spheres.

| Atom | From the defect (Å) | Offset x, y, z (Å) | Moved (Å) | Moment (μB) |
|---|---|---|---|---|
| O90 | 1.79 | −0.87 1.36 −0.76 | 0.44 | −0.14 |
| O57 | 1.79 | 1.46 −0.27 0.99 | 0.53 | 0.39 |
| O43 | 1.98 | 0.78 −1.14 −1.41 | 0.70 | −0.35 |
| O72 | 2.14 | −1.68 −0.16 1.31 | 0.66 | −0.15 |
| B9 | 2.29 | 1.42 0.97 1.51 | 0.25 | −0.02 |
| O58 | 2.34 | −1.11 −2.05 −0.17 | 0.58 | −0.09 |
| B10 | 2.36 | −0.16 −2.05 −1.16 | 0.28 | 0.02 |
| O42 | 2.39 | 0.73 2.03 1.04 | 0.54 | 0.02 |
| B4 | 2.43 | −0.29 2.41 0.12 | 0.32 | 0.02 |
| B29 | 2.57 | −2.14 −1.32 0.52 | 0.21 | 0.02 |
| Mn99 | 2.59 | −2.34 1.09 0.21 | 0.04 | 2.96 |
| O70 | 3.16 | −3.06 −0.60 −0.51 | 0.03 | −0.05 |
| O52 | 3.32 | −1.57 2.78 0.89 | 0.09 | −0.05 |
| O96 | 3.57 | 2.47 1.07 −2.34 | 0.22 | −0.01 |
| O55 | 3.76 | −0.26 −3.22 −1.92 | 0.45 | −0.06 |
| Ag104 | 4.82 | −2.26 −4.05 −1.28 | 0.59 | −0.18 |
| O38 | 5.27 | 1.42 −3.53 −3.65 | 0.32 | −0.03 |

VASP's levels round the last filled one were these, in eV.

```
 spin component 1
 k-point     1 :       0.2300   -0.2300   -0.2500
  band No.  band energies     occupation
    293       1.4796      1.00000
    294       1.5064      1.00000
    295       1.5721      1.00000
    296       1.5800      1.00000
    297       1.5964      1.00000
    298       1.6663      0.91464
    299       1.7051      0.08536
    300       2.2667      0.00000
    301       2.2724      0.00000
    302       2.2802      0.00000
    303       2.2926      0.00000
    304       2.4950      0.00000
 spin component 2
 k-point     1 :       0.2300   -0.2300   -0.2500
  band No.  band energies     occupation
    285       1.3615      1.00000
    286       1.4150      1.00000
    287       1.4404      1.00000
    288       1.4540      1.00000
    289       1.4837      1.00000
    290       1.5559      1.00000
    291       2.5470      0.00000
    292       3.6001      0.00000
    293       3.6717      0.00000
    294       3.7388      0.00000
    295       3.7458      0.00000
    296       3.7553      0.00000
```

The mean potential at the atoms differs from the perfect cell's so that +0.113 eV is added to each, and the perfect cell's highest filled level, 1.893 eV, is taken away. The shares are from VASP's projections on the atoms.

| Spin | Band | Level (eV) | Filling | Atoms spanned | Largest shares |
|---|---|---|---|---|---|
| up | 298 | −0.11 | 0.91 | 3.4 | Ag107 51%, Ag102 17%, O78 5% |
| up | 299 | −0.08 | 0.09 | 10.2 | Ag104 18%, O72 14%, Mn99 14% |
| up | 300 | 0.49 | 0.00 | 5.4 | Mn101 38%, O49 12%, O94 11% |
| up | 301 | 0.49 | 0.00 | 5.1 | Mn100 39%, O71 11%, O93 11% |
| up | 302 | 0.50 | 0.00 | 6.9 | Mn101 31%, Mn100 17%, O51 7% |
| up | 303 | 0.51 | 0.00 | 6.9 | Mn100 29%, Mn101 19%, O48 9% |
| down | 290 | −0.22 | 1.00 | 2.4 | Ag102 63%, Ag107 9%, O40 5% |
| down | 291 | 0.77 | 0.00 | 3.2 | Ag105 42%, O57 37%, O54 5% |

The orbital that holds the hole, or part of it, spans 10.2 atoms and lies near the valence band's edge, so the hole has gone to the band. Another start for this charge left no carrier in a band, and that one counts as the defect's own state. Its cell's energy is 0.15 eV higher than this, so in this functional it is only metastable.

##### Charge −1

VASP printed this energy after each step of the relaxation, in eV, and then these last iterations.

```
   1 F= -.10177013E+04 E0= -.10176951E+04  d E =-.124188E-01  mag=    11.0000
   1 F= -.10196718E+04 E0= -.10196694E+04  d E =-.101967E+04  mag=    11.1862
   2 F= -.10184976E+04 E0= -.10184976E+04  d E =-.101850E+04  mag=    11.0000
   3 F= -.10203856E+04 E0= -.10203856E+04  d E =-.102039E+04  mag=    11.0004
   4 F= -.10209777E+04 E0= -.10209777E+04  d E =-.102098E+04  mag=    11.0000
   5 F= -.10205969E+04 E0= -.10205969E+04  d E =-.102060E+04  mag=    11.0000
   6 F= -.10212611E+04 E0= -.10212611E+04  d E =-.102126E+04  mag=    11.0000
   7 F= -.10212211E+04 E0= -.10212211E+04  d E =-.102122E+04  mag=    11.0000
   8 F= -.10214278E+04 E0= -.10214278E+04  d E =-.102143E+04  mag=    11.0000
   9 F= -.10215108E+04 E0= -.10215108E+04  d E =-.102151E+04  mag=    11.0000
  10 F= -.10213954E+04 E0= -.10213954E+04  d E =-.102140E+04  mag=    11.0000
  11 F= -.10215482E+04 E0= -.10215482E+04  d E =-.102155E+04  mag=    11.0000
  12 F= -.10214825E+04 E0= -.10214825E+04  d E =-.102148E+04  mag=    11.0000
  13 F= -.10216142E+04 E0= -.10216142E+04  d E =-.102161E+04  mag=    11.0000
  14 F= -.10215998E+04 E0= -.10215998E+04  d E =-.102160E+04  mag=    11.0000
  15 F= -.10215213E+04 E0= -.10215213E+04  d E =-.102152E+04  mag=    11.0000
  16 F= -.10216429E+04 E0= -.10216429E+04  d E =-.102164E+04  mag=    11.0000
  17 F= -.10215647E+04 E0= -.10215647E+04  d E =-.102156E+04  mag=    11.0000
  18 F= -.10216659E+04 E0= -.10216659E+04  d E =-.102167E+04  mag=    11.0000
  19 F= -.10216033E+04 E0= -.10216033E+04  d E =-.102160E+04  mag=    11.0000
  20 F= -.10216789E+04 E0= -.10216789E+04  d E =-.102168E+04  mag=    11.0000
  21 F= -.10216366E+04 E0= -.10216366E+04  d E =-.102164E+04  mag=    11.0000
  22 F= -.10216733E+04 E0= -.10216733E+04  d E =-.102167E+04  mag=    11.0000
  23 F= -.10216693E+04 E0= -.10216693E+04  d E =-.102167E+04  mag=    11.0000
  24 F= -.10216599E+04 E0= -.10216599E+04  d E =-.102166E+04  mag=    11.0000
  25 F= -.10216616E+04 E0= -.10216616E+04  d E =-.102166E+04  mag=    11.0000
  26 F= -.10216351E+04 E0= -.10216351E+04  d E =-.102164E+04  mag=    11.0000
  27 F= -.10216802E+04 E0= -.10216802E+04  d E =-.102168E+04  mag=    11.0000
   1 F= -.10216807E+04 E0= -.10216807E+04  d E =-.232171E-14  mag=    11.0000

       N       E                     dE             d eps       ncg     rms          rms(c)
DAV:   1    -0.102168071329E+04   -0.10217E+04   -0.13831E-05   672   0.850E-03    0.109E-02
DAV:   2    -0.102168071328E+04    0.11321E-07   -0.27050E-06   672   0.375E-03    0.946E-03
DAV:   3    -0.102168071365E+04   -0.37356E-06   -0.69756E-07   648   0.163E-03
   1 F= -.10216807E+04 E0= -.10216807E+04  d E =-.232171E-14  mag=    11.0000

  free  energy   TOTEN  =     -1021.68071365 eV
  energy  without entropy=    -1021.68071365  energy(sigma->0) =    -1021.68071365
```

It has 2 holes more than the nominal charges would give. It started from the perfect crystal's positions, with the bonds round one or two ions bent to hold the extra charge, slightly shaken. In 29 steps F fell by 3.98 eV, E0 ended at −1021.6807 eV, and the largest force ended at 0.210 eV/Å. The cell's moment is 11.00 μB, against 9.00 without the defect. The relaxation and the second sampling of k took 114 min of wall time on 16 CPU cores.

Its atoms are B 1 to 35, O 36 to 98, Mn 99 to 101 and Ag 102 to 107. These are the relaxed atoms nearest to the defect, and any others that moved far, with the moments that VASP found in their spheres.

| Atom | From the defect (Å) | Offset x, y, z (Å) | Moved (Å) | Moment (μB) |
|---|---|---|---|---|
| O90 | 1.74 | −0.81 1.36 −0.72 | 0.37 | −0.01 |
| O57 | 1.80 | 1.52 −0.20 0.94 | 0.50 | 0.43 |
| O43 | 1.98 | 0.78 −1.14 −1.42 | 0.70 | 0.38 |
| O72 | 2.11 | −1.64 −0.17 1.32 | 0.64 | −0.02 |
| B9 | 2.32 | 1.42 1.01 1.53 | 0.21 | −0.02 |
| O58 | 2.34 | −1.10 −2.05 −0.17 | 0.58 | 0.05 |
| B10 | 2.36 | −0.16 −2.04 −1.16 | 0.28 | −0.02 |
| B4 | 2.43 | −0.28 2.41 0.14 | 0.30 | 0.01 |
| O42 | 2.46 | 0.72 2.08 1.11 | 0.45 | 0.04 |
| B29 | 2.52 | −2.10 −1.29 0.55 | 0.26 | 0.01 |
| Mn99 | 2.58 | −2.32 1.10 0.23 | 0.06 | 3.06 |
| O70 | 3.13 | −3.04 −0.59 −0.49 | 0.04 | −0.05 |
| O52 | 3.35 | −1.58 2.81 0.90 | 0.08 | −0.05 |
| O96 | 3.56 | 2.45 1.09 −2.35 | 0.20 | 0.01 |
| O55 | 3.76 | −0.23 −3.21 −1.94 | 0.42 | 0.04 |
| Ag104 | 4.81 | −2.28 −4.04 −1.26 | 0.61 | 0.03 |

VASP's levels round the last filled one were these, in eV.

```
 spin component 1
 k-point     1 :       0.2300   -0.2300   -0.2500
  band No.  band energies     occupation
    295       1.6064      1.00000
    296       1.6222      1.00000
    297       1.7042      1.00000
    298       1.7165      1.00000
    299       1.7985      1.00000
    300       1.8765      1.00000
    301       2.1667      0.00000
    302       2.1885      0.00000
    303       2.1984      0.00000
    304       2.2074      0.00000
    305       3.9838      0.00000
    306       4.4841      0.00000
 spin component 2
 k-point     1 :       0.2300   -0.2300   -0.2500
  band No.  band energies     occupation
    284       1.5755      1.00000
    285       1.6003      1.00000
    286       1.6653      1.00000
    287       1.6816      1.00000
    288       1.7389      1.00000
    289       1.7949      1.00000
    290       2.4158      0.00000
    291       2.7632      0.00000
    292       3.5304      0.00000
    293       3.6052      0.00000
    294       3.6594      0.00000
    295       3.6681      0.00000
```

The mean potential at the atoms differs from the perfect cell's so that +0.084 eV is added to each, and the perfect cell's highest filled level, 1.893 eV, is taken away. The shares are from VASP's projections on the atoms.

| Spin | Band | Level (eV) | Filling | Atoms spanned | Largest shares |
|---|---|---|---|---|---|
| up | 300 | 0.07 | 1.00 | 7.4 | O72 22%, Mn99 19%, O90 15% |
| up | 301 | 0.36 | 0.00 | 4.3 | Mn101 44%, O49 11%, O94 10% |
| up | 302 | 0.38 | 0.00 | 7.4 | Mn101 26%, Mn100 22%, O74 7% |
| up | 303 | 0.39 | 0.00 | 6 | Mn100 36%, Mn101 11%, O48 8% |
| up | 304 | 0.40 | 0.00 | 6.4 | Mn100 32%, Mn101 15%, O73 9% |
| down | 289 | −0.01 | 1.00 | 2.6 | Ag104 61%, Ag103 7%, O55 7% |
| down | 290 | 0.61 | 0.00 | 6.5 | Ag105 24%, Ag103 21%, O57 19% |

VASP's potentials at the atoms were these, in eV.

```
       1 -32.5834       2 -32.5554       3 -32.5776       4 -31.5047       5 -32.6405
       6 -32.4352       7 -32.4620       8 -32.6118       9 -31.5976      10 -31.6639
      11 -32.4793      12 -32.5706      13 -31.5980      14 -32.6934      15 -31.8896
      16 -32.4963      17 -32.5526      18 -31.9676      19 -32.6837      20 -32.4907
      21 -32.3091      22 -32.4725      23 -31.9198      24 -32.6262      25 -32.5782
      26 -31.9082      27 -32.6901      28 -32.7422      29 -31.6964      30 -32.4125
      31 -31.9819      32 -32.0326      33 -32.4991      34 -32.4404      35 -32.4511
      36 -77.0375      37 -76.8670      38 -76.7481      39 -76.2983      40 -76.9768
      41 -77.2714      42 -76.1532      43 -75.9843      44 -76.9051      45 -76.8526
      46 -76.8665      47 -77.0201      48 -77.4660      49 -77.5690      50 -76.1779
      51 -77.5110      52 -76.3389      53 -77.5756      54 -76.9961      55 -77.0908
      56 -77.4951      57 -76.0884      58 -76.3316      59 -76.9643      60 -77.0327
      61 -77.3976      62 -76.9725      63 -76.6849      64 -76.9240      65 -76.1429
      66 -76.5530      67 -77.1318      68 -76.8428      69 -77.6075      70 -76.4121
      71 -77.4734      72 -75.3422      73 -77.5895      74 -77.5241      75 -77.2271
      76 -77.4056      77 -77.5440      78 -76.9311      79 -77.0243      80 -77.0383
      81 -76.9254      82 -76.3707      83 -76.4021      84 -76.9396      85 -76.9372
      86 -76.9016      87 -76.8962      88 -76.3587      89 -76.3781      90 -75.2843
      91 -77.5014      92 -77.5771      93 -77.5747      94 -77.5676      95 -76.1849
      96 -77.3712      97 -77.3655      98 -77.0484      99 -78.5286     100 -80.1701
     101 -80.2070     102 -78.7230     103 -80.1923     104 -79.0797     105 -80.2136
     106 -78.7015     107 -78.6667
```

Ag105, 3.6 Å away, lies 1.6 V from the far atoms' median. So the alignment leaves out O66. Ag103, 3.9 Å away, lies 1.5 V from the far atoms' median, and its moment has gone from −0.02 to 0.32 μB, so it holds a carrier. So the alignment leaves out O38 and O41.

The point-charge model gives +0.334 eV for the images. Beyond 5.25 Å the 43 remaining far atoms' potentials differ from the model's by +0.158 V, with a scatter of 0.199 V. So E_corr = 0.334 − (−1)(0.158) = +0.492 eV.

E_defect − E_perfect = −1021.6807 − (−1039.6999) = 18.019 eV.

With the second sampling of k the same atoms gave this.

```
   1 F= -.10216677E+04 E0= -.10216677E+04  d E =-.230878E-20  mag=    11.0000
```

There the difference is −1021.6677 − (−1039.6811) = 18.013 eV. The error bar is √(0.006² + 0.199² + 0.006²), which is rounded to 0.20 eV.

Against the pure elements, with E_F = 0, E_f = 18.019 + (0.492) + (−7.321) + (−1)(1.981) = 9.21 ± 0.20 eV. It becomes 9.21 + (−6.49) = 2.72 eV when O-rich and 9.21 + (−5.34) = 3.87 eV when O-poor.

##### Charge −1, another start, from the atoms of charge 0

VASP printed this energy after each step of the relaxation, in eV, and then these last iterations.

```
   1 F= -.10209776E+04 E0= -.10209705E+04  d E =-.142232E-01  mag=    10.3457
   1 F= -.10203126E+04 E0= -.10203073E+04  d E =-.102031E+04  mag=    11.0000
   2 F= -.10211736E+04 E0= -.10211683E+04  d E =-.102117E+04  mag=    10.9962
   3 F= -.10209481E+04 E0= -.10209443E+04  d E =-.102095E+04  mag=    11.0000
   4 F= -.10212342E+04 E0= -.10212291E+04  d E =-.102123E+04  mag=    11.0000
   5 F= -.10211666E+04 E0= -.10211623E+04  d E =-.102117E+04  mag=    11.0000
   6 F= -.10212801E+04 E0= -.10212752E+04  d E =-.102128E+04  mag=    11.0000
   7 F= -.10212279E+04 E0= -.10212243E+04  d E =-.102123E+04  mag=    11.0000
   8 F= -.10212922E+04 E0= -.10212876E+04  d E =-.102129E+04  mag=    11.0000
   9 F= -.10212223E+04 E0= -.10212190E+04  d E =-.102122E+04  mag=    11.0000
  10 F= -.10213056E+04 E0= -.10213016E+04  d E =-.102131E+04  mag=    11.0000
  11 F= -.10211393E+04 E0= -.10211349E+04  d E =-.102114E+04  mag=    11.0000
  12 F= -.10204973E+04 E0= -.10204938E+04  d E =-.102050E+04  mag=    11.0000
  13 F= -.10211323E+04 E0= -.10211287E+04  d E =-.102113E+04  mag=    11.0000
  14 F= -.10210513E+04 E0= -.10210475E+04  d E =-.102105E+04  mag=    11.0000
  15 F= -.10211879E+04 E0= -.10211842E+04  d E =-.102119E+04  mag=    11.0000
  16 F= -.10212046E+04 E0= -.10212015E+04  d E =-.102120E+04  mag=    11.0000
  17 F= -.10210645E+04 E0= -.10210611E+04  d E =-.102106E+04  mag=    11.0000
   1 F= -.10212113E+04 E0= -.10212104E+04  d E =-.186145E-02  mag=    11.0000
   1 F= -.10213214E+04 E0= -.10213185E+04  d E =-.590965E-02  mag=    11.0000

       N       E                     dE             d eps       ncg     rms          rms(c)
DAV:   1    -0.102133536072E+04   -0.10213E+04   -0.10690E-01  1288   0.349E-01    0.446E+00
DAV:   2    -0.102133320418E+04    0.21565E-02   -0.31385E-03   792   0.158E-01    0.435E+00
DAV:   3    -0.102132907122E+04    0.41330E-02   -0.72330E-04   688   0.883E-02    0.401E+00
DAV:   4    -0.102132561441E+04    0.34568E-02   -0.62774E-04   672   0.806E-02    0.348E+00
DAV:   5    -0.102132302019E+04    0.25942E-02   -0.74725E-04   688   0.719E-02    0.273E+00
DAV:   6    -0.102132140732E+04    0.16129E-02   -0.75509E-04   672   0.594E-02
   1 F= -.10213214E+04 E0= -.10213185E+04  d E =-.590965E-02  mag=    11.0000

  free  energy   TOTEN  =     -1021.32140732 eV
  energy  without entropy=    -1021.31549767  energy(sigma->0) =    -1021.31845249
```

It started from an earlier relaxed structure of charge 0, whose atoms had ended in other places. In 20 steps F fell by 0.34 eV, E0 ended at −1021.3184 eV, and the largest force ended at 0.279 eV/Å. The relaxation hadn't ended, with about 0.19 eV still to gain, so the energy is an upper bound. The cell's moment is 11.00 μB, against 9.00 without the defect. The relaxation and the second sampling of k took 126 min of wall time on 16 CPU cores.

Its atoms are B 1 to 35, O 36 to 98, Mn 99 to 101 and Ag 102 to 107. These are the relaxed atoms nearest to the defect, and any others that moved far, with the moments that VASP found in their spheres.

| Atom | From the defect (Å) | Offset x, y, z (Å) | Moved (Å) | Moment (μB) |
|---|---|---|---|---|
| O72 | 1.80 | −1.59 −0.08 0.85 | 0.46 | −0.07 |
| O43 | 1.91 | 0.75 −1.09 −1.38 | 0.64 | 0.35 |
| O57 | 1.94 | 1.59 −0.32 1.06 | 0.67 | 0.36 |
| O42 | 2.18 | 0.64 1.84 0.98 | 0.71 | 0.02 |
| B9 | 2.30 | 1.43 0.90 1.57 | 0.31 | −0.01 |
| B10 | 2.41 | −0.16 −2.05 −1.25 | 0.25 | −0.02 |
| O58 | 2.47 | −1.23 −2.11 −0.40 | 0.38 | 0.03 |
| O90 | 2.55 | −1.58 1.22 −1.59 | 1.55 | −0.15 |
| B29 | 2.56 | −2.16 −1.32 0.32 | 0.16 | 0.02 |
| Mn99 | 2.64 | −2.42 1.02 −0.19 | 0.41 | 2.30 |
| B4 | 2.74 | −0.21 2.70 0.43 | 0.11 | 0.00 |
| O52 | 3.17 | −1.58 2.66 0.67 | 0.26 | −0.01 |
| O70 | 3.36 | −3.23 −0.68 −0.65 | 0.26 | −0.05 |
| O96 | 3.55 | 2.50 1.06 −2.29 | 0.21 | 0.01 |
| O54 | 3.67 | 2.10 1.34 2.69 | 0.34 | 0.03 |
| O55 | 3.79 | −0.09 −3.22 −2.00 | 0.34 | 0.03 |
| Ag104 | 4.96 | −2.23 −4.15 −1.53 | 0.32 | 0.00 |
| Mn101 | 5.04 | −2.28 1.11 −4.36 | 0.22 | 3.64 |
| O56 | 5.47 | −0.05 4.92 2.38 | 0.32 | 0.00 |

VASP's levels round the last filled one were these, in eV.

```
 spin component 1
 k-point     1 :       0.2300   -0.2300   -0.2500
  band No.  band energies     occupation
    295       1.5673      1.00000
    296       1.5864      1.00000
    297       1.6179      1.00000
    298       1.6395      1.00000
    299       1.6929      1.00000
    300       1.8393      0.87230
    301       1.8714      0.12770
    302       2.3121      0.00000
    303       2.6794      0.00000
    304       3.2401      0.00000
    305       3.6382      0.00000
    306       4.1213      0.00000
 spin component 2
 k-point     1 :       0.2300   -0.2300   -0.2500
  band No.  band energies     occupation
    284       1.4603      1.00000
    285       1.5299      1.00000
    286       1.5396      1.00000
    287       1.5470      1.00000
    288       1.6003      1.00000
    289       1.6110      1.00000
    290       2.2206      0.00000
    291       2.4858      0.00000
    292       3.9492      0.00000
    293       4.0534      0.00000
    294       4.3191      0.00000
    295       4.4864      0.00000
```

The mean potential at the atoms differs from the perfect cell's so that +0.060 eV is added to each, and the perfect cell's highest filled level, 1.893 eV, is taken away. The shares are from VASP's projections on the atoms.

| Spin | Band | Level (eV) | Filling | Atoms spanned | Largest shares |
|---|---|---|---|---|---|
| up | 300 | 0.01 | 0.87 | 6.4 | Mn100 31%, O73 16%, O91 15% |
| up | 301 | 0.04 | 0.13 | 7 | Mn101 30%, O92 13%, O51 13% |
| up | 302 | 0.48 | 0.00 | 3.3 | Mn99 45%, O90 30%, O72 9% |
| down | 289 | −0.22 | 1.00 | 5.7 | Ag102 33%, Ag107 19%, Ag106 13% |
| down | 290 | 0.39 | 0.00 | 5.8 | Ag105 30%, Ag103 21%, O57 17% |

The orbital that holds the hole, or part of it, spans 7 atoms and lies near the valence band's edge, so the hole has gone to the band. Another start for this charge left no carrier in a band, and that one counts as the defect's own state. Its cell's energy is 0.36 eV lower than this.

##### Charge −3

VASP printed this energy after each step of the relaxation, in eV, and then these last iterations.

```
   1 F= -.10139866E+04 E0= -.10139850E+04  d E =-.334823E-02  mag=     9.0000
   1 F= -.10159892E+04 E0= -.10159892E+04  d E =-.101599E+04  mag=     9.0000
   2 F= -.10164593E+04 E0= -.10164593E+04  d E =-.101646E+04  mag=     9.0000
   3 F= -.10169084E+04 E0= -.10169084E+04  d E =-.101691E+04  mag=     9.0000
   4 F= -.10170929E+04 E0= -.10170929E+04  d E =-.101709E+04  mag=     9.0000
   5 F= -.10167357E+04 E0= -.10167357E+04  d E =-.101674E+04  mag=     9.0000
   6 F= -.10175494E+04 E0= -.10175494E+04  d E =-.101755E+04  mag=     9.0000
   7 F= -.10174017E+04 E0= -.10174017E+04  d E =-.101740E+04  mag=     9.0000
   8 F= -.10177950E+04 E0= -.10177950E+04  d E =-.101779E+04  mag=     9.0000
   9 F= -.10175768E+04 E0= -.10175768E+04  d E =-.101758E+04  mag=     9.0000
  10 F= -.10178751E+04 E0= -.10178751E+04  d E =-.101788E+04  mag=     9.0000
  11 F= -.10176566E+04 E0= -.10176566E+04  d E =-.101766E+04  mag=     9.0000
  12 F= -.10179659E+04 E0= -.10179659E+04  d E =-.101797E+04  mag=     9.0000
  13 F= -.10177634E+04 E0= -.10177634E+04  d E =-.101776E+04  mag=     9.0000
  14 F= -.10179751E+04 E0= -.10179751E+04  d E =-.101798E+04  mag=     9.0000
  15 F= -.10178901E+04 E0= -.10178901E+04  d E =-.101789E+04  mag=     9.0000
  16 F= -.10180287E+04 E0= -.10180287E+04  d E =-.101803E+04  mag=     9.0000
  17 F= -.10179282E+04 E0= -.10179282E+04  d E =-.101793E+04  mag=     9.0000
  18 F= -.10180408E+04 E0= -.10180408E+04  d E =-.101804E+04  mag=     9.0000
  19 F= -.10179918E+04 E0= -.10179918E+04  d E =-.101799E+04  mag=     9.0000
  20 F= -.10180627E+04 E0= -.10180627E+04  d E =-.101806E+04  mag=     9.0000
  21 F= -.10180486E+04 E0= -.10180486E+04  d E =-.101805E+04  mag=     9.0000
  22 F= -.10180470E+04 E0= -.10180470E+04  d E =-.101805E+04  mag=     9.0000
  23 F= -.10180215E+04 E0= -.10180215E+04  d E =-.101802E+04  mag=     9.0000
  24 F= -.10180653E+04 E0= -.10180653E+04  d E =-.101807E+04  mag=     9.0000
  25 F= -.10180634E+04 E0= -.10180634E+04  d E =-.101806E+04  mag=     9.0000
  26 F= -.10180308E+04 E0= -.10180308E+04  d E =-.101803E+04  mag=     9.0000
  27 F= -.10180637E+04 E0= -.10180637E+04  d E =-.101806E+04  mag=     9.0000
   1 F= -.10180644E+04 E0= -.10180644E+04  d E =-.165580E-15  mag=     9.0000

       N       E                     dE             d eps       ncg     rms          rms(c)
DAV:   1    -0.101806438590E+04   -0.10181E+04   -0.68779E-06   672   0.565E-03    0.749E-03
DAV:   2    -0.101806438587E+04    0.26972E-07   -0.12215E-06   648   0.249E-03    0.654E-03
DAV:   3    -0.101806438591E+04   -0.34255E-07   -0.33486E-07   648   0.107E-03
   1 F= -.10180644E+04 E0= -.10180644E+04  d E =-.165580E-15  mag=     9.0000

  free  energy   TOTEN  =     -1018.06438591 eV
  energy  without entropy=    -1018.06438591  energy(sigma->0) =    -1018.06438591
```

At this charge every ion could keep its nominal one. It started from the perfect crystal's positions, slightly shaken. In 29 steps F fell by 4.08 eV, E0 ended at −1018.0644 eV, and the largest force ended at 0.288 eV/Å. The cell's moment is 9.00 μB, against 9.00 without the defect. The relaxation and the second sampling of k took 158 min of wall time on 16 CPU cores.

Its atoms are B 1 to 35, O 36 to 98, Mn 99 to 101 and Ag 102 to 107. These are the relaxed atoms nearest to the defect, and any others that moved far, with the moments that VASP found in their spheres.

| Atom | From the defect (Å) | Offset x, y, z (Å) | Moved (Å) | Moment (μB) |
|---|---|---|---|---|
| O90 | 1.75 | −0.82 1.36 −0.74 | 0.39 | −0.04 |
| O57 | 1.79 | 1.43 −0.27 1.05 | 0.53 | −0.40 |
| O43 | 1.95 | 0.83 −1.13 −1.36 | 0.71 | −0.37 |
| O72 | 2.11 | −1.64 −0.16 1.31 | 0.64 | −0.03 |
| B9 | 2.32 | 1.41 0.98 1.56 | 0.23 | 0.02 |
| O58 | 2.33 | −1.11 −2.04 −0.21 | 0.57 | −0.04 |
| B10 | 2.33 | −0.16 −2.00 −1.18 | 0.28 | 0.02 |
| B4 | 2.40 | −0.26 2.39 0.12 | 0.33 | 0.01 |
| O42 | 2.43 | 0.74 2.04 1.09 | 0.49 | −0.03 |
| B29 | 2.51 | −2.09 −1.29 0.53 | 0.25 | 0.01 |
| Mn99 | 2.59 | −2.33 1.11 0.23 | 0.05 | 3.07 |
| O70 | 3.14 | −3.05 −0.57 −0.49 | 0.04 | −0.05 |
| O52 | 3.33 | −1.56 2.80 0.90 | 0.09 | −0.05 |
| O96 | 3.56 | 2.44 1.13 −2.34 | 0.19 | −0.01 |
| O55 | 3.73 | −0.27 −3.11 −2.04 | 0.33 | −0.04 |
| Ag104 | 4.87 | −2.27 −4.06 −1.45 | 0.44 | −0.06 |

VASP's levels round the last filled one were these, in eV.

```
 spin component 1
 k-point     1 :       0.2300   -0.2300   -0.2500
  band No.  band energies     occupation
    295       1.5988      1.00000
    296       1.6254      1.00000
    297       1.6777      1.00000
    298       1.7112      1.00000
    299       1.7579      1.00000
    300       1.8444      1.00000
    301       2.3432      0.00000
    302       2.6712      0.00000
    303       3.1689      0.00000
    304       3.1906      0.00000
    305       3.7122      0.00000
    306       4.1813      0.00000
 spin component 2
 k-point     1 :       0.2300   -0.2300   -0.2500
  band No.  band energies     occupation
    286       1.5517      1.00000
    287       1.5854      1.00000
    288       1.6549      1.00000
    289       1.6806      1.00000
    290       1.7343      1.00000
    291       1.7869      1.00000
    292       4.7556      0.00000
    293       4.8097      0.00000
    294       4.8511      0.00000
    295       4.9083      0.00000
    296       4.9576      0.00000
    297       4.9750      0.00000
```

The mean potential at the atoms differs from the perfect cell's so that −0.028 eV is added to each, and the perfect cell's highest filled level, 1.893 eV, is taken away. The shares are from VASP's projections on the atoms.

| Spin | Band | Level (eV) | Filling | Atoms spanned | Largest shares |
|---|---|---|---|---|---|
| up | 300 | −0.08 | 1.00 | 2.7 | Ag104 59%, Ag103 6%, O55 5% |
| up | 301 | 0.42 | 0.00 | 6.9 | Ag103 23%, Ag105 23%, O57 14% |
| down | 291 | −0.13 | 1.00 | 3.1 | Ag104 56%, Ag106 8%, O55 7% |
| down | 292 | 2.84 | 0.00 | 3.1 | Mn101 46%, Mn100 27%, Mn99 20% |

VASP's potentials at the atoms were these, in eV.

```
       1 -32.4284       2 -32.1590       3 -32.1952       4 -31.8057       5 -32.2705
       6 -32.4164       7 -32.4027       8 -32.5997       9 -31.7816      10 -31.8802
      11 -32.3813      12 -32.1491      13 -31.9490      14 -32.2678      15 -32.2271
      16 -32.3503      17 -32.1110      18 -32.2152      19 -32.5010      20 -32.3001
      21 -32.2801      22 -32.2984      23 -32.1986      24 -32.4882      25 -32.1702
      26 -32.2353      27 -32.5870      28 -32.3241      29 -31.9907      30 -32.3774
      31 -32.2542      32 -32.2845      33 -32.4525      34 -32.3343      35 -32.2831
      36 -76.9784      37 -76.6511      38 -76.9661      39 -76.5446      40 -76.8702
      41 -77.2781      42 -76.3759      43 -76.0929      44 -76.8190      45 -76.8003
      46 -76.7288      47 -76.9508      48 -76.9842      49 -76.2818      50 -76.5331
      51 -77.0030      52 -76.6489      53 -77.0589      54 -77.1596      55 -77.2925
      56 -77.4538      57 -76.1275      58 -76.5399      59 -76.7491      60 -76.8007
      61 -77.1298      62 -76.7604      63 -76.6383      64 -76.7403      65 -76.4308
      66 -76.8071      67 -76.9843      68 -76.6613      69 -77.1074      70 -76.7315
      71 -76.3154      72 -75.6259      73 -77.0243      74 -76.9890      75 -77.2356
      76 -77.3335      77 -77.4733      78 -76.7624      79 -76.8351      80 -76.7996
      81 -76.8511      82 -76.5782      83 -76.6354      84 -76.8005      85 -76.8020
      86 -76.7585      87 -76.8379      88 -76.6258      89 -76.5897      90 -75.5601
      91 -77.0649      92 -77.0751      93 -76.2859      94 -76.3710      95 -76.5797
      96 -77.3619      97 -77.2759      98 -77.2562      99 -78.8478     100 -78.6307
     101 -78.6554     102 -78.7284     103 -80.3400     104 -79.0773     105 -80.3519
     106 -78.6569     107 -78.6736
```

Ag105, 3.7 Å away, lies 2.3 V from the far atoms' median, and its moment has gone from −0.02 to −0.35 μB, so it holds a carrier. So the alignment leaves out O66 and O67. Ag103, 3.9 Å away, lies 2.2 V from the far atoms' median, and its moment has gone from −0.02 to −0.34 μB, so it holds a carrier. So the alignment leaves out O38 and O41.

The point-charge model gives +3.007 eV for the images. Beyond 5.25 Å the 42 remaining far atoms' potentials differ from the model's by −0.369 V, with a scatter of 0.382 V. So E_corr = 3.007 − (−3)(−0.369) = +1.899 eV.

E_defect − E_perfect = −1018.0644 − (−1039.6999) = 21.635 eV.

With the second sampling of k the same atoms gave this.

```
   1 F= -.10180571E+04 E0= -.10180571E+04  d E =-.652792E-41  mag=     9.0000
```

There the difference is −1018.0571 − (−1039.6811) = 21.624 eV. The error bar is √(0.011² + 1.147² + 0.007²), which is rounded to 1.15 eV.

Against the pure elements, with E_F = 0, E_f = 21.635 + (1.899) + (−7.321) + (−3)(1.981) = 10.27 ± 1.15 eV. It becomes 10.27 + (−6.49) = 3.78 eV when O-rich and 10.27 + (−5.34) = 4.93 eV when O-poor.

##### Its transition levels

Its lowest states cross where E_F = (9.21 − (9.04))/1 = 0.17 eV, from 0 to −1. This leaves out charge −2, for which no run reached a usable energy, and which could add a level or replace one.

#### The B interstitial, from void 7

##### Charge +3

VASP printed this energy after each step of the relaxation, in eV, and then these last iterations.

```
   1 F= -.10543609E+04 E0= -.10543601E+04  d E =-.144150E-02  mag=     8.9976
   1 F= -.10523785E+04 E0= -.10523782E+04  d E =-.105238E+04  mag=     8.9987
   2 F= -.10548465E+04 E0= -.10548464E+04  d E =-.105485E+04  mag=     9.2306
   3 F= -.10539925E+04 E0= -.10539903E+04  d E =-.105399E+04  mag=     9.1174
   4 F= -.10550583E+04 E0= -.10550567E+04  d E =-.105506E+04  mag=     8.8834
   5 F= -.10548548E+04 E0= -.10548510E+04  d E =-.105485E+04  mag=     9.9939
   6 F= -.10552199E+04 E0= -.10552198E+04  d E =-.105522E+04  mag=     9.1368
   7 F= -.10551371E+04 E0= -.10551369E+04  d E =-.105514E+04  mag=     9.0703
   8 F= -.10552527E+04 E0= -.10552515E+04  d E =-.105525E+04  mag=     9.0076
   9 F= -.10552614E+04 E0= -.10552603E+04  d E =-.105526E+04  mag=     9.0080
  10 F= -.10549161E+04 E0= -.10549161E+04  d E =-.105492E+04  mag=     8.8793
  11 F= -.10552280E+04 E0= -.10552267E+04  d E =-.105523E+04  mag=     9.0044
   1 F= -.10553210E+04 E0= -.10553188E+04  d E =-.436391E-02  mag=     9.0000
   1 F= -.10552483E+04 E0= -.10552463E+04  d E =-.400903E-02  mag=     9.0004
   1 F= -.10553557E+04 E0= -.10553532E+04  d E =-.500997E-02  mag=     9.0000
   1 F= -.10553704E+04 E0= -.10553666E+04  d E =-.755060E-02  mag=     9.4005
   1 F= -.10553258E+04 E0= -.10553207E+04  d E =-.103301E-01  mag=     9.7635
   1 F= -.10553894E+04 E0= -.10553840E+04  d E =-.108069E-01  mag=     9.7266
   1 F= -.10554315E+04 E0= -.10554287E+04  d E =-.557471E-02  mag=     8.9946
   1 F= -.10553463E+04 E0= -.10553423E+04  d E =-.797192E-02  mag=     9.2658
   1 F= -.10554291E+04 E0= -.10554238E+04  d E =-.107546E-01  mag=     9.7898
   1 F= -.10554168E+04 E0= -.10554122E+04  d E =-.938418E-02  mag=     9.4862
   1 F= -.10554388E+04 E0= -.10554343E+04  d E =-.911569E-02  mag=     9.4124
   1 F= -.10553486E+04 E0= -.10553428E+04  d E =-.114972E-01  mag=     9.3045
   1 F= -.10554830E+04 E0= -.10554803E+04  d E =-.522963E-02  mag=     8.9997
   1 F= -.10554287E+04 E0= -.10554262E+04  d E =-.495564E-02  mag=     9.0000
   1 F= -.10554970E+04 E0= -.10554943E+04  d E =-.539820E-02  mag=     9.0040
   1 F= -.10554810E+04 E0= -.10554784E+04  d E =-.511895E-02  mag=     9.0000
   1 F= -.10554951E+04 E0= -.10554924E+04  d E =-.535923E-02  mag=     9.0000
   1 F= -.10554501E+04 E0= -.10554473E+04  d E =-.555929E-02  mag=     9.0000
   1 F= -.10554969E+04 E0= -.10554944E+04  d E =-.489137E-02  mag=     9.0625
   1 F= -.10554876E+04 E0= -.10554850E+04  d E =-.518284E-02  mag=     9.0158
   1 F= -.10554968E+04 E0= -.10554941E+04  d E =-.543105E-02  mag=     9.0000
   1 F= -.10554971E+04 E0= -.10554943E+04  d E =-.567900E-02  mag=     8.9729
   1 F= -.10551292E+04 E0= -.10551260E+04  d E =-.105513E+04  mag=     9.0001
   2 F= -.10554958E+04 E0= -.10554925E+04  d E =-.105550E+04  mag=     9.0001
   3 F= -.10554883E+04 E0= -.10554850E+04  d E =-.105549E+04  mag=     8.9999
   4 F= -.10554891E+04 E0= -.10554862E+04  d E =-.105549E+04  mag=     9.0001
   5 F= -.10554658E+04 E0= -.10554629E+04  d E =-.105547E+04  mag=     9.0000
   6 F= -.10554929E+04 E0= -.10554898E+04  d E =-.105549E+04  mag=     8.9999
   7 F= -.10554863E+04 E0= -.10554832E+04  d E =-.105549E+04  mag=     9.0001
   8 F= -.10554836E+04 E0= -.10554805E+04  d E =-.105548E+04  mag=     8.9998
   9 F= -.10554703E+04 E0= -.10554671E+04  d E =-.105547E+04  mag=     9.0001
  10 F= -.10554682E+04 E0= -.10554651E+04  d E =-.105547E+04  mag=     9.0000
  11 F= -.10554419E+04 E0= -.10554387E+04  d E =-.105544E+04  mag=     9.0001
  12 F= -.10554985E+04 E0= -.10554953E+04  d E =-.105550E+04  mag=     8.9999
   1 F= -.10554983E+04 E0= -.10554952E+04  d E =-.623312E-02  mag=     9.0000

       N       E                     dE             d eps       ncg     rms          rms(c)
DAV:   1    -0.105550117904E+04   -0.10555E+04   -0.27091E-02  1224   0.246E-01    0.119E+00
DAV:   2    -0.105550805719E+04   -0.68781E-02   -0.23412E-01  1320   0.767E-01    0.295E+00
DAV:   3    -0.105550024064E+04    0.78165E-02   -0.15162E-01  1184   0.499E-01    0.231E+00
DAV:   4    -0.105549695385E+04    0.32868E-02   -0.49900E-02  1112   0.277E-01    0.576E-01
DAV:   5    -0.105549842122E+04   -0.14674E-02   -0.20777E-03   968   0.969E-02    0.373E-01
DAV:   6    -0.105549833048E+04    0.90741E-04   -0.16727E-03   752   0.816E-02
   1 F= -.10554983E+04 E0= -.10554952E+04  d E =-.623312E-02  mag=     9.0000

  free  energy   TOTEN  =     -1055.49833048 eV
  energy  without entropy=    -1055.49209736  energy(sigma->0) =    -1055.49521392
```

It started from PET-MAD's structure, slightly shaken. In 47 steps F fell by 1.14 eV, E0 ended at −1055.4952 eV, and the largest force ended at 0.215 eV/Å. The cell's moment is 9.00 μB, against 9.00 without the defect. The last 14 of those steps, a run of their own, and the second sampling of k took 23 min of wall time on 16 CPU cores.

Its atoms are B 1 to 37, O 38 to 100, Mn 101 to 103 and Ag 104 to 109. These are the relaxed atoms nearest to the defect, and any others that moved far, with the moments that VASP found in their spheres.

| Atom | From the defect (Å) | Offset x, y, z (Å) | Moved (Å) | Moment (μB) |
|---|---|---|---|---|
| B37 (the defect's) | 0.00 | 0.00 0.00 0.00 |  | 0.01 |
| O54 | 1.33 | 0.57 −0.80 −0.90 | 0.46 | 0.01 |
| O48 | 1.39 | 0.38 0.25 1.31 | 0.39 | 0.00 |
| O40 | 1.42 | −1.03 0.66 −0.74 | 0.68 | 0.00 |
| B27 | 2.04 | −0.38 −0.20 −1.99 | 0.23 | 0.00 |
| B8 | 2.39 | 1.83 0.51 1.44 | 0.32 | 0.00 |
| B24 | 2.48 | −2.42 0.39 −0.37 | 0.32 | 0.00 |
| B3 | 2.67 | −0.46 −0.27 2.61 | 0.18 | 0.01 |
| O58 | 2.75 | 2.33 1.35 0.56 | 0.29 | 0.00 |
| O73 | 2.77 | −1.33 −1.29 2.06 | 0.10 | −0.05 |
| O90 | 2.96 | 0.21 0.64 −2.89 | 0.40 | 0.00 |
| O52 | 3.01 | −1.24 −1.20 −2.47 | 0.23 | −0.03 |
| Ag105 | 3.01 | −0.19 3.00 0.08 | 0.29 | −0.01 |
| O67 | 3.11 | −2.93 −0.78 −0.71 | 0.14 | 0.00 |
| O57 | 3.28 | −2.96 1.37 0.31 | 0.38 | 0.00 |
| B5 | 3.41 | 2.35 −1.40 −2.03 | 0.57 | 0.00 |
| O44 | 3.61 | 3.15 −1.51 −0.93 | 0.45 | 0.00 |
| O72 | 5.48 | −1.04 −4.70 −2.61 | 0.33 | 0.07 |
| Ag109 | 5.61 | −0.22 2.73 −4.90 | 0.15 | −0.25 |

These pairs are much closer than any of their kind in the perfect crystal: B–B at 2.04 Å.

VASP's levels round the last filled one were these, in eV.

```
 spin component 1
 k-point     1 :       0.2300   -0.2300   -0.2500
  band No.  band energies     occupation
    295       1.7816      1.00000
    296       1.8308      1.00000
    297       1.9062      1.00000
    298       1.9345      1.00000
    299       1.9707      1.00000
    300       2.0237      0.86203
    301       2.0546      0.13797
    302       2.4905      0.00000
    303       2.5396      0.00000
    304       2.9016      0.00000
    305       2.9119      0.00000
    306       3.0019      0.00000
 spin component 2
 k-point     1 :       0.2300   -0.2300   -0.2500
  band No.  band energies     occupation
    286       1.6480      1.00000
    287       1.6703      1.00000
    288       1.7153      1.00000
    289       1.7591      1.00000
    290       1.7738      1.00000
    291       1.8432      1.00000
    292       3.9294      0.00000
    293       4.0456      0.00000
    294       4.0477      0.00000
    295       4.3137      0.00000
    296       4.4336      0.00000
    297       4.4352      0.00000
```

The mean potential at the atoms differs from the perfect cell's so that −0.034 eV is added to each, and the perfect cell's highest filled level, 1.893 eV, is taken away. The shares are from VASP's projections on the atoms.

| Spin | Band | Level (eV) | Filling | Atoms spanned | Largest shares |
|---|---|---|---|---|---|
| up | 300 | 0.10 | 0.86 | 7.3 | Ag107 23%, Ag109 20%, Ag108 17% |
| up | 301 | 0.13 | 0.14 | 7.7 | Ag109 26%, Ag106 15%, Ag107 13% |
| down | 291 | −0.08 | 1.00 | 2.3 | Ag104 66%, O41 6%, Ag107 5% |
| down | 292 | 2.00 | 0.00 | 1.2 | Mn102 93% |

The defect, or an ion beside it, has taken one or more electrons from the host, each of which leaves a hole. The orbital that holds the hole, or part of it, spans 7.7 atoms and lies near the valence band's edge, so the hole has gone to the band. From this start the defect doesn't localise that carrier, so this isn't counted as a charge state of its own. The carrier is taken as free, which leaves out any weaker binding.

##### Charge +2

VASP printed this energy after each step of the relaxation, in eV, and then these last iterations.

```
   1 F= -.10517050E+04 E0= -.10517038E+04  d E =-.225960E-02  mag=    10.0044
   1 F= -.10513794E+04 E0= -.10513792E+04  d E =-.105138E+04  mag=    10.0006
   2 F= -.10524612E+04 E0= -.10524605E+04  d E =-.105246E+04  mag=    10.0005
   3 F= -.10526568E+04 E0= -.10526559E+04  d E =-.105266E+04  mag=    10.0011
   4 F= -.10520864E+04 E0= -.10520847E+04  d E =-.105209E+04  mag=    10.0365
   5 F= -.10530207E+04 E0= -.10530207E+04  d E =-.105302E+04  mag=    10.0036
   1 F= -.10527992E+04 E0= -.10527987E+04  d E =-.108436E-02  mag=    10.0000
   1 F= -.10531010E+04 E0= -.10530994E+04  d E =-.310146E-02  mag=    10.0006
   1 F= -.10529565E+04 E0= -.10529553E+04  d E =-.250557E-02  mag=    10.0096
   1 F= -.10531677E+04 E0= -.10531661E+04  d E =-.316656E-02  mag=    10.0001
   1 F= -.10530815E+04 E0= -.10530793E+04  d E =-.440039E-02  mag=    10.0000
   1 F= -.10532107E+04 E0= -.10532098E+04  d E =-.174564E-02  mag=    10.1145
   1 F= -.10531556E+04 E0= -.10531541E+04  d E =-.294456E-02  mag=    10.0010
   1 F= -.10532415E+04 E0= -.10532398E+04  d E =-.344895E-02  mag=    10.0000
   1 F= -.10532079E+04 E0= -.10532059E+04  d E =-.386513E-02  mag=    10.0002
   1 F= -.10532583E+04 E0= -.10532564E+04  d E =-.389796E-02  mag=    10.0000
   1 F= -.10532650E+04 E0= -.10532632E+04  d E =-.348458E-02  mag=     9.9995
   1 F= -.10532554E+04 E0= -.10532538E+04  d E =-.324754E-02  mag=    10.0000
   1 F= -.10532675E+04 E0= -.10532659E+04  d E =-.317248E-02  mag=    10.0000
   1 F= -.10532443E+04 E0= -.10532426E+04  d E =-.339537E-02  mag=     9.9999
   1 F= -.10532815E+04 E0= -.10532798E+04  d E =-.352250E-02  mag=    10.0004
   1 F= -.10532722E+04 E0= -.10532704E+04  d E =-.350872E-02  mag=     9.9974
   1 F= -.10532772E+04 E0= -.10532758E+04  d E =-.295986E-02  mag=    10.0035
   1 F= -.10532658E+04 E0= -.10532642E+04  d E =-.319110E-02  mag=    10.0000
   1 F= -.10532759E+04 E0= -.10532742E+04  d E =-.339383E-02  mag=    10.0005
   1 F= -.10532230E+04 E0= -.10532214E+04  d E =-.328710E-02  mag=     9.9999
   1 F= -.10532906E+04 E0= -.10532890E+04  d E =-.321168E-02  mag=    10.0000
   1 F= -.10532717E+04 E0= -.10532703E+04  d E =-.285658E-02  mag=    10.0000
   1 F= -.10532880E+04 E0= -.10532863E+04  d E =-.354347E-02  mag=    10.0000
   1 F= -.10532467E+04 E0= -.10532451E+04  d E =-.324589E-02  mag=    10.0000
   1 F= -.10532878E+04 E0= -.10532869E+04  d E =-.198954E-02  mag=    10.0342
   1 F= -.10532812E+04 E0= -.10532794E+04  d E =-.352575E-02  mag=    10.0014
   1 F= -.10532768E+04 E0= -.10532750E+04  d E =-.362392E-02  mag=    10.0000
   1 F= -.10532767E+04 E0= -.10532750E+04  d E =-.345359E-02  mag=    10.0000

       N       E                     dE             d eps       ncg     rms          rms(c)
DAV:   1    -0.105327718535E+04   -0.10533E+04   -0.11108E-02   752   0.180E-01    0.604E-01
DAV:   2    -0.105327691294E+04    0.27241E-03   -0.76011E-04   704   0.611E-02    0.517E-01
DAV:   3    -0.105327674847E+04    0.16447E-03   -0.28438E-04   704   0.256E-02
   1 F= -.10532767E+04 E0= -.10532750E+04  d E =-.345359E-02  mag=    10.0000

  free  energy   TOTEN  =     -1053.27674847 eV
  energy  without entropy=    -1053.27329489  energy(sigma->0) =    -1053.27502168
```

It started from PET-MAD's structure, with the bonds round one or two ions bent to hold the extra charge, slightly shaken. In 34 steps F fell by 1.57 eV, E0 ended at −1053.2750 eV, and the largest force ended at 0.301 eV/Å. The cell's moment is 10.00 μB, against 9.00 without the defect. The relaxation and the second sampling of k took 128 min of wall time on 16 CPU cores.

Its atoms are B 1 to 37, O 38 to 100, Mn 101 to 103 and Ag 104 to 109. These are the relaxed atoms nearest to the defect, and any others that moved far, with the moments that VASP found in their spheres.

| Atom | From the defect (Å) | Offset x, y, z (Å) | Moved (Å) | Moment (μB) |
|---|---|---|---|---|
| B37 (the defect's) | 0.00 | 0.00 0.00 0.00 |  | 0.00 |
| O48 | 1.33 | 0.41 0.37 1.21 | 0.64 | 0.00 |
| O54 | 1.35 | 0.42 −0.95 −0.86 | 0.22 | 0.01 |
| O40 | 1.46 | −1.06 0.64 −0.77 | 0.48 | 0.00 |
| B27 | 2.07 | −0.58 −0.27 −1.97 | 0.20 | 0.00 |
| B24 | 2.45 | −2.40 0.45 −0.18 | 0.20 | 0.00 |
| B8 | 2.45 | 1.76 0.55 1.61 | 0.32 | 0.00 |
| O90 | 2.96 | 0.06 0.46 −2.93 | 0.15 | 0.00 |
| Ag105 | 3.02 | −0.26 2.98 0.38 | 0.28 | −0.01 |
| O52 | 3.03 | −1.47 −1.28 −2.31 | 0.15 | −0.02 |
| O58 | 3.04 | 2.57 1.35 0.91 | 0.63 | 0.00 |
| O73 | 3.11 | −1.47 −1.32 2.40 | 0.15 | −0.03 |
| O67 | 3.11 | −3.01 −0.70 −0.43 | 0.11 | 0.00 |
| O57 | 3.16 | −2.75 1.46 0.58 | 0.11 | 0.00 |
| B3 | 3.23 | −0.65 −0.45 3.14 | 0.50 | 0.01 |
| B5 | 3.24 | 2.29 −1.33 −1.86 | 0.61 | 0.00 |
| O43 | 3.41 | 1.80 2.77 −0.83 | 0.33 | 0.00 |
| O44 | 3.43 | 3.04 −1.40 −0.73 | 0.45 | 0.00 |
| O89 | 4.99 | 1.13 4.02 −2.73 | 0.41 | 0.00 |
| O78 | 5.93 | −2.61 1.62 5.08 | 0.38 | 0.00 |
| O81 | 6.20 | 5.24 1.96 −2.67 | 0.31 | −0.02 |

These pairs are much closer than any of their kind in the perfect crystal: B–B at 2.07 Å.

VASP's levels round the last filled one were these, in eV.

```
 spin component 1
 k-point     1 :       0.2300   -0.2300   -0.2500
  band No.  band energies     occupation
    296       1.8383      1.00000
    297       1.8921      1.00000
    298       1.9120      1.00000
    299       1.9419      1.00000
    300       1.9610      0.99994
    301       1.9934      0.93819
    302       2.0369      0.06187
    303       2.6775      0.00000
    304       2.8192      0.00000
    305       2.8678      0.00000
    306       3.5074      0.00000
    307       6.5190      0.00000
 spin component 2
 k-point     1 :       0.2300   -0.2300   -0.2500
  band No.  band energies     occupation
    286       1.7148      1.00000
    287       1.7412      1.00000
    288       1.7599      1.00000
    289       1.7960      1.00000
    290       1.8113      1.00000
    291       1.8709      1.00000
    292       4.1786      0.00000
    293       4.2991      0.00000
    294       4.3045      0.00000
    295       4.7995      0.00000
    296       4.8459      0.00000
    297       5.0068      0.00000
```

The mean potential at the atoms differs from the perfect cell's so that −0.088 eV is added to each, and the perfect cell's highest filled level, 1.893 eV, is taken away. The shares are from VASP's projections on the atoms.

| Spin | Band | Level (eV) | Filling | Atoms spanned | Largest shares |
|---|---|---|---|---|---|
| up | 301 | 0.01 | 0.94 | 7.5 | Ag107 30%, Ag106 13%, Ag108 11% |
| up | 302 | 0.06 | 0.06 | 9.1 | Ag109 25%, Ag108 12%, Ag104 11% |
| down | 291 | −0.11 | 1.00 | 6.1 | Ag106 30%, Ag105 20%, Ag108 15% |
| down | 292 | 2.20 | 0.00 | 1.1 | Mn103 93% |

The defect, or an ion beside it, has taken one or more electrons from the host, each of which leaves a hole. The orbital that holds the hole, or part of it, spans 9.1 atoms and lies near the valence band's edge, so the hole has gone to the band. From this start the defect doesn't localise that carrier, so this isn't counted as a charge state of its own. The carrier is taken as free, which leaves out any weaker binding.

##### Charge +1

VASP printed this energy after each step of the relaxation, in eV, and then these last iterations.

```
   1 F= -.10493371E+04 E0= -.10493331E+04  d E =-.807670E-02  mag=    10.9999
   1 F= -.10486904E+04 E0= -.10486904E+04  d E =-.104869E+04  mag=     3.3372
   2 F= -.10502164E+04 E0= -.10502116E+04  d E =-.105022E+04  mag=     3.5415
   3 F= -.10503643E+04 E0= -.10503643E+04  d E =-.105036E+04  mag=     2.7366
   4 F= -.10498719E+04 E0= -.10498719E+04  d E =-.104987E+04  mag=     2.9975
   5 F= -.10508667E+04 E0= -.10508667E+04  d E =-.105087E+04  mag=     2.9955
   6 F= -.10503925E+04 E0= -.10503924E+04  d E =-.105039E+04  mag=     2.9995
   7 F= -.10509932E+04 E0= -.10509932E+04  d E =-.105099E+04  mag=     3.0014
   8 F= -.10507508E+04 E0= -.10507508E+04  d E =-.105075E+04  mag=     2.9997
   9 F= -.10510072E+04 E0= -.10510072E+04  d E =-.105101E+04  mag=     3.0015
  10 F= -.10509326E+04 E0= -.10509326E+04  d E =-.105093E+04  mag=     2.9990
  11 F= -.10509623E+04 E0= -.10509623E+04  d E =-.105096E+04  mag=     3.0001
  12 F= -.10510774E+04 E0= -.10510774E+04  d E =-.105108E+04  mag=     3.0002
  13 F= -.10511330E+04 E0= -.10511330E+04  d E =-.105113E+04  mag=     3.0000
  14 F= -.10510575E+04 E0= -.10510575E+04  d E =-.105106E+04  mag=     2.9999
  15 F= -.10511561E+04 E0= -.10511561E+04  d E =-.105116E+04  mag=     3.0003
  16 F= -.10511151E+04 E0= -.10511151E+04  d E =-.105112E+04  mag=     3.0000
  17 F= -.10511654E+04 E0= -.10511654E+04  d E =-.105117E+04  mag=     2.9999
  18 F= -.10511477E+04 E0= -.10511477E+04  d E =-.105115E+04  mag=     2.9999
  19 F= -.10511626E+04 E0= -.10511626E+04  d E =-.105116E+04  mag=     2.9999
  20 F= -.10511248E+04 E0= -.10511248E+04  d E =-.105112E+04  mag=     3.0000
  21 F= -.10511637E+04 E0= -.10511637E+04  d E =-.105116E+04  mag=     3.0000
  22 F= -.10511531E+04 E0= -.10511531E+04  d E =-.105115E+04  mag=     3.0002
  23 F= -.10511612E+04 E0= -.10511612E+04  d E =-.105116E+04  mag=     2.9998
  24 F= -.10511262E+04 E0= -.10511262E+04  d E =-.105113E+04  mag=     2.9998
   1 F= -.10511613E+04 E0= -.10511613E+04  d E =-.210478E-31  mag=     3.0000

       N       E                     dE             d eps       ncg     rms          rms(c)
...
DAV:   6    -0.105117611585E+04   -0.11770E-01   -0.23009E-01  1312   0.132E+00    0.116E+00
DAV:   7    -0.105116500029E+04    0.11116E-01   -0.84777E-02  1368   0.888E-01    0.535E-01
DAV:   8    -0.105116384529E+04    0.11550E-02   -0.13906E-02  1336   0.357E-01    0.400E-01
DAV:   9    -0.105116170103E+04    0.21443E-02   -0.42970E-03  1656   0.293E-01    0.192E-01
DAV:  10    -0.105116123464E+04    0.46639E-03   -0.22128E-03  1328   0.180E-01    0.102E-01
DAV:  11    -0.105116126942E+04   -0.34780E-04   -0.18331E-03  1320   0.123E-01
   1 F= -.10511613E+04 E0= -.10511613E+04  d E =-.210478E-31  mag=     3.0000

  free  energy   TOTEN  =     -1051.16126942 eV
  energy  without entropy=    -1051.16126942  energy(sigma->0) =    -1051.16126942
```

It has 2 electrons more than the nominal charges would give. It started from PET-MAD's structure, with the bonds round one or two ions bent to hold the extra charge, slightly shaken. In 26 steps F fell by 1.82 eV, E0 ended at −1051.1613 eV, and the largest force ended at 0.272 eV/Å. The cell's moment is 3.00 μB, against 9.00 without the defect. The relaxation and the second sampling of k took 73 min of wall time on 16 CPU cores.

Its atoms are B 1 to 37, O 38 to 100, Mn 101 to 103 and Ag 104 to 109. These are the relaxed atoms nearest to the defect, and any others that moved far, with the moments that VASP found in their spheres.

| Atom | From the defect (Å) | Offset x, y, z (Å) | Moved (Å) | Moment (μB) |
|---|---|---|---|---|
| B37 (the defect's) | 0.00 | 0.00 0.00 0.00 |  | 0.00 |
| O48 | 1.33 | 0.40 0.39 1.21 | 0.64 | 0.00 |
| O54 | 1.35 | 0.42 −0.96 −0.84 | 0.23 | 0.01 |
| O40 | 1.45 | −1.05 0.63 −0.78 | 0.46 | 0.00 |
| B27 | 2.07 | −0.55 −0.28 −1.98 | 0.20 | 0.00 |
| B24 | 2.45 | −2.40 0.44 −0.21 | 0.16 | 0.00 |
| B8 | 2.46 | 1.74 0.59 1.63 | 0.31 | 0.00 |
| O90 | 2.97 | 0.12 0.44 −2.93 | 0.14 | 0.00 |
| Ag105 | 2.98 | −0.28 2.95 0.35 | 0.25 | 0.00 |
| O52 | 3.03 | −1.44 −1.29 −2.33 | 0.12 | −0.02 |
| O58 | 3.05 | 2.52 1.43 0.95 | 0.61 | 0.00 |
| O73 | 3.10 | −1.49 −1.31 2.39 | 0.12 | 0.02 |
| O67 | 3.11 | −2.99 −0.71 −0.45 | 0.08 | 0.00 |
| O57 | 3.15 | −2.74 1.44 0.55 | 0.12 | 0.00 |
| B5 | 3.23 | 2.31 −1.35 −1.81 | 0.62 | 0.00 |
| B3 | 3.24 | −0.69 −0.44 3.14 | 0.48 | −0.01 |
| O44 | 3.44 | 3.04 −1.46 −0.66 | 0.44 | 0.00 |
| O89 | 5.01 | 1.11 4.02 −2.78 | 0.36 | 0.00 |
| O78 | 5.98 | −2.67 1.56 5.13 | 0.33 | 0.00 |

On the way, 1 of the magnetic ions' moments turned over, so this energy also has that change of spin order in it.

VASP's levels round the last filled one were these, in eV.

```
 spin component 1
 k-point     1 :       0.2300   -0.2300   -0.2500
  band No.  band energies     occupation
    293       2.0633      1.00000
    294       2.0875      1.00000
    295       2.1053      1.00000
    296       2.1611      1.00000
    297       2.2425      1.00000
    298       2.3010      1.00000
    299       2.6768      0.00000
    300       2.8124      0.00000
    301       2.8484      0.00000
    302       5.1725      0.00000
    303       5.3280      0.00000
    304       5.4597      0.00000
 spin component 2
 k-point     1 :       0.2300   -0.2300   -0.2500
  band No.  band energies     occupation
    290       2.0513      1.00000
    291       2.0768      1.00000
    292       2.0944      1.00000
    293       2.1494      1.00000
    294       2.2306      1.00000
    295       2.2547      1.00000
    296       3.5701      0.00000
    297       4.1455      0.00000
    298       4.2702      0.00000
    299       4.2759      0.00000
    300       4.8258      0.00000
    301       4.8835      0.00000
```

The mean potential at the atoms differs from the perfect cell's so that −0.107 eV is added to each, and the perfect cell's highest filled level, 1.893 eV, is taken away. The shares are from VASP's projections on the atoms.

| Spin | Band | Level (eV) | Filling | Atoms spanned | Largest shares |
|---|---|---|---|---|---|
| up | 295 | 0.10 | 1.00 | 4.5 | Ag106 41%, Ag107 17%, Ag108 11% |
| up | 296 | 0.16 | 1.00 | 3.1 | Ag107 55%, Ag109 12%, Ag104 7% |
| up | 297 | 0.24 | 1.00 | 2.3 | Ag109 65%, Ag107 8%, O80 6% |
| up | 298 | 0.30 | 1.00 | 2.1 | Ag109 69%, O85 6%, Ag104 4% |
| up | 299 | 0.68 | 0.00 | 2.9 | Mn101 55%, O74 15%, O72 11% |
| down | 293 | 0.15 | 1.00 | 3 | Ag107 55%, Ag109 11%, Ag104 9% |
| down | 294 | 0.23 | 1.00 | 2.5 | Ag109 62%, Ag107 8%, O80 7% |
| down | 295 | 0.25 | 1.00 | 2 | Ag109 69%, O85 6%, Ag104 4% |
| down | 296 | 1.57 | 0.00 | 2.6 | Mn102 60%, O95 12%, O93 11% |

VASP's potentials at the atoms were these, in eV.

```
       1 -32.3108       2 -32.0584       3 -32.6928       4 -32.0435       5 -32.4852
       6 -31.8808       7 -32.0365       8 -32.7695       9 -31.9676      10 -32.1436
      11 -32.3430      12 -31.9843      13 -31.6514      14 -32.2675      15 -32.0282
      16 -31.7583      17 -31.9614      18 -31.9887      19 -31.8422      20 -31.9144
      21 -31.8392      22 -31.6931      23 -31.8907      24 -33.2532      25 -32.0288
      26 -32.0616      27 -33.3761      28 -31.8334      29 -31.9941      30 -32.2231
      31 -31.7785      32 -32.5977      33 -31.9911      34 -32.0405      35 -31.9555
      36 -32.4204      37 -34.0375      38 -76.5422      39 -76.4890      40 -79.2179
      41 -76.5784      42 -76.6493      43 -76.5781      44 -76.9635      45 -76.7472
      46 -76.4722      47 -76.4815      48 -78.5063      49 -76.2998      50 -75.9598
      51 -76.9585      52 -77.3367      53 -76.9124      54 -78.0878      55 -76.0001
      56 -76.9994      57 -77.7069      58 -77.3321      59 -76.6649      60 -76.7379
      61 -77.1151      62 -76.4622      63 -76.4104      64 -76.3774      65 -76.2179
      66 -76.2115      67 -77.2586      68 -76.2539      69 -76.4402      70 -76.2441
      71 -76.9733      72 -76.8592      73 -77.1101      74 -77.2453      75 -77.1910
      76 -76.9485      77 -76.6986      78 -77.0397      79 -76.8189      80 -76.1524
      81 -76.4092      82 -76.4404      83 -76.4845      84 -77.3117      85 -76.3433
      86 -76.4397      87 -76.3430      88 -76.7115      89 -76.1786      90 -77.3165
      91 -76.5430      92 -77.0725      93 -76.6377      94 -77.0132      95 -76.7186
      96 -76.9505      97 -76.2124      98 -77.0486      99 -76.9465     100 -77.0921
     101 -78.7168     102 -78.2996     103 -79.6037     104 -78.2740     105 -78.7931
     106 -78.2422     107 -78.1034     108 -78.2417     109 -78.0881
```

The point-charge model gives +0.334 eV for the images. Beyond 5.25 Å the 48 far atoms' potentials differ from the model's by −0.166 V, with a scatter of 0.186 V. So E_corr = 0.334 − (+1)(−0.166) = +0.500 eV.

E_defect − E_perfect = −1051.1613 − (−1039.6999) = −11.461 eV.

With the second sampling of k the same atoms gave this.

```
   1 F= -.10511460E+04 E0= -.10511460E+04  d E =-.182650E-12  mag=     3.0000
```

There the difference is −1051.1460 − (−1039.6811) = −11.465 eV. The error bar is √(0.004² + 0.186² + 0.010²), which is rounded to 0.19 eV.

Against the pure elements, with E_F = 0, E_f = −11.461 + (0.500) − (−7.321) + (+1)(1.981) = −1.66 ± 0.19 eV. It becomes −1.66 − (−6.49) = 4.83 eV when O-rich and −1.66 − (−5.34) = 3.68 eV when O-poor.

##### Its transition levels

Only charge +1 counts as a state of its own, so no level is found.

#### The B-on-Mn antisite, on site Mn1

##### Charge +1

VASP printed this energy after each step of the relaxation, in eV, and then these last iterations.

```
   1 F= -.10289354E+04 E0= -.10289306E+04  d E =-.968960E-02  mag=     8.0000
   1 F= -.10292532E+04 E0= -.10292479E+04  d E =-.102925E+04  mag=     8.0000
   2 F= -.10277652E+04 E0= -.10277598E+04  d E =-.102777E+04  mag=     8.0000
   3 F= -.10298862E+04 E0= -.10298810E+04  d E =-.102989E+04  mag=     8.0000
   4 F= -.10290000E+04 E0= -.10289971E+04  d E =-.102900E+04  mag=     8.0000
   5 F= -.10303517E+04 E0= -.10303479E+04  d E =-.103035E+04  mag=     8.0000
   6 F= -.10309622E+04 E0= -.10309585E+04  d E =-.103096E+04  mag=     8.0000
   7 F= -.10312734E+04 E0= -.10312689E+04  d E =-.103127E+04  mag=     8.0000
   8 F= -.10310445E+04 E0= -.10310415E+04  d E =-.103104E+04  mag=     8.0000
   9 F= -.10317078E+04 E0= -.10317044E+04  d E =-.103171E+04  mag=     8.0000
  10 F= -.10316176E+04 E0= -.10316160E+04  d E =-.103162E+04  mag=     8.0000
  11 F= -.10321669E+04 E0= -.10321645E+04  d E =-.103217E+04  mag=     8.0000
  12 F= -.10317836E+04 E0= -.10317823E+04  d E =-.103178E+04  mag=     8.0000
  13 F= -.10322764E+04 E0= -.10322746E+04  d E =-.103228E+04  mag=     8.0000
  14 F= -.10314630E+04 E0= -.10314625E+04  d E =-.103146E+04  mag=     8.0000
  15 F= -.10324785E+04 E0= -.10324772E+04  d E =-.103248E+04  mag=     8.0000
  16 F= -.10316635E+04 E0= -.10316623E+04  d E =-.103166E+04  mag=     8.0000
  17 F= -.10325434E+04 E0= -.10325422E+04  d E =-.103254E+04  mag=     8.0000
  18 F= -.10323154E+04 E0= -.10323143E+04  d E =-.103232E+04  mag=     8.0000
  19 F= -.10325938E+04 E0= -.10325928E+04  d E =-.103259E+04  mag=     8.0000
  20 F= -.10323056E+04 E0= -.10323034E+04  d E =-.103231E+04  mag=     8.0000
  21 F= -.10326229E+04 E0= -.10326214E+04  d E =-.103262E+04  mag=     8.0000
  22 F= -.10325478E+04 E0= -.10325453E+04  d E =-.103255E+04  mag=     8.0000
  23 F= -.10326616E+04 E0= -.10326598E+04  d E =-.103266E+04  mag=     8.0000
  24 F= -.10324488E+04 E0= -.10324465E+04  d E =-.103245E+04  mag=     8.0000
  25 F= -.10326723E+04 E0= -.10326698E+04  d E =-.103267E+04  mag=     8.0000
  26 F= -.10325606E+04 E0= -.10325579E+04  d E =-.103256E+04  mag=     8.0000
  27 F= -.10326960E+04 E0= -.10326931E+04  d E =-.103270E+04  mag=     8.0000
  28 F= -.10327004E+04 E0= -.10326973E+04  d E =-.103270E+04  mag=     8.0000
  29 F= -.10326945E+04 E0= -.10326916E+04  d E =-.103269E+04  mag=     8.0000
  30 F= -.10327285E+04 E0= -.10327263E+04  d E =-.103273E+04  mag=     8.0000
  31 F= -.10312041E+04 E0= -.10312018E+04  d E =-.103120E+04  mag=     8.0000
  32 F= -.10326539E+04 E0= -.10326521E+04  d E =-.103265E+04  mag=     8.0000
  33 F= -.10328007E+04 E0= -.10327988E+04  d E =-.103280E+04  mag=     8.0000
  34 F= -.10325906E+04 E0= -.10325883E+04  d E =-.103259E+04  mag=     8.0000
  35 F= -.10328653E+04 E0= -.10328631E+04  d E =-.103287E+04  mag=     8.0000
  36 F= -.10328203E+04 E0= -.10328177E+04  d E =-.103282E+04  mag=     8.0000
  37 F= -.10329181E+04 E0= -.10329157E+04  d E =-.103292E+04  mag=     8.0000
  38 F= -.10328832E+04 E0= -.10328807E+04  d E =-.103288E+04  mag=     8.0000
  39 F= -.10329466E+04 E0= -.10329441E+04  d E =-.103295E+04  mag=     8.0000
  40 F= -.10328774E+04 E0= -.10328745E+04  d E =-.103288E+04  mag=     8.0000
  41 F= -.10329596E+04 E0= -.10329567E+04  d E =-.103296E+04  mag=     8.0000
  42 F= -.10328367E+04 E0= -.10328333E+04  d E =-.103284E+04  mag=     8.0000
  43 F= -.10319031E+04 E0= -.10318986E+04  d E =-.103190E+04  mag=     8.0000
  44 F= -.10328089E+04 E0= -.10328049E+04  d E =-.103281E+04  mag=     8.0000
  45 F= -.10328619E+04 E0= -.10328587E+04  d E =-.103286E+04  mag=     8.0000
  46 F= -.10328220E+04 E0= -.10328191E+04  d E =-.103282E+04  mag=     8.0000
  47 F= -.10329153E+04 E0= -.10329122E+04  d E =-.103292E+04  mag=     8.0000
  48 F= -.10329158E+04 E0= -.10329127E+04  d E =-.103292E+04  mag=     8.0000
   1 F= -.10329239E+04 E0= -.10329211E+04  d E =-.560813E-02  mag=     8.0000
   1 F= -.10329687E+04 E0= -.10329669E+04  d E =-.373785E-02  mag=     8.0000

       N       E                     dE             d eps       ncg     rms          rms(c)
DAV:   1    -0.103297096074E+04   -0.10330E+04   -0.25244E-02   704   0.116E-01    0.130E+00
DAV:   2    -0.103296921546E+04    0.17453E-02   -0.19845E-03   664   0.763E-02    0.100E+00
DAV:   3    -0.103296872744E+04    0.48803E-03   -0.94776E-04   656   0.420E-02
   1 F= -.10329687E+04 E0= -.10329669E+04  d E =-.373785E-02  mag=     8.0000

  free  energy   TOTEN  =     -1032.96872744 eV
  energy  without entropy=    -1032.96498959  energy(sigma->0) =    -1032.96685852
```

It started from the perfect crystal's positions, slightly shaken. In 51 steps F fell by 4.03 eV, E0 ended at −1032.9669 eV, and the largest force ended at 0.303 eV/Å. The relaxation hadn't ended, with about 0.06 eV still to gain, so the energy is an upper bound. The cell's moment is 8.00 μB, against 9.00 without the defect. The relaxation and the second sampling of k took 285 min of wall time on 16 CPU cores.

Its atoms are B 1 to 37, O 38 to 100, Mn 101 to 102 and Ag 103 to 108. These are the relaxed atoms nearest to the defect, and any others that moved far, with the moments that VASP found in their spheres.

| Atom | From the defect (Å) | Offset x, y, z (Å) | Moved (Å) | Moment (μB) |
|---|---|---|---|---|
| B13 (the defect's) | 0.00 | 0.00 0.00 0.00 | 0.90 | 0.00 |
| O92 | 1.35 | 0.94 0.77 −0.60 | 0.50 | 0.00 |
| O72 | 1.38 | −1.15 −0.70 −0.33 | 0.40 | 0.01 |
| O74 | 1.43 | 0.69 −0.90 0.87 | 0.26 | 0.00 |
| B1 | 1.98 | 1.95 −0.25 −0.23 | 0.12 | 0.00 |
| B31 | 2.00 | −0.25 −1.95 0.36 | 0.20 | 0.00 |
| B17 | 2.73 | −2.68 −0.47 0.02 | 0.32 | 0.00 |
| O45 | 2.77 | 2.18 −1.24 −1.18 | 0.10 | 0.00 |
| O60 | 2.83 | 0.34 −2.74 −0.64 | 0.12 | 0.00 |
| O52 | 2.87 | −1.62 2.34 −0.37 | 0.29 | 0.22 |
| O97 | 2.97 | −2.76 0.67 0.87 | 0.51 | 0.13 |
| O54 | 3.07 | 0.40 2.91 0.90 | 0.50 | 0.01 |
| B11 | 3.08 | 1.42 −2.35 −1.39 | 0.08 | 0.00 |
| O59 | 3.12 | 3.08 0.07 0.50 | 0.32 | 0.00 |
| B5 | 3.28 | 1.68 2.77 0.52 | 0.61 | 0.00 |
| O67 | 4.59 | −3.27 2.96 1.29 | 0.31 | 0.01 |
| O100 | 5.08 | −3.00 −3.46 2.19 | 0.35 | 0.00 |

These pairs are much closer than any of their kind in the perfect crystal: B–B at 1.98 Å and B–B at 2.00 Å.

VASP's levels round the last filled one were these, in eV.

```
 spin component 1
 k-point     1 :       0.2300   -0.2300   -0.2500
  band No.  band energies     occupation
    289       1.1745      1.00000
    290       1.2493      1.00000
    291       1.2770      1.00000
    292       1.3282      1.00000
    293       1.3566      1.00000
    294       1.4019      1.00000
    295       2.3601      0.00000
    296       2.3691      0.00000
    297       2.4058      0.00000
    298       2.4177      0.00000
    299       6.4296      0.00000
    300       6.9850      0.00000
 spin component 2
 k-point     1 :       0.2300   -0.2300   -0.2500
  band No.  band energies     occupation
    281       1.3093      1.00000
    282       1.3945      1.00000
    283       1.4499      1.00000
    284       1.5046      1.00000
    285       1.5348      0.99345
    286       1.5478      0.94076
    287       1.5912      0.06579
    288       1.6583      0.00000
    289       3.7151      0.00000
    290       3.7864      0.00000
    291       3.8598      0.00000
    292       3.8613      0.00000
```

The mean potential at the atoms differs from the perfect cell's so that +0.139 eV is added to each, and the perfect cell's highest filled level, 1.893 eV, is taken away. The shares are from VASP's projections on the atoms.

| Spin | Band | Level (eV) | Filling | Atoms spanned | Largest shares |
|---|---|---|---|---|---|
| up | 294 | −0.35 | 1.00 | 3.3 | Ag106 53%, Ag108 13%, Ag107 6% |
| up | 295 | 0.61 | 0.00 | 3.8 | Mn101 47%, O50 12%, O55 12% |
| down | 286 | −0.21 | 0.94 | 6.3 | Ag107 30%, Ag105 18%, Ag108 17% |
| down | 287 | −0.16 | 0.07 | 10.2 | Ag103 22%, Ag105 14%, Ag104 11% |

The defect, or an ion beside it, has taken one or more electrons from the host, each of which leaves a hole. The orbital that holds the hole, or part of it, spans 10.2 atoms and lies near the valence band's edge, so the hole has gone to the band. From this start the defect doesn't localise that carrier, so this isn't counted as a charge state of its own. The carrier is taken as free, which leaves out any weaker binding.

##### Charge 0

VASP printed this energy after each step of the relaxation, in eV, and then these last iterations.

```
   1 F= -.10300404E+04 E0= -.10300349E+04  d E =-.110000E-01  mag=     5.0028
   1 F= -.10294841E+04 E0= -.10294789E+04  d E =-.102948E+04  mag=     5.7544
   1 F= -.10308149E+04 E0= -.10308098E+04  d E =-.102268E-01  mag=     5.0000
   1 F= -.10304382E+04 E0= -.10304329E+04  d E =-.106563E-01  mag=     5.6782
   1 F= -.10311358E+04 E0= -.10311296E+04  d E =-.125366E-01  mag=     6.8048
   1 F= -.10311179E+04 E0= -.10311145E+04  d E =-.680118E-02  mag=     4.9989
   1 F= -.10312932E+04 E0= -.10312901E+04  d E =-.606488E-02  mag=     4.9992
   1 F= -.10311177E+04 E0= -.10311141E+04  d E =-.716388E-02  mag=     5.0000
   1 F= -.10315293E+04 E0= -.10315236E+04  d E =-.113189E-01  mag=     5.7782
   1 F= -.10313229E+04 E0= -.10313171E+04  d E =-.116032E-01  mag=     6.0973
   1 F= -.10318087E+04 E0= -.10318036E+04  d E =-.101773E-01  mag=     6.6991
   1 F= -.10315942E+04 E0= -.10315913E+04  d E =-.569989E-02  mag=     5.0000
   1 F= -.10320839E+04 E0= -.10320782E+04  d E =-.114248E-01  mag=     6.0561
   1 F= -.10321266E+04 E0= -.10321240E+04  d E =-.517642E-02  mag=     5.0000
   1 F= -.10319935E+04 E0= -.10319893E+04  d E =-.847176E-02  mag=     5.3127
   1 F= -.10322768E+04 E0= -.10322746E+04  d E =-.457353E-02  mag=     5.0129
   1 F= -.10320727E+04 E0= -.10320712E+04  d E =-.308643E-02  mag=     5.0000
   1 F= -.10322768E+04 E0= -.10322745E+04  d E =-.462023E-02  mag=     4.9955
   1 F= -.10322771E+04 E0= -.10322748E+04  d E =-.462695E-02  mag=     5.0023
   1 F= -.10312868E+04 E0= -.10312851E+04  d E =-.345405E-02  mag=     7.0000
   1 F= -.10323437E+04 E0= -.10323379E+04  d E =-.115707E-01  mag=     6.0008
   1 F= -.10324405E+04 E0= -.10324379E+04  d E =-.527656E-02  mag=     5.0000
   1 F= -.10326459E+04 E0= -.10326434E+04  d E =-.503937E-02  mag=     5.0005
   1 F= -.10327052E+04 E0= -.10327024E+04  d E =-.556280E-02  mag=     4.9997
   1 F= -.10331097E+04 E0= -.10331050E+04  d E =-.944164E-02  mag=     4.9997
   1 F= -.10317425E+04 E0= -.10317378E+04  d E =-.942949E-02  mag=     5.0005
   1 F= -.10333598E+04 E0= -.10333549E+04  d E =-.977464E-02  mag=     4.9982
   1 F= -.10328675E+04 E0= -.10328629E+04  d E =-.918505E-02  mag=     5.0000
   1 F= -.10334448E+04 E0= -.10334398E+04  d E =-.990078E-02  mag=     5.0000
   1 F= -.10333286E+04 E0= -.10333222E+04  d E =-.127624E-01  mag=     5.5709
   1 F= -.10334781E+04 E0= -.10334712E+04  d E =-.139685E-01  mag=     5.3819
   1 F= -.10334272E+04 E0= -.10334221E+04  d E =-.101131E-01  mag=     4.9990
   1 F= -.10335231E+04 E0= -.10335179E+04  d E =-.102995E-01  mag=     4.9996
   1 F= -.10334825E+04 E0= -.10334772E+04  d E =-.105602E-01  mag=     5.3134
   1 F= -.10335414E+04 E0= -.10335365E+04  d E =-.984175E-02  mag=     5.0000
   1 F= -.10334683E+04 E0= -.10334621E+04  d E =-.123766E-01  mag=     5.5425
   1 F= -.10335377E+04 E0= -.10335314E+04  d E =-.125587E-01  mag=     5.4683
   1 F= -.10335065E+04 E0= -.10335009E+04  d E =-.111903E-01  mag=     5.3546
   1 F= -.10335507E+04 E0= -.10335450E+04  d E =-.115889E-01  mag=     5.3307

       N       E                     dE             d eps       ncg     rms          rms(c)
DAV:   1    -0.103355109609E+04   -0.10336E+04   -0.81799E-03   768   0.115E-01    0.559E-01
DAV:   2    -0.103355081716E+04    0.27893E-03   -0.62109E-04   688   0.555E-02    0.399E-01
DAV:   3    -0.103355074927E+04    0.67884E-04   -0.20765E-04   704   0.233E-02
   1 F= -.10335507E+04 E0= -.10335450E+04  d E =-.115889E-01  mag=     5.3307

  free  energy   TOTEN  =     -1033.55074927 eV
  energy  without entropy=    -1033.53916040  energy(sigma->0) =    -1033.54495484
```

It has 1 electron more than the nominal charges would give. It started from PET-MAD's structure, with the bonds round one or two ions bent to hold the extra charge, slightly shaken. In 39 steps F fell by 3.51 eV, E0 ended at −1033.5449 eV, and the largest force ended at 0.133 eV/Å. The cell's moment is 5.32 μB, against 9.00 without the defect. The last 21 of those steps, a run of their own, and the second sampling of k took 376 min of wall time on 16 CPU cores.

Its atoms are B 1 to 37, O 38 to 100, Mn 101 to 102 and Ag 103 to 108. These are the relaxed atoms nearest to the defect, and any others that moved far, with the moments that VASP found in their spheres.

| Atom | From the defect (Å) | Offset x, y, z (Å) | Moved (Å) | Moment (μB) |
|---|---|---|---|---|
| B13 (the defect's) | 0.00 | 0.00 0.00 0.00 | 0.32 | 0.00 |
| O97 | 1.34 | −1.32 −0.04 0.23 | 0.70 | 0.00 |
| O54 | 1.41 | 0.65 1.25 −0.10 | 0.59 | 0.00 |
| O74 | 1.42 | 0.75 −1.19 −0.13 | 0.80 | 0.00 |
| B15 | 2.47 | −2.19 1.12 −0.15 | 0.29 | 0.00 |
| B5 | 2.57 | 2.21 1.27 −0.26 | 0.23 | 0.00 |
| B31 | 2.57 | −0.04 −2.54 −0.35 | 0.44 | 0.00 |
| B28 | 2.62 | −0.33 2.53 −0.58 | 0.22 | 0.00 |
| O52 | 2.67 | −1.47 1.93 −1.12 | 0.75 | −0.01 |
| B1 | 2.70 | 2.42 −1.08 −0.51 | 0.25 | 0.00 |
| O92 | 2.78 | 2.54 0.17 −1.11 | 0.77 | 0.00 |
| O72 | 2.81 | −1.12 −2.24 −1.28 | 0.62 | 0.00 |
| O91 | 3.23 | −0.50 −3.05 0.92 | 0.38 | 0.00 |
| O44 | 3.24 | 2.83 1.17 1.06 | 0.20 | 0.00 |
| B17 | 3.29 | −2.38 −2.11 −0.83 | 0.63 | 0.00 |
| O40 | 3.42 | −0.64 3.30 0.63 | 0.40 | −0.03 |
| O59 | 3.45 | 3.15 −1.17 0.76 | 0.52 | −0.01 |
| B10 | 3.72 | 3.44 0.01 1.41 | 0.36 | 0.00 |
| O68 | 4.06 | −3.38 −1.56 −1.63 | 0.38 | −0.01 |
| O56 | 5.01 | 4.40 0.08 2.40 | 0.46 | −0.02 |
| O100 | 5.08 | −2.20 −3.98 2.25 | 0.34 | 0.00 |
| O98 | 5.61 | 4.85 −0.07 −2.82 | 0.30 | −0.01 |

VASP's levels round the last filled one were these, in eV.

```
 spin component 1
 k-point     1 :       0.2300   -0.2300   -0.2500
  band No.  band energies     occupation
    288       1.4734      1.00000
    289       1.5037      1.00000
    290       1.5373      1.00000
    291       1.5698      1.00000
    292       1.5942      0.99993
    293       1.6329      0.85635
    294       1.6552      0.30355
    295       2.2468      0.00000
    296       2.2886      0.00000
    297       2.3590      0.00000
    298       2.3953      0.00000
    299       6.4845      0.00000
 spin component 2
 k-point     1 :       0.2300   -0.2300   -0.2500
  band No.  band energies     occupation
    283       1.3534      1.00000
    284       1.4066      1.00000
    285       1.4294      1.00000
    286       1.4643      1.00000
    287       1.5053      1.00000
    288       1.6338      0.84017
    289       3.6005      0.00000
    290       3.6684      0.00000
    291       3.7495      0.00000
    292       3.7554      0.00000
    293       3.7590      0.00000
    294       3.7620      0.00000
```

The mean potential at the atoms differs from the perfect cell's so that +0.094 eV is added to each, and the perfect cell's highest filled level, 1.893 eV, is taken away. The shares are from VASP's projections on the atoms.

| Spin | Band | Level (eV) | Filling | Atoms spanned | Largest shares |
|---|---|---|---|---|---|
| up | 293 | −0.17 | 0.86 | 9 | Ag106 18%, Ag107 17%, Ag104 16% |
| up | 294 | −0.14 | 0.30 | 7.8 | Ag103 24%, Ag104 21%, Ag106 12% |
| up | 295 | 0.45 | 0.00 | 3.6 | Mn102 47%, O76 14%, O71 14% |
| up | 296 | 0.49 | 0.00 | 3.6 | Mn102 48%, O96 13%, O51 13% |
| down | 288 | −0.16 | 0.84 | 2.1 | Ag108 68%, O80 6%, O90 6% |
| down | 289 | 1.80 | 0.00 | 2.2 | Mn101 57%, Mn102 36% |

Some of these orbitals are only partly filled, so a further distortion or another spin state could lower the energy.

E_defect − E_perfect = −1033.5449 − (−1039.6999) = 6.155 eV.

With the second sampling of k the same atoms gave this.

```
   1 F= -.10335674E+04 E0= -.10335651E+04  d E =-.460949E-02  mag=     5.0000
```

There the difference is −1033.5651 − (−1039.6811) = 6.116 eV. The error bar is √(0.039² + 0.013²), which is rounded to 0.04 eV.

Against the pure elements, with E_F = 0, E_f = 6.155 + (−13.135) − (−7.321) = 0.34 ± 0.04 eV. It becomes 0.34 + (−6.46) − (−6.49) = 0.36 eV when O-rich and 0.34 + (−4.93) − (−5.34) = 0.75 eV when O-poor.

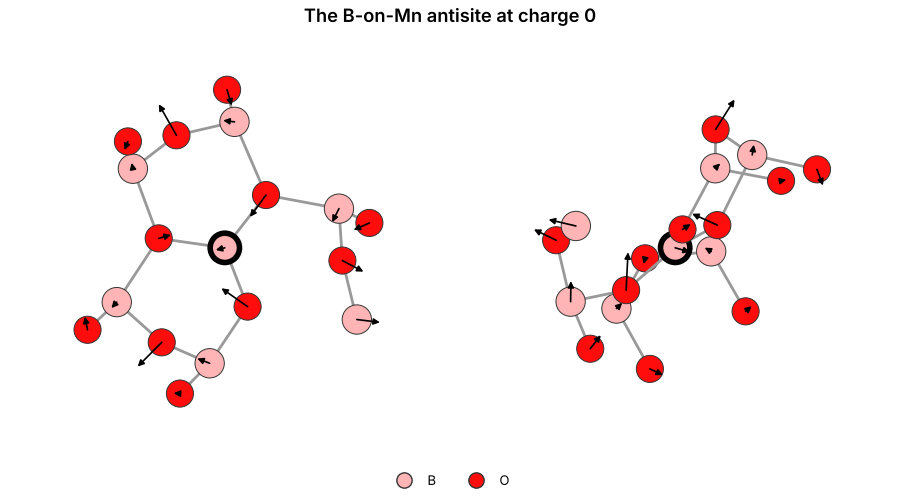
The relaxed atoms within 3.5 Å of the B-on-Mn antisite at charge 0, in two views. The defect's own atom has a thick black ring. An arrow starts at an atom's new place and shows the move that brought it there, at true scale, where that is over 0.1 Å.

##### Charge −1

VASP printed this energy after each step of the relaxation, in eV, and then these last iterations.

```
   1 F= -.10240498E+04 E0= -.10240498E+04  d E =-.226490E-09  mag=     6.0000
   1 F= -.10264806E+04 E0= -.10264806E+04  d E =-.102648E+04  mag=     6.0000
   2 F= -.10257521E+04 E0= -.10257521E+04  d E =-.102575E+04  mag=     6.0000
   3 F= -.10267234E+04 E0= -.10267234E+04  d E =-.102672E+04  mag=     6.0000
   4 F= -.10264826E+04 E0= -.10264826E+04  d E =-.102648E+04  mag=     6.0000
   5 F= -.10271367E+04 E0= -.10271367E+04  d E =-.102714E+04  mag=     6.0000
   6 F= -.10277869E+04 E0= -.10277869E+04  d E =-.102779E+04  mag=     6.0000
   7 F= -.10280902E+04 E0= -.10280902E+04  d E =-.102809E+04  mag=     6.0000
   8 F= -.10283963E+04 E0= -.10283963E+04  d E =-.102840E+04  mag=     6.0000
   9 F= -.10285724E+04 E0= -.10285724E+04  d E =-.102857E+04  mag=     6.0000
  10 F= -.10292396E+04 E0= -.10292396E+04  d E =-.102924E+04  mag=     6.0000
  11 F= -.10298214E+04 E0= -.10298214E+04  d E =-.102982E+04  mag=     6.0000
  12 F= -.10303332E+04 E0= -.10303332E+04  d E =-.103033E+04  mag=     6.0000
  13 F= -.10292984E+04 E0= -.10292984E+04  d E =-.102930E+04  mag=     6.0000
  14 F= -.10309731E+04 E0= -.10309731E+04  d E =-.103097E+04  mag=     6.0000
  15 F= -.10309362E+04 E0= -.10309362E+04  d E =-.103094E+04  mag=     6.0000
  16 F= -.10313071E+04 E0= -.10313071E+04  d E =-.103131E+04  mag=     6.0000
  17 F= -.10314789E+04 E0= -.10314789E+04  d E =-.103148E+04  mag=     6.0000
  18 F= -.10309002E+04 E0= -.10309002E+04  d E =-.103090E+04  mag=     6.0000
  19 F= -.10314033E+04 E0= -.10314033E+04  d E =-.103140E+04  mag=     6.0000
  20 F= -.10315947E+04 E0= -.10315947E+04  d E =-.103159E+04  mag=     6.0000
  21 F= -.10316868E+04 E0= -.10316868E+04  d E =-.103169E+04  mag=     6.0000
  22 F= -.10315339E+04 E0= -.10315339E+04  d E =-.103153E+04  mag=     6.0000
  23 F= -.10317038E+04 E0= -.10317038E+04  d E =-.103170E+04  mag=     6.0000
  24 F= -.10316464E+04 E0= -.10316464E+04  d E =-.103165E+04  mag=     6.0000
  25 F= -.10317292E+04 E0= -.10317292E+04  d E =-.103173E+04  mag=     6.0000
  26 F= -.10316880E+04 E0= -.10316880E+04  d E =-.103169E+04  mag=     6.0000
  27 F= -.10317429E+04 E0= -.10317429E+04  d E =-.103174E+04  mag=     6.0000
  28 F= -.10317228E+04 E0= -.10317228E+04  d E =-.103172E+04  mag=     6.0000
  29 F= -.10317526E+04 E0= -.10317526E+04  d E =-.103175E+04  mag=     6.0000
  30 F= -.10317343E+04 E0= -.10317343E+04  d E =-.103173E+04  mag=     6.0000
  31 F= -.10317464E+04 E0= -.10317464E+04  d E =-.103175E+04  mag=     6.0000
  32 F= -.10317138E+04 E0= -.10317138E+04  d E =-.103171E+04  mag=     6.0000
  33 F= -.10317367E+04 E0= -.10317367E+04  d E =-.103174E+04  mag=     6.0000
  34 F= -.10317221E+04 E0= -.10317221E+04  d E =-.103172E+04  mag=     6.0000
  35 F= -.10317166E+04 E0= -.10317166E+04  d E =-.103172E+04  mag=     6.0000
  36 F= -.10316867E+04 E0= -.10316867E+04  d E =-.103169E+04  mag=     6.0000
   1 F= -.10317170E+04 E0= -.10317170E+04  d E =-.136184E-33  mag=     6.0000
   1 F= -.10317535E+04 E0= -.10317535E+04  d E =-.442150E-35  mag=     6.0000

       N       E                     dE             d eps       ncg     rms          rms(c)
DAV:   1    -0.103175349990E+04   -0.10318E+04   -0.18530E-04   688   0.351E-02    0.466E-02
DAV:   2    -0.103175350354E+04   -0.36394E-05   -0.24633E-05   688   0.117E-02    0.393E-02
DAV:   3    -0.103175350243E+04    0.11105E-05   -0.67046E-06   640   0.455E-03
   1 F= -.10317535E+04 E0= -.10317535E+04  d E =-.442150E-35  mag=     6.0000

  free  energy   TOTEN  =     -1031.75350243 eV
  energy  without entropy=    -1031.75350243  energy(sigma->0) =    -1031.75350243
```

It has 2 electrons more than the nominal charges would give. It started from the perfect crystal's positions, with the bonds round one or two ions bent to hold the extra charge, slightly shaken. In 39 steps F fell by 7.70 eV, E0 ended at −1031.7535 eV, and the largest force ended at 0.167 eV/Å. The cell's moment is 6.00 μB, against 9.00 without the defect. The relaxation and the second sampling of k took 103 min of wall time on 16 CPU cores.

Its atoms are B 1 to 37, O 38 to 100, Mn 101 to 102 and Ag 103 to 108. These are the relaxed atoms nearest to the defect, and any others that moved far, with the moments that VASP found in their spheres.

| Atom | From the defect (Å) | Offset x, y, z (Å) | Moved (Å) | Moment (μB) |
|---|---|---|---|---|
| B13 (the defect's) | 0.00 | 0.00 0.00 0.00 | 0.17 | 0.00 |
| O92 | 1.39 | 1.39 0.11 −0.02 | 0.67 | 0.00 |
| O52 | 1.40 | −0.79 1.16 0.01 | 0.71 | 0.00 |
| O72 | 1.40 | −0.61 −1.26 0.00 | 0.67 | 0.00 |
| B1 | 2.56 | 2.23 −1.23 0.18 | 0.28 | 0.00 |
| B17 | 2.58 | −2.21 −1.32 0.15 | 0.24 | 0.00 |
| B28 | 2.58 | −0.05 2.57 0.18 | 0.27 | 0.00 |
| B31 | 2.68 | 0.33 −2.61 0.51 | 0.21 | 0.00 |
| B15 | 2.71 | −2.46 1.02 0.51 | 0.22 | 0.00 |
| O74 | 2.71 | 1.45 −2.02 1.08 | 0.71 | 0.00 |
| O97 | 2.74 | −2.51 −0.26 1.06 | 0.70 | 0.00 |
| O54 | 2.75 | 1.03 2.31 1.07 | 0.70 | 0.00 |
| B5 | 2.77 | 2.13 1.70 0.51 | 0.25 | 0.00 |
| O68 | 3.27 | −2.83 −1.14 −1.16 | 0.20 | 0.00 |
| O60 | 3.50 | 0.63 −3.37 −0.69 | 0.38 | 0.00 |
| O41 | 3.51 | −3.24 1.16 −0.70 | 0.40 | 0.00 |
| O84 | 3.55 | 2.61 2.30 −0.71 | 0.38 | 0.00 |
| B20 | 3.77 | −3.49 0.02 −1.43 | 0.31 | 0.00 |
| B33 | 3.78 | 1.71 3.05 −1.43 | 0.30 | 0.00 |
| O56 | 5.06 | −4.45 0.04 −2.41 | 0.31 | 0.00 |
| O100 | 5.06 | 2.16 3.88 −2.42 | 0.33 | 0.00 |

VASP's levels round the last filled one were these, in eV.

```
 spin component 1
 k-point     1 :       0.2300   -0.2300   -0.2500
  band No.  band energies     occupation
    289       1.6890      1.00000
    290       1.7091      1.00000
    291       1.7556      1.00000
    292       1.7828      1.00000
    293       1.8059      1.00000
    294       1.8234      1.00000
    295       2.2282      0.00000
    296       2.2390      0.00000
    297       2.3147      0.00000
    298       2.3250      0.00000
    299       6.5064      0.00000
    300       7.1023      0.00000
 spin component 2
 k-point     1 :       0.2300   -0.2300   -0.2500
  band No.  band energies     occupation
    283       1.6660      1.00000
    284       1.6835      1.00000
    285       1.7314      1.00000
    286       1.7589      1.00000
    287       1.7825      1.00000
    288       1.7986      1.00000
    289       3.5983      0.00000
    290       3.6849      0.00000
    291       3.7522      0.00000
    292       3.7536      0.00000
    293       3.7924      0.00000
    294       3.7933      0.00000
```

The mean potential at the atoms differs from the perfect cell's so that +0.063 eV is added to each, and the perfect cell's highest filled level, 1.893 eV, is taken away. The shares are from VASP's projections on the atoms.

| Spin | Band | Level (eV) | Filling | Atoms spanned | Largest shares |
|---|---|---|---|---|---|
| up | 294 | −0.01 | 1.00 | 3.9 | Ag105 48%, Ag103 11%, Ag107 10% |
| up | 295 | 0.40 | 0.00 | 3.9 | Mn101 46%, O55 13%, O50 12% |
| up | 296 | 0.41 | 0.00 | 3.8 | Mn101 46%, O95 14%, O73 13% |
| up | 297 | 0.49 | 0.00 | 3.7 | Mn102 47%, O53 14%, O94 13% |
| up | 298 | 0.50 | 0.00 | 3.7 | Mn102 47%, O76 13%, O71 13% |
| down | 288 | −0.03 | 1.00 | 4.1 | Ag105 46%, Ag103 11%, Ag107 10% |
| down | 289 | 1.77 | 0.00 | 1.7 | Mn102 72%, Mn101 22% |

VASP's potentials at the atoms were these, in eV.

```
       1 -31.8277       2 -32.5101       3 -32.5032       4 -32.5056       5 -32.0733
       6 -32.4690       7 -32.3830       8 -32.3481       9 -32.3198      10 -32.2654
      11 -32.0588      12 -32.3644      13 -32.6358      14 -32.5073      15 -31.9965
      16 -32.5119      17 -31.8811      18 -32.4838      19 -32.5117      20 -32.1002
      21 -32.3859      22 -32.3611      23 -32.3327      24 -32.3320      25 -32.2245
      26 -32.5167      27 -32.4703      28 -31.9464      29 -32.5021      30 -32.5211
      31 -31.9856      32 -32.3432      33 -32.1447      34 -32.2409      35 -32.3733
      36 -32.3896      37 -32.3122      38 -76.8990      39 -76.9367      40 -76.5262
      41 -76.5348      42 -76.9060      43 -76.8650      44 -76.8040      45 -76.2212
      46 -76.7849      47 -76.8060      48 -76.8019      49 -76.8055      50 -77.4187
      51 -77.4624      52 -77.3005      53 -77.4860      54 -75.7684      55 -77.4702
      56 -77.0991      57 -77.0775      58 -77.1914      59 -76.5121      60 -76.4821
      61 -76.8521      62 -76.8741      63 -76.9349      64 -76.8746      65 -76.8214
      66 -76.7878      67 -76.7000      68 -76.2736      69 -76.8087      70 -76.7895
      71 -77.4738      72 -77.2991      73 -77.4182      74 -75.5690      75 -77.4677
      76 -77.4861      77 -77.1984      78 -77.1786      79 -77.2997      80 -76.8861
      81 -76.8815      82 -76.8847      83 -76.9222      84 -76.6562      85 -76.5214
      86 -76.8047      87 -76.8181      88 -76.8086      89 -76.8011      90 -76.3039
      91 -76.7238      92 -77.0800      93 -77.4177      94 -77.4706      95 -77.4673
      96 -77.4896      97 -75.6247      98 -77.3031      99 -77.3033     100 -77.1277
     101 -80.0756     102 -80.1023     103 -78.6131     104 -78.6187     105 -78.5926
     106 -78.6147     107 -78.6090     108 -78.6344
```

The point-charge model gives +0.334 eV for the images. Beyond 5.25 Å the 48 far atoms' potentials differ from the model's by +0.078 V, with a scatter of 0.041 V. So E_corr = 0.334 − (−1)(0.078) = +0.412 eV.

E_defect − E_perfect = −1031.7535 − (−1039.6999) = 7.946 eV.

With the second sampling of k the same atoms gave this.

```
   1 F= -.10317432E+04 E0= -.10317432E+04  d E =-.509578E-12  mag=     6.0000
```

There the difference is −1031.7432 − (−1039.6811) = 7.938 eV. The error bar is √(0.008² + 0.041² + 0.006²), which is rounded to 0.04 eV.

Against the pure elements, with E_F = 0, E_f = 7.946 + (0.412) + (−13.135) − (−7.321) + (−1)(1.981) = 0.56 ± 0.04 eV. It becomes 0.56 + (−6.46) − (−6.49) = 0.59 eV when O-rich and 0.56 + (−4.93) − (−5.34) = 0.97 eV when O-poor.

##### Its transition levels

Its lowest states cross where E_F = (0.56 − (0.34))/1 = 0.22 eV, from 0 to −1.

#### The B-on-Ag antisite, on site Ag1

##### Charge +1

VASP printed this energy after each step of the relaxation, in eV, and then these last iterations.

```
   1 F= -.10229844E+04 E0= -.10229811E+04  d E =-.665774E-02  mag=     8.0000
   1 F= -.10219485E+04 E0= -.10219439E+04  d E =-.102195E+04  mag=     8.0000
   2 F= -.10232141E+04 E0= -.10232103E+04  d E =-.102321E+04  mag=     8.0000
   3 F= -.10233550E+04 E0= -.10233506E+04  d E =-.102335E+04  mag=     8.0000
   4 F= -.10233567E+04 E0= -.10233535E+04  d E =-.102336E+04  mag=     8.0000
   5 F= -.10236712E+04 E0= -.10236712E+04  d E =-.102367E+04  mag=     8.0000
   6 F= -.10237758E+04 E0= -.10237758E+04  d E =-.102378E+04  mag=     8.0000
   7 F= -.10243910E+04 E0= -.10243910E+04  d E =-.102439E+04  mag=     8.0000
   8 F= -.10241601E+04 E0= -.10241601E+04  d E =-.102416E+04  mag=     8.0000
   9 F= -.10250201E+04 E0= -.10250201E+04  d E =-.102502E+04  mag=     8.0000
  10 F= -.10250457E+04 E0= -.10250417E+04  d E =-.102505E+04  mag=     8.3598
  11 F= -.10252831E+04 E0= -.10252785E+04  d E =-.102528E+04  mag=     8.5164
  12 F= -.10252259E+04 E0= -.10252242E+04  d E =-.102523E+04  mag=     8.1167
  13 F= -.10257138E+04 E0= -.10257099E+04  d E =-.102571E+04  mag=     8.3904
  14 F= -.10243252E+04 E0= -.10243219E+04  d E =-.102433E+04  mag=     8.3010
  15 F= -.10258471E+04 E0= -.10258431E+04  d E =-.102585E+04  mag=     8.4052
  16 F= -.10255953E+04 E0= -.10255903E+04  d E =-.102560E+04  mag=     8.6294
  17 F= -.10261642E+04 E0= -.10261587E+04  d E =-.102616E+04  mag=     8.8073
  18 F= -.10263559E+04 E0= -.10263545E+04  d E =-.102636E+04  mag=    10.0000
  19 F= -.10263330E+04 E0= -.10263309E+04  d E =-.102633E+04  mag=    10.0000
  20 F= -.10269089E+04 E0= -.10269080E+04  d E =-.102691E+04  mag=    10.0000
  21 F= -.10276010E+04 E0= -.10276004E+04  d E =-.102760E+04  mag=    10.0000
  22 F= -.10276079E+04 E0= -.10276076E+04  d E =-.102761E+04  mag=    10.0000
  23 F= -.10273430E+04 E0= -.10273423E+04  d E =-.102734E+04  mag=    10.0000
  24 F= -.10284993E+04 E0= -.10284986E+04  d E =-.102850E+04  mag=    10.0000
  25 F= -.10284857E+04 E0= -.10284851E+04  d E =-.102849E+04  mag=    10.0000
  26 F= -.10286188E+04 E0= -.10286176E+04  d E =-.102862E+04  mag=    10.0000
  27 F= -.10281613E+04 E0= -.10281596E+04  d E =-.102816E+04  mag=    10.0000
  28 F= -.10292047E+04 E0= -.10292042E+04  d E =-.102920E+04  mag=    10.0000
  29 F= -.10281087E+04 E0= -.10281080E+04  d E =-.102811E+04  mag=    10.0000
  30 F= -.10294739E+04 E0= -.10294738E+04  d E =-.102947E+04  mag=    10.0000
  31 F= -.10295580E+04 E0= -.10295577E+04  d E =-.102956E+04  mag=    10.0000
  32 F= -.10293855E+04 E0= -.10293845E+04  d E =-.102939E+04  mag=    10.0000
  33 F= -.10297217E+04 E0= -.10297216E+04  d E =-.102972E+04  mag=    10.0000
  34 F= -.10297570E+04 E0= -.10297562E+04  d E =-.102976E+04  mag=    10.0000
  35 F= -.10295491E+04 E0= -.10295468E+04  d E =-.102955E+04  mag=    10.0000
  36 F= -.10297259E+04 E0= -.10297246E+04  d E =-.102973E+04  mag=    10.0000
  37 F= -.10298379E+04 E0= -.10298366E+04  d E =-.102984E+04  mag=    10.0000
  38 F= -.10298398E+04 E0= -.10298387E+04  d E =-.102984E+04  mag=    10.0000
  39 F= -.10298735E+04 E0= -.10298723E+04  d E =-.102987E+04  mag=    10.0000
  40 F= -.10296812E+04 E0= -.10296801E+04  d E =-.102968E+04  mag=    10.0000
  41 F= -.10299132E+04 E0= -.10299122E+04  d E =-.102991E+04  mag=    10.0000
  42 F= -.10296169E+04 E0= -.10296141E+04  d E =-.102962E+04  mag=    10.0000
  43 F= -.10299259E+04 E0= -.10299235E+04  d E =-.102993E+04  mag=    10.0000
  44 F= -.10298561E+04 E0= -.10298535E+04  d E =-.102986E+04  mag=    10.0000
  45 F= -.10300078E+04 E0= -.10300057E+04  d E =-.103001E+04  mag=    10.0000
  46 F= -.10299983E+04 E0= -.10299959E+04  d E =-.103000E+04  mag=    10.0000
  47 F= -.10299157E+04 E0= -.10299124E+04  d E =-.102992E+04  mag=    10.0000
  48 F= -.10300385E+04 E0= -.10300359E+04  d E =-.103004E+04  mag=    10.0000
  49 F= -.10298601E+04 E0= -.10298563E+04  d E =-.102986E+04  mag=    10.0000
  50 F= -.10300764E+04 E0= -.10300732E+04  d E =-.103008E+04  mag=    10.0000
  51 F= -.10299569E+04 E0= -.10299528E+04  d E =-.102996E+04  mag=    10.0000
  52 F= -.10300942E+04 E0= -.10300906E+04  d E =-.103009E+04  mag=    10.0000
  53 F= -.10300750E+04 E0= -.10300704E+04  d E =-.103007E+04  mag=    10.0000
  54 F= -.10296869E+04 E0= -.10296825E+04  d E =-.102969E+04  mag=    10.0000
   1 F= -.10297238E+04 E0= -.10297192E+04  d E =-.918855E-02  mag=    10.0000
   1 F= -.10300978E+04 E0= -.10300950E+04  d E =-.544110E-02  mag=    10.0000
   1 F= -.10300966E+04 E0= -.10300923E+04  d E =-.867357E-02  mag=    10.0000
   1 F= -.10297241E+04 E0= -.10297200E+04  d E =-.102972E+04  mag=    10.0000
   2 F= -.10300608E+04 E0= -.10300564E+04  d E =-.103006E+04  mag=    10.0000
   3 F= -.10301026E+04 E0= -.10300987E+04  d E =-.103010E+04  mag=    10.0000
   4 F= -.10300253E+04 E0= -.10300222E+04  d E =-.103003E+04  mag=    10.0000
   5 F= -.10293577E+04 E0= -.10293543E+04  d E =-.102936E+04  mag=    10.0000
   6 F= -.10298337E+04 E0= -.10298305E+04  d E =-.102983E+04  mag=    10.0000
   7 F= -.10300441E+04 E0= -.10300405E+04  d E =-.103004E+04  mag=    10.0000
   8 F= -.10300147E+04 E0= -.10300109E+04  d E =-.103001E+04  mag=    10.0000
   9 F= -.10300520E+04 E0= -.10300483E+04  d E =-.103005E+04  mag=    10.0000
  10 F= -.10300120E+04 E0= -.10300082E+04  d E =-.103001E+04  mag=    10.0000
  11 F= -.10295093E+04 E0= -.10295056E+04  d E =-.102951E+04  mag=    10.0000
  12 F= -.10300324E+04 E0= -.10300284E+04  d E =-.103003E+04  mag=    10.0000
   1 F= -.10300430E+04 E0= -.10300395E+04  d E =-.699221E-02  mag=    10.0000
   1 F= -.10301198E+04 E0= -.10301170E+04  d E =-.554171E-02  mag=    10.0000

       N       E                     dE             d eps       ncg     rms          rms(c)
DAV:   1    -0.103012038995E+04   -0.10301E+04   -0.65170E-03   816   0.161E-01    0.977E-01
DAV:   2    -0.103012004172E+04    0.34823E-03   -0.55924E-04   640   0.650E-02    0.883E-01
DAV:   3    -0.103011981189E+04    0.22982E-03   -0.13315E-04   640   0.304E-02
   1 F= -.10301198E+04 E0= -.10301170E+04  d E =-.554171E-02  mag=    10.0000

  free  energy   TOTEN  =     -1030.11981189 eV
  energy  without entropy=    -1030.11427019  energy(sigma->0) =    -1030.11704104
```

It started from the perfect crystal's positions, slightly shaken. In 72 steps F fell by 7.14 eV, E0 ended at −1030.1170 eV, and the largest force ended at 0.400 eV/Å. The relaxation hadn't ended, with about 0.09 eV still to gain, so the energy is an upper bound. The cell's moment is 10.00 μB, against 9.00 without the defect. The last 15 of those steps, a run of their own, and the second sampling of k took 87 min of wall time on 16 CPU cores.

Its atoms are B 1 to 37, O 38 to 100, Mn 101 to 103 and Ag 104 to 108. These are the relaxed atoms nearest to the defect, and any others that moved far, with the moments that VASP found in their spheres.

| Atom | From the defect (Å) | Offset x, y, z (Å) | Moved (Å) | Moment (μB) |
|---|---|---|---|---|
| B13 (the defect's) | 0.00 | 0.00 0.00 0.00 | 1.48 | 0.00 |
| O39 | 1.36 | 0.52 1.26 −0.03 | 0.73 | 0.00 |
| O42 | 1.43 | −1.41 −0.19 0.04 | 0.72 | 0.00 |
| O41 | 1.44 | 0.87 −1.15 0.03 | 0.58 | 0.00 |
| B36 | 2.54 | 1.62 1.79 −0.79 | 0.56 | 0.00 |
| B8 | 2.57 | −2.38 0.57 −0.79 | 0.58 | 0.00 |
| B20 | 2.58 | 0.72 −2.32 −0.87 | 0.47 | 0.00 |
| B15 | 2.70 | 2.25 −1.19 0.90 | 0.42 | 0.01 |
| B18 | 2.72 | −2.14 −1.41 0.90 | 0.55 | 0.00 |
| O67 | 2.79 | 1.96 −0.33 1.96 | 0.39 | 0.00 |
| O58 | 2.80 | −1.81 1.41 −1.62 | 0.64 | 0.00 |
| O65 | 2.82 | −1.26 −1.57 1.97 | 0.52 | 0.00 |
| O56 | 2.84 | −0.21 −2.20 −1.77 | 0.49 | 0.00 |
| O99 | 2.88 | 2.21 0.93 −1.59 | 0.55 | 0.00 |
| O70 | 2.95 | −0.71 2.03 2.02 | 0.38 | 0.00 |
| B19 | 3.03 | −0.11 2.82 1.08 | 0.47 | 0.00 |
| O50 | 3.40 | −2.31 −2.49 −0.04 | 0.60 | 0.00 |
| O52 | 3.47 | 3.37 −0.86 −0.01 | 0.39 | −0.05 |
| B25 | 3.59 | 2.71 0.77 2.23 | 0.38 | 0.00 |
| O46 | 3.61 | 1.75 −0.80 −3.06 | 0.35 | 0.00 |
| O51 | 3.61 | −0.89 3.50 0.08 | 0.36 | −0.02 |
| B23 | 3.63 | −0.71 −2.78 2.22 | 0.46 | 0.00 |
| O49 | 3.64 | −0.05 2.13 −2.96 | 0.45 | 0.00 |
| O44 | 3.66 | −1.82 −1.07 −2.99 | 0.37 | 0.00 |
| Ag108 | 5.42 | 4.30 2.56 −2.09 | 0.41 | −0.27 |

These pairs are much closer than any of their kind in the perfect crystal: Ag–Ag at 3.24 Å.

VASP's levels round the last filled one were these, in eV.

```
 spin component 1
 k-point     1 :       0.2300   -0.2300   -0.2500
  band No.  band energies     occupation
    291       1.4490      1.00000
    292       1.4579      1.00000
    293       1.5415      1.00000
    294       1.6970      1.00000
    295       1.7615      1.00000
    296       1.8312      0.88347
    297       1.8649      0.11653
    298       1.9513      0.00000
    299       2.2441      0.00000
    300       3.0603      0.00000
    301       3.4161      0.00000
    302       5.9642      0.00000
 spin component 2
 k-point     1 :       0.2300   -0.2300   -0.2500
  band No.  band energies     occupation
    281       1.3446      1.00000
    282       1.4144      1.00000
    283       1.4303      1.00000
    284       1.4538      1.00000
    285       1.4924      1.00000
    286       1.5561      1.00000
    287       3.6474      0.00000
    288       3.7570      0.00000
    289       3.7811      0.00000
    290       4.5427      0.00000
    291       4.6192      0.00000
    292       4.7524      0.00000
```

The mean potential at the atoms differs from the perfect cell's so that +0.100 eV is added to each, and the perfect cell's highest filled level, 1.893 eV, is taken away. The shares are from VASP's projections on the atoms.

| Spin | Band | Level (eV) | Filling | Atoms spanned | Largest shares |
|---|---|---|---|---|---|
| up | 296 | 0.04 | 0.88 | 4.5 | Ag106 44%, Ag108 12%, Ag104 8% |
| up | 297 | 0.07 | 0.12 | 7.5 | Ag108 30%, Ag104 13%, Mn102 11% |
| up | 298 | 0.16 | 0.00 | 5.2 | Mn101 38%, O92 13%, O74 11% |
| up | 299 | 0.45 | 0.00 | 3.6 | Mn101 48%, O72 15%, O54 13% |
| down | 286 | −0.24 | 1.00 | 4.8 | Ag107 36%, Ag104 26%, Ag106 9% |
| down | 287 | 1.85 | 0.00 | 1.1 | Mn101 94% |

The defect, or an ion beside it, has taken one or more electrons from the host, each of which leaves a hole. The orbital that holds the hole, or part of it, spans 7.5 atoms and lies near the valence band's edge, so the hole has gone to the band. From this start the defect doesn't localise that carrier, so this isn't counted as a charge state of its own. The carrier is taken as free, which leaves out any weaker binding.

##### Charge 0

VASP printed this energy after each step of the relaxation, in eV, and then these last iterations.

```
   1 F= -.10209626E+04 E0= -.10209626E+04  d E =-.392208E-05  mag=     9.0007
   1 F= -.10216673E+04 E0= -.10216617E+04  d E =-.102167E+04  mag=     9.0009
   1 F= -.10226267E+04 E0= -.10226223E+04  d E =-.888673E-02  mag=    11.0000
   1 F= -.10228514E+04 E0= -.10228502E+04  d E =-.244355E-02  mag=    11.0416
   1 F= -.10241193E+04 E0= -.10241156E+04  d E =-.734230E-02  mag=    11.0000
   1 F= -.10254018E+04 E0= -.10253991E+04  d E =-.541874E-02  mag=    10.9995
   1 F= -.10252894E+04 E0= -.10252870E+04  d E =-.469262E-02  mag=    11.0006
   1 F= -.10262128E+04 E0= -.10262102E+04  d E =-.521899E-02  mag=    10.9937
   1 F= -.10268356E+04 E0= -.10268339E+04  d E =-.340404E-02  mag=    11.0000
   1 F= -.10262749E+04 E0= -.10262729E+04  d E =-.400568E-02  mag=    11.0016
   1 F= -.10274027E+04 E0= -.10274000E+04  d E =-.542068E-02  mag=    11.0000
   1 F= -.10278391E+04 E0= -.10278364E+04  d E =-.543554E-02  mag=    11.0011
   1 F= -.10267266E+04 E0= -.10267219E+04  d E =-.951086E-02  mag=    11.5410
   1 F= -.10279447E+04 E0= -.10279396E+04  d E =-.101047E-01  mag=    11.5298
   1 F= -.10272912E+04 E0= -.10272875E+04  d E =-.732585E-02  mag=    11.0000
   1 F= -.10280995E+04 E0= -.10280965E+04  d E =-.612945E-02  mag=    11.0003
   1 F= -.10278176E+04 E0= -.10278144E+04  d E =-.641538E-02  mag=    10.9983
   1 F= -.10283095E+04 E0= -.10283059E+04  d E =-.720281E-02  mag=    10.9999
   1 F= -.10283139E+04 E0= -.10283107E+04  d E =-.640223E-02  mag=    11.0003
   1 F= -.10282046E+04 E0= -.10282014E+04  d E =-.640669E-02  mag=    11.0000
   1 F= -.10284537E+04 E0= -.10284503E+04  d E =-.670437E-02  mag=    11.0000
   1 F= -.10284436E+04 E0= -.10284403E+04  d E =-.660502E-02  mag=    11.0000
   1 F= -.10284116E+04 E0= -.10284085E+04  d E =-.614555E-02  mag=    10.9999
   1 F= -.10285084E+04 E0= -.10285053E+04  d E =-.612148E-02  mag=    10.9992
   1 F= -.10285245E+04 E0= -.10285213E+04  d E =-.628934E-02  mag=    11.0000
   1 F= -.10284782E+04 E0= -.10284750E+04  d E =-.650808E-02  mag=    10.9989
   1 F= -.10285343E+04 E0= -.10285299E+04  d E =-.884706E-02  mag=    11.5360
   1 F= -.10285360E+04 E0= -.10285329E+04  d E =-.620564E-02  mag=    11.0000
   1 F= -.10285425E+04 E0= -.10285394E+04  d E =-.623847E-02  mag=    11.0000
   1 F= -.10285179E+04 E0= -.10285148E+04  d E =-.611717E-02  mag=    10.9995
   1 F= -.10285432E+04 E0= -.10285400E+04  d E =-.643599E-02  mag=    10.9997
   1 F= -.10285438E+04 E0= -.10285407E+04  d E =-.611458E-02  mag=    11.0000
   1 F= -.10285153E+04 E0= -.10285105E+04  d E =-.976628E-02  mag=    11.5257
   1 F= -.10285288E+04 E0= -.10285257E+04  d E =-.635937E-02  mag=    11.0000
   1 F= -.10285288E+04 E0= -.10285257E+04  d E =-.625689E-02  mag=    11.0000
   1 F= -.10276494E+04 E0= -.10276463E+04  d E =-.102765E+04  mag=    11.0000
   2 F= -.10285164E+04 E0= -.10285132E+04  d E =-.102852E+04  mag=    11.0000
   3 F= -.10283139E+04 E0= -.10283102E+04  d E =-.102831E+04  mag=    11.0000
   4 F= -.10271192E+04 E0= -.10271149E+04  d E =-.102712E+04  mag=    11.0000
   5 F= -.10282658E+04 E0= -.10282620E+04  d E =-.102827E+04  mag=    11.0000
   6 F= -.10283628E+04 E0= -.10283589E+04  d E =-.102836E+04  mag=    11.0000
   7 F= -.10283048E+04 E0= -.10283009E+04  d E =-.102830E+04  mag=    11.0000
   8 F= -.10276146E+04 E0= -.10276107E+04  d E =-.102761E+04  mag=    11.0000
   9 F= -.10281798E+04 E0= -.10281760E+04  d E =-.102818E+04  mag=    11.0000
  10 F= -.10282580E+04 E0= -.10282544E+04  d E =-.102826E+04  mag=    11.0000
  11 F= -.10279484E+04 E0= -.10279449E+04  d E =-.102795E+04  mag=    11.0000
  12 F= -.10283898E+04 E0= -.10283860E+04  d E =-.102839E+04  mag=    11.0000
   1 F= -.10283936E+04 E0= -.10283898E+04  d E =-.764894E-02  mag=    11.0000
   1 F= -.10285288E+04 E0= -.10285258E+04  d E =-.602384E-02  mag=    11.0000

       N       E                     dE             d eps       ncg     rms          rms(c)
DAV:   1    -0.102852994566E+04   -0.10285E+04   -0.91197E-03   776   0.932E-02    0.107E+00
DAV:   2    -0.102852886907E+04    0.10766E-02   -0.12134E-03   648   0.618E-02    0.678E-01
DAV:   3    -0.102852882865E+04    0.40423E-04   -0.58657E-04   640   0.336E-02
   1 F= -.10285288E+04 E0= -.10285258E+04  d E =-.602384E-02  mag=    11.0000

  free  energy   TOTEN  =     -1028.52882865 eV
  energy  without entropy=    -1028.52280481  energy(sigma->0) =    -1028.52581673
```

It started from PET-MAD's structure, with the bonds round one or two ions bent to hold the extra charge, slightly shaken. In 49 steps F fell by 7.57 eV, E0 ended at −1028.5258 eV, and the largest force ended at 0.368 eV/Å. The cell's moment is 11.00 μB, against 9.00 without the defect. The last 15 of those steps, a run of their own, and the second sampling of k took 101 min of wall time on 16 CPU cores.

Its atoms are B 1 to 37, O 38 to 100, Mn 101 to 103 and Ag 104 to 108. These are the relaxed atoms nearest to the defect, and any others that moved far, with the moments that VASP found in their spheres.

| Atom | From the defect (Å) | Offset x, y, z (Å) | Moved (Å) | Moment (μB) |
|---|---|---|---|---|
| B13 (the defect's) | 0.00 | 0.00 0.00 0.00 | 1.50 | 0.00 |
| O41 | 1.37 | 0.85 −1.07 −0.02 | 0.72 | 0.00 |
| O42 | 1.41 | −1.40 −0.20 0.03 | 0.64 | 0.00 |
| O39 | 1.42 | 0.51 1.32 0.02 | 0.72 | 0.00 |
| B20 | 2.52 | 0.74 −2.29 −0.76 | 0.58 | 0.00 |
| B8 | 2.53 | −2.34 0.55 −0.79 | 0.53 | 0.00 |
| B36 | 2.53 | 1.67 1.75 −0.77 | 0.61 | 0.00 |
| O58 | 2.75 | −1.75 1.38 −1.61 | 0.61 | 0.00 |
| B18 | 2.76 | −2.20 −1.35 0.98 | 0.46 | 0.00 |
| O99 | 2.76 | 2.15 0.80 −1.54 | 0.70 | 0.00 |
| B19 | 2.78 | −0.06 2.60 0.98 | 0.50 | 0.00 |
| O65 | 2.81 | −1.24 −1.56 1.98 | 0.45 | 0.00 |
| O70 | 2.82 | −0.71 1.87 1.99 | 0.50 | 0.00 |
| O56 | 2.86 | −0.30 −2.37 −1.57 | 0.56 | 0.00 |
| O67 | 2.92 | 2.09 −0.33 2.01 | 0.44 | 0.00 |
| B15 | 3.00 | 2.49 −1.28 1.10 | 0.53 | 0.00 |
| O50 | 3.52 | −2.49 −2.49 0.08 | 0.40 | −0.03 |
| O51 | 3.54 | −0.90 3.42 0.09 | 0.45 | −0.03 |
| O44 | 3.61 | −1.50 −1.08 −3.10 | 0.41 | 0.00 |
| O46 | 3.64 | 1.75 −0.88 −3.07 | 0.44 | 0.00 |
| O49 | 3.65 | −0.08 1.95 −3.08 | 0.41 | 0.00 |
| O52 | 3.65 | 3.52 −0.95 0.14 | 0.42 | −0.03 |
| B23 | 3.66 | −0.74 −2.78 2.26 | 0.42 | 0.00 |
| B9 | 3.66 | −1.36 2.06 −2.71 | 0.41 | 0.00 |
| Ag106 | 5.41 | 0.04 −5.00 −2.05 | 0.44 | −0.24 |

These pairs are much closer than any of their kind in the perfect crystal: Ag–Ag at 3.25 Å.

VASP's levels round the last filled one were these, in eV.

```
 spin component 1
 k-point     1 :       0.2300   -0.2300   -0.2500
  band No.  band energies     occupation
    292       1.3816      1.00000
    293       1.4199      1.00000
    294       1.4852      1.00000
    295       1.5006      1.00000
    296       1.7450      1.00000
    297       1.7929      0.86874
    298       1.8246      0.13127
    299       3.2426      0.00000
    300       3.2526      0.00000
    301       3.2803      0.00000
    302       5.8713      0.00000
    303       6.2886      0.00000
 spin component 2
 k-point     1 :       0.2300   -0.2300   -0.2500
  band No.  band energies     occupation
    281       1.2556      1.00000
    282       1.2717      1.00000
    283       1.3127      1.00000
    284       1.3673      1.00000
    285       1.4583      1.00000
    286       1.4926      1.00000
    287       4.7087      0.00000
    288       4.8337      0.00000
    289       4.9346      0.00000
    290       4.9688      0.00000
    291       5.0259      0.00000
    292       5.0487      0.00000
```

The mean potential at the atoms differs from the perfect cell's so that +0.037 eV is added to each, and the perfect cell's highest filled level, 1.893 eV, is taken away. The shares are from VASP's projections on the atoms.

| Spin | Band | Level (eV) | Filling | Atoms spanned | Largest shares |
|---|---|---|---|---|---|
| up | 297 | −0.06 | 0.87 | 4.6 | Ag108 42%, Ag104 13%, Ag106 12% |
| up | 298 | −0.03 | 0.13 | 5.9 | Ag106 28%, Ag104 27%, Ag108 13% |
| down | 286 | −0.36 | 1.00 | 2.6 | Ag107 61%, Ag108 9%, O84 5% |
| down | 287 | 2.85 | 0.00 | 2.4 | Mn101 60%, Mn102 18%, Mn103 16% |

The defect, or an ion beside it, has taken one or more electrons from the host, each of which leaves a hole. The orbital that holds the hole, or part of it, spans 5.9 atoms and lies near the valence band's edge, so the hole has gone to the band. From this start the defect doesn't localise that carrier, so this isn't counted as a charge state of its own. The carrier is taken as free, which leaves out any weaker binding.

#### The O vacancy, on site O3

##### Charge +2

VASP printed this energy after each step of the relaxation, in eV, and then these last iterations.

```
   1 F= -.10325153E+04 E0= -.10325123E+04  d E =-.595623E-02  mag=     8.9989
   1 F= -.10348785E+04 E0= -.10348759E+04  d E =-.103488E+04  mag=     9.0014
   2 F= -.10359980E+04 E0= -.10359957E+04  d E =-.103600E+04  mag=     9.0005
   3 F= -.10350980E+04 E0= -.10350968E+04  d E =-.103510E+04  mag=     9.0002
   4 F= -.10362643E+04 E0= -.10362622E+04  d E =-.103626E+04  mag=     8.9999
   5 F= -.10362162E+04 E0= -.10362145E+04  d E =-.103622E+04  mag=     9.0000
   6 F= -.10364116E+04 E0= -.10364095E+04  d E =-.103641E+04  mag=     8.9997
   7 F= -.10364613E+04 E0= -.10364589E+04  d E =-.103646E+04  mag=     8.9997
   8 F= -.10362457E+04 E0= -.10362433E+04  d E =-.103625E+04  mag=     8.9997
   9 F= -.10365582E+04 E0= -.10365560E+04  d E =-.103656E+04  mag=     8.9998
  10 F= -.10364808E+04 E0= -.10364785E+04  d E =-.103648E+04  mag=     8.9999
  11 F= -.10366131E+04 E0= -.10366104E+04  d E =-.103661E+04  mag=     9.0000
  12 F= -.10366516E+04 E0= -.10366489E+04  d E =-.103665E+04  mag=     8.9999
  13 F= -.10365966E+04 E0= -.10365930E+04  d E =-.103660E+04  mag=     8.8422
  14 F= -.10366844E+04 E0= -.10366814E+04  d E =-.103668E+04  mag=     8.9810
  15 F= -.10367175E+04 E0= -.10367146E+04  d E =-.103672E+04  mag=     9.0001
  16 F= -.10366609E+04 E0= -.10366589E+04  d E =-.103666E+04  mag=     9.0008
  17 F= -.10367376E+04 E0= -.10367352E+04  d E =-.103674E+04  mag=     9.0017
  18 F= -.10367544E+04 E0= -.10367515E+04  d E =-.103675E+04  mag=     8.9998
  19 F= -.10367275E+04 E0= -.10367244E+04  d E =-.103673E+04  mag=     9.0011
  20 F= -.10367705E+04 E0= -.10367675E+04  d E =-.103677E+04  mag=     8.9997
  21 F= -.10367555E+04 E0= -.10367528E+04  d E =-.103676E+04  mag=     9.0000
  22 F= -.10367721E+04 E0= -.10367689E+04  d E =-.103677E+04  mag=     8.9999
  23 F= -.10367252E+04 E0= -.10367217E+04  d E =-.103673E+04  mag=     9.0000
  24 F= -.10367760E+04 E0= -.10367729E+04  d E =-.103678E+04  mag=     8.9999
  25 F= -.10367614E+04 E0= -.10367583E+04  d E =-.103676E+04  mag=     8.9997
  26 F= -.10367694E+04 E0= -.10367662E+04  d E =-.103677E+04  mag=     8.9998
  27 F= -.10367308E+04 E0= -.10367279E+04  d E =-.103673E+04  mag=     9.0002
   1 F= -.10367703E+04 E0= -.10367674E+04  d E =-.597636E-02  mag=     9.0000

       N       E                     dE             d eps       ncg     rms          rms(c)
...
DAV:  19    -0.103677229516E+04   -0.12057E-02   -0.13487E-02  1360   0.343E-01    0.117E+00
DAV:  20    -0.103677280730E+04   -0.51214E-03   -0.36615E-03  1328   0.182E-01    0.723E-01
DAV:  21    -0.103677236792E+04    0.43938E-03   -0.59237E-04   768   0.795E-02    0.662E-01
DAV:  22    -0.103677117773E+04    0.11902E-02   -0.15018E-03  1120   0.116E-01    0.548E-01
DAV:  23    -0.103677050229E+04    0.67544E-03   -0.77183E-04   848   0.858E-02    0.434E-01
DAV:  24    -0.103677034933E+04    0.15296E-03   -0.23064E-04   680   0.518E-02
   1 F= -.10367703E+04 E0= -.10367674E+04  d E =-.597636E-02  mag=     9.0000

  free  energy   TOTEN  =     -1036.77034933 eV
  energy  without entropy=    -1036.76437296  energy(sigma->0) =    -1036.76736114
```

It started from the perfect crystal's positions, slightly shaken. In 29 steps F fell by 4.25 eV, E0 ended at −1036.7674 eV, and the largest force ended at 0.536 eV/Å. The cell's moment is 9.00 μB, against 9.00 without the defect. The relaxation and the second sampling of k took 72 min of wall time on 16 CPU cores.

Its atoms are B 1 to 36, O 37 to 98, Mn 99 to 101 and Ag 102 to 107. These are the relaxed atoms nearest to the defect, and any others that moved far, with the moments that VASP found in their spheres.

| Atom | From the defect (Å) | Offset x, y, z (Å) | Moved (Å) | Moment (μB) |
|---|---|---|---|---|
| B13 | 1.86 | 0.63 −1.68 0.52 | 0.38 | 0.00 |
| O73 | 2.01 | −0.96 1.27 1.22 | 0.30 | 0.00 |
| O78 | 2.01 | 1.56 −0.82 0.96 | 0.52 | 0.00 |
| Mn100 | 2.06 | −1.91 −0.33 0.71 | 0.13 | 3.81 |
| B17 | 2.14 | 0.37 1.65 1.31 | 0.59 | 0.00 |
| O93 | 2.18 | −0.65 −1.76 1.12 | 0.25 | −0.01 |
| O64 | 2.65 | 0.90 −2.42 −0.58 | 0.27 | 0.00 |
| O41 | 2.75 | 0.84 2.58 0.44 | 0.45 | 0.00 |
| O63 | 2.79 | 1.25 1.13 2.23 | 0.31 | −0.01 |
| B22 | 2.79 | 1.88 −0.08 2.07 | 0.06 | 0.00 |
| O43 | 2.99 | 1.08 0.91 −2.63 | 0.21 | 0.00 |
| B3 | 3.02 | −2.02 2.22 0.35 | 0.20 | 0.01 |
| B8 | 3.13 | 0.06 3.06 −0.64 | 0.17 | 0.00 |
| O71 | 3.14 | −2.93 1.13 −0.03 | 0.13 | −0.02 |
| O79 | 3.91 | −1.04 −3.76 −0.23 | 0.31 | −0.01 |
| O75 | 4.07 | 2.84 −0.57 2.87 | 0.39 | 0.00 |
| O56 | 4.10 | 0.80 3.70 −1.57 | 0.36 | −0.01 |
| O86 | 5.20 | −4.57 1.83 1.68 | 0.32 | 0.00 |
| O87 | 5.35 | −5.06 −1.65 −0.46 | 0.33 | −0.01 |
| O60 | 5.40 | −5.35 0.70 −0.24 | 0.32 | −0.02 |

VASP's levels round the last filled one were these, in eV.

```
 spin component 1
 k-point     1 :       0.2300   -0.2300   -0.2500
  band No.  band energies     occupation
    291       1.5368      1.00000
    292       1.6927      1.00000
    293       1.7170      1.00000
    294       1.7353      1.00000
    295       1.7765      0.99523
    296       1.7967      0.87866
    297       1.8294      0.12611
    298       2.6005      0.00000
    299       2.6403      0.00000
    300       2.6521      0.00000
    301       2.6574      0.00000
    302       2.7073      0.00000
 spin component 2
 k-point     1 :       0.2300   -0.2300   -0.2500
  band No.  band energies     occupation
    282       1.4362      1.00000
    283       1.4792      1.00000
    284       1.5165      1.00000
    285       1.5340      1.00000
    286       1.5684      1.00000
    287       1.6033      1.00000
    288       3.9567      0.00000
    289       4.0280      0.00000
    290       4.1226      0.00000
    291       4.1288      0.00000
    292       4.1358      0.00000
    293       4.1421      0.00000
```

The mean potential at the atoms differs from the perfect cell's so that +0.069 eV is added to each, and the perfect cell's highest filled level, 1.893 eV, is taken away. The shares are from VASP's projections on the atoms.

| Spin | Band | Level (eV) | Filling | Atoms spanned | Largest shares |
|---|---|---|---|---|---|
| up | 296 | −0.03 | 0.88 | 4.8 | Ag102 41%, Ag103 12%, Ag105 12% |
| up | 297 | 0.01 | 0.13 | 9.2 | Ag103 16%, Ag104 16%, Ag106 16% |
| down | 287 | −0.22 | 1.00 | 3.8 | Ag102 48%, Ag107 13%, Ag105 8% |
| down | 288 | 2.13 | 0.00 | 2.4 | Mn101 56%, Mn99 33%, Mn100 4% |

The defect, or an ion beside it, has taken one or more electrons from the host, each of which leaves a hole. The orbital that holds the hole, or part of it, spans 9.2 atoms and lies near the valence band's edge, so the hole has gone to the band. From this start the defect doesn't localise that carrier, so this isn't counted as a charge state of its own. The carrier is taken as free, which leaves out any weaker binding.

##### Charge +1

VASP printed this energy after each step of the relaxation, in eV, and then these last iterations.

```
   1 F= -.10301853E+04 E0= -.10301853E+04  d E =-.105462E-06  mag=    10.0009
   1 F= -.10328921E+04 E0= -.10328921E+04  d E =-.103289E+04  mag=    10.0006
   2 F= -.10340290E+04 E0= -.10340290E+04  d E =-.103403E+04  mag=     9.9995
   3 F= -.10340406E+04 E0= -.10340406E+04  d E =-.103404E+04  mag=    10.0010
   4 F= -.10339029E+04 E0= -.10339029E+04  d E =-.103390E+04  mag=    10.0000
   5 F= -.10344533E+04 E0= -.10344533E+04  d E =-.103445E+04  mag=     9.9999
   6 F= -.10343692E+04 E0= -.10343692E+04  d E =-.103437E+04  mag=    10.0003
   7 F= -.10345930E+04 E0= -.10345930E+04  d E =-.103459E+04  mag=     9.9997
   8 F= -.10346013E+04 E0= -.10346013E+04  d E =-.103460E+04  mag=    10.0000
   9 F= -.10343717E+04 E0= -.10343717E+04  d E =-.103437E+04  mag=    10.0001
  10 F= -.10347201E+04 E0= -.10347201E+04  d E =-.103472E+04  mag=     9.9997
  11 F= -.10345572E+04 E0= -.10345572E+04  d E =-.103456E+04  mag=     9.9999
  12 F= -.10347680E+04 E0= -.10347680E+04  d E =-.103477E+04  mag=    10.0000
  13 F= -.10347649E+04 E0= -.10347649E+04  d E =-.103476E+04  mag=    10.0000
  14 F= -.10347793E+04 E0= -.10347793E+04  d E =-.103478E+04  mag=    10.0000
  15 F= -.10347779E+04 E0= -.10347779E+04  d E =-.103478E+04  mag=    10.0000
  16 F= -.10347670E+04 E0= -.10347670E+04  d E =-.103477E+04  mag=     9.9999
  17 F= -.10347471E+04 E0= -.10347471E+04  d E =-.103475E+04  mag=    10.0000
  18 F= -.10347059E+04 E0= -.10347059E+04  d E =-.103471E+04  mag=    10.0000
  19 F= -.10348020E+04 E0= -.10348020E+04  d E =-.103480E+04  mag=    10.0000
  20 F= -.10346817E+04 E0= -.10346817E+04  d E =-.103468E+04  mag=     9.9999
  21 F= -.10348405E+04 E0= -.10348405E+04  d E =-.103484E+04  mag=    10.0001
  22 F= -.10347754E+04 E0= -.10347754E+04  d E =-.103478E+04  mag=    10.0000
  23 F= -.10348540E+04 E0= -.10348540E+04  d E =-.103485E+04  mag=    10.0000
  24 F= -.10348304E+04 E0= -.10348304E+04  d E =-.103483E+04  mag=    10.0000
  25 F= -.10348598E+04 E0= -.10348598E+04  d E =-.103486E+04  mag=    10.0000
  26 F= -.10348499E+04 E0= -.10348499E+04  d E =-.103485E+04  mag=    10.0000
  27 F= -.10348532E+04 E0= -.10348532E+04  d E =-.103485E+04  mag=    10.0000
  28 F= -.10348315E+04 E0= -.10348315E+04  d E =-.103483E+04  mag=    10.0000
  29 F= -.10348641E+04 E0= -.10348641E+04  d E =-.103486E+04  mag=    10.0000
  30 F= -.10348388E+04 E0= -.10348388E+04  d E =-.103484E+04  mag=    10.0000
  31 F= -.10348619E+04 E0= -.10348619E+04  d E =-.103486E+04  mag=    10.0000
  32 F= -.10348563E+04 E0= -.10348563E+04  d E =-.103486E+04  mag=    10.0000
   1 F= -.10348563E+04 E0= -.10348563E+04  d E =-.659114E-37  mag=    10.0000

       N       E                     dE             d eps       ncg     rms          rms(c)
DAV:   1    -0.103485639733E+04   -0.10349E+04   -0.11350E-03  1088   0.130E-01    0.621E-02
DAV:   2    -0.103485635396E+04    0.43372E-04   -0.31016E-04   656   0.555E-02    0.523E-02
DAV:   3    -0.103485631919E+04    0.34770E-04   -0.13364E-04   640   0.330E-02    0.304E-02
DAV:   4    -0.103485630272E+04    0.16465E-04   -0.14832E-04   636   0.405E-02
   1 F= -.10348563E+04 E0= -.10348563E+04  d E =-.659114E-37  mag=    10.0000

  free  energy   TOTEN  =     -1034.85630272 eV
  energy  without entropy=    -1034.85630272  energy(sigma->0) =    -1034.85630272
```

It has 1 electron more than the nominal charges would give. It started from the perfect crystal's positions, with the bonds round one or two ions bent to hold the extra charge, slightly shaken. In 34 steps F fell by 4.67 eV, E0 ended at −1034.8563 eV, and the largest force ended at 0.257 eV/Å. The cell's moment is 10.00 μB, against 9.00 without the defect. The relaxation and the second sampling of k took 48 min of wall time on 16 CPU cores.

Its atoms are B 1 to 36, O 37 to 98, Mn 99 to 101 and Ag 102 to 107. These are the relaxed atoms nearest to the defect, and any others that moved far, with the moments that VASP found in their spheres.

| Atom | From the defect (Å) | Offset x, y, z (Å) | Moved (Å) | Moment (μB) |
|---|---|---|---|---|
| B13 | 1.88 | 0.65 −1.68 0.53 | 0.39 | 0.00 |
| O73 | 2.03 | −0.97 1.29 1.23 | 0.28 | −0.01 |
| Mn100 | 2.05 | −1.89 −0.34 0.72 | 0.13 | 3.82 |
| O78 | 2.07 | 1.62 −0.85 0.97 | 0.49 | 0.00 |
| B17 | 2.12 | 0.37 1.64 1.29 | 0.58 | 0.00 |
| O93 | 2.17 | −0.60 −1.75 1.15 | 0.24 | −0.01 |
| O64 | 2.64 | 0.90 −2.41 −0.58 | 0.27 | 0.00 |
| O41 | 2.72 | 0.85 2.56 0.41 | 0.42 | 0.00 |
| O63 | 2.76 | 1.23 1.10 2.21 | 0.28 | 0.00 |
| B22 | 2.81 | 1.90 −0.08 2.08 | 0.07 | 0.00 |
| O43 | 2.99 | 1.06 0.92 −2.65 | 0.21 | 0.00 |
| B3 | 3.04 | −2.03 2.23 0.36 | 0.18 | 0.01 |
| O71 | 3.12 | −2.91 1.12 −0.03 | 0.14 | −0.02 |
| B8 | 3.13 | 0.06 3.06 −0.64 | 0.17 | 0.00 |
| O75 | 4.10 | 2.85 −0.55 2.89 | 0.36 | 0.00 |
| O56 | 4.11 | 0.79 3.72 −1.57 | 0.34 | 0.00 |

VASP's levels round the last filled one were these, in eV.

```
 spin component 1
 k-point     1 :       0.2300   -0.2300   -0.2500
  band No.  band energies     occupation
    292       1.8532      1.00000
    293       1.8887      1.00000
    294       1.9212      1.00000
    295       1.9828      1.00000
    296       1.9978      1.00000
    297       2.0610      1.00000
    298       2.5383      0.00000
    299       2.6338      0.00000
    300       2.6454      0.00000
    301       2.6706      0.00000
    302       2.7066      0.00000
    303       6.3902      0.00000
 spin component 2
 k-point     1 :       0.2300   -0.2300   -0.2500
  band No.  band energies     occupation
    282       1.8381      1.00000
    283       1.8678      1.00000
    284       1.9017      1.00000
    285       1.9633      1.00000
    286       1.9777      1.00000
    287       2.0385      1.00000
    288       3.9280      0.00000
    289       4.0106      0.00000
    290       4.0922      0.00000
    291       4.0940      0.00000
    292       4.1257      0.00000
    293       4.1316      0.00000
```

The mean potential at the atoms differs from the perfect cell's so that +0.051 eV is added to each, and the perfect cell's highest filled level, 1.893 eV, is taken away. The shares are from VASP's projections on the atoms.

| Spin | Band | Level (eV) | Filling | Atoms spanned | Largest shares |
|---|---|---|---|---|---|
| up | 295 | 0.14 | 1.00 | 4.5 | Ag106 42%, Ag103 15%, Ag105 12% |
| up | 296 | 0.16 | 1.00 | 6 | Ag103 26%, Ag104 26%, Ag105 15% |
| up | 297 | 0.22 | 1.00 | 3.9 | Ag104 41%, Ag103 29%, Ag106 4% |
| up | 298 | 0.70 | 0.00 | 2.7 | Mn100 59%, O91 11%, O71 9% |
| down | 285 | 0.12 | 1.00 | 4 | Ag106 45%, Ag105 16%, Ag103 10% |
| down | 286 | 0.14 | 1.00 | 4.8 | Ag103 37%, Ag104 23%, Ag105 10% |
| down | 287 | 0.20 | 1.00 | 3.7 | Ag104 46%, Ag103 24%, Ag106 4% |
| down | 288 | 2.09 | 0.00 | 2.1 | Mn101 64%, Mn99 26%, Mn100 4% |

VASP's potentials at the atoms were these, in eV.

```
       1 -32.1067       2 -32.2455       3 -32.7069       4 -32.1715       5 -32.1359
       6 -32.6952       7 -32.0416       8 -32.7132       9 -32.3069      10 -32.0917
      11 -32.0681      12 -32.2051      13 -33.0894      14 -32.1915      15 -32.2759
      16 -32.1541      17 -33.0866      18 -32.1235      19 -32.0681      20 -32.1707
      21 -32.1241      22 -33.0775      23 -32.6842      24 -32.0562      25 -32.1290
      26 -32.2593      27 -32.1641      28 -32.2095      29 -32.2005      30 -32.1202
      31 -32.2530      32 -32.0498      33 -32.0300      34 -32.0655      35 -32.1195
      36 -32.3588      37 -76.4977      38 -76.5588      39 -76.5601      40 -76.6862
      41 -77.5430      42 -76.7519      43 -76.5517      44 -76.4677      45 -76.6388
      46 -76.4372      47 -77.0107      48 -76.7404      49 -77.0933      50 -77.1141
      51 -77.1019      52 -77.0865      53 -76.4851      54 -77.0149      55 -77.0319
      56 -77.3816      57 -76.5609      58 -76.6700      59 -76.9722      60 -76.8654
      61 -76.5903      62 -76.7344      63 -77.7850      64 -77.5511      65 -76.4763
      66 -76.4562      67 -76.6322      68 -76.4561      69 -77.1238      70 -77.0820
      71 -77.2385      72 -77.0894      73 -77.9913      74 -77.1355      75 -77.4914
      76 -77.3862      77 -77.1367      78 -77.7570      79 -77.0773      80 -76.7414
      81 -76.6284      82 -76.4438      83 -76.5788      84 -76.5591      85 -76.5041
      86 -76.7142      87 -76.6061      88 -76.5501      89 -76.4088      90 -77.0723
      91 -77.3190      92 -77.1634      93 -78.0716      94 -77.1555      95 -77.0879
      96 -76.9851      97 -77.1544      98 -76.9957      99 -79.7507     100 -79.2990
     101 -79.7844     102 -78.4835     103 -78.4169     104 -78.4323     105 -78.4313
     106 -78.3413     107 -78.5383
```

The point-charge model gives +0.334 eV for the images. Beyond 5.25 Å the 53 far atoms' potentials differ from the model's by +0.050 V, with a scatter of 0.069 V. So E_corr = 0.334 − (+1)(0.050) = +0.285 eV.

E_defect − E_perfect = −1034.8563 − (−1039.6999) = 4.844 eV.

With the second sampling of k the same atoms gave this.

```
   1 F= -.10348370E+04 E0= -.10348370E+04  d E =-.244436E-11  mag=     9.9999
```

There the difference is −1034.8370 − (−1039.6811) = 4.844 eV. The error bar is √(0.001² + 0.069² + 0.014²), which is rounded to 0.07 eV.

Against the pure elements, with E_F = 0, E_f = 4.844 + (0.285) + (−5.676) + (+1)(1.981) = 1.43 ± 0.07 eV. It becomes 1.43 + (0.05) = 1.49 eV when O-rich and 1.43 + (−0.71) = 0.72 eV when O-poor.

##### Charge 0

VASP printed this energy after each step of the relaxation, in eV, and then these last iterations.

```
   1 F= -.10310966E+04 E0= -.10310939E+04  d E =-.541299E-02  mag=    10.9999
   1 F= -.10307819E+04 E0= -.10307754E+04  d E =-.130919E-01  mag=    11.0000
   1 F= -.10319763E+04 E0= -.10319718E+04  d E =-.901142E-02  mag=    11.0000
   1 F= -.10319285E+04 E0= -.10319242E+04  d E =-.863217E-02  mag=    11.0000
   1 F= -.10322473E+04 E0= -.10322431E+04  d E =-.847291E-02  mag=    11.0000
   1 F= -.10316337E+04 E0= -.10316293E+04  d E =-.868135E-02  mag=    11.0108
   1 F= -.10323351E+04 E0= -.10323306E+04  d E =-.907365E-02  mag=    11.0000
   1 F= -.10322615E+04 E0= -.10322576E+04  d E =-.787730E-02  mag=    11.0000
   1 F= -.10323985E+04 E0= -.10323945E+04  d E =-.798200E-02  mag=    11.0000
   1 F= -.10322609E+04 E0= -.10322572E+04  d E =-.749008E-02  mag=    11.0000
   1 F= -.10324330E+04 E0= -.10324292E+04  d E =-.774955E-02  mag=    11.0000
   1 F= -.10323676E+04 E0= -.10323646E+04  d E =-.598605E-02  mag=    11.0000
   1 F= -.10324552E+04 E0= -.10324524E+04  d E =-.563600E-02  mag=    11.0000
   1 F= -.10324337E+04 E0= -.10324305E+04  d E =-.641070E-02  mag=    11.0000
   1 F= -.10324728E+04 E0= -.10324694E+04  d E =-.678480E-02  mag=    11.0000
   1 F= -.10324409E+04 E0= -.10324384E+04  d E =-.494135E-02  mag=    11.0000
   1 F= -.10324728E+04 E0= -.10324700E+04  d E =-.566635E-02  mag=    11.0000

       N       E                     dE             d eps       ncg     rms          rms(c)
DAV:   1    -0.103247367709E+04   -0.10325E+04   -0.40695E-03   752   0.886E-02    0.214E+00
DAV:   2    -0.103247324869E+04    0.42840E-03   -0.62327E-04   704   0.715E-02    0.181E+00
DAV:   3    -0.103247280380E+04    0.44489E-03   -0.48555E-04   696   0.349E-02
   1 F= -.10324728E+04 E0= -.10324700E+04  d E =-.566635E-02  mag=    11.0000

  free  energy   TOTEN  =     -1032.47280380 eV
  energy  without entropy=    -1032.46713745  energy(sigma->0) =    -1032.46997062
```

It has 2 electrons more than the nominal charges would give. It started from PET-MAD's structure, with the bonds round one or two ions bent to hold the extra charge, slightly shaken. In 17 steps F fell by 1.38 eV, E0 ended at −1032.4700 eV, and the largest force ended at 0.265 eV/Å. The cell's moment is 11.00 μB, against 9.00 without the defect. The relaxation and the second sampling of k took 433 min of wall time on 16 CPU cores.

Its atoms are B 1 to 36, O 37 to 98, Mn 99 to 101 and Ag 102 to 107. These are the relaxed atoms nearest to the defect, and any others that moved far, with the moments that VASP found in their spheres.

| Atom | From the defect (Å) | Offset x, y, z (Å) | Moved (Å) | Moment (μB) |
|---|---|---|---|---|
| B13 | 1.94 | 0.64 −1.74 0.57 | 0.45 | 0.01 |
| O78 | 2.04 | 1.58 −0.85 0.95 | 0.50 | 0.00 |
| Mn100 | 2.12 | −1.89 −0.32 0.93 | 0.28 | 4.45 |
| B17 | 2.18 | 0.37 1.72 1.29 | 0.63 | 0.01 |
| O73 | 2.20 | −0.97 1.46 1.32 | 0.15 | 0.01 |
| O93 | 2.30 | −0.57 −1.87 1.22 | 0.26 | 0.01 |
| O64 | 2.68 | 0.91 −2.46 −0.56 | 0.31 | 0.00 |
| O41 | 2.71 | 0.87 2.54 0.33 | 0.36 | 0.00 |
| O63 | 2.76 | 1.26 1.14 2.18 | 0.27 | 0.00 |
| B22 | 2.78 | 1.89 −0.06 2.04 | 0.09 | 0.00 |
| O43 | 3.06 | 1.09 0.94 −2.70 | 0.15 | 0.00 |
| B3 | 3.08 | −2.05 2.28 0.39 | 0.12 | 0.00 |
| B8 | 3.15 | 0.04 3.08 −0.67 | 0.13 | 0.00 |
| O71 | 3.17 | −2.93 1.21 −0.04 | 0.06 | 0.03 |
| O75 | 4.07 | 2.84 −0.53 2.87 | 0.35 | 0.00 |
| O60 | 5.37 | −5.32 0.70 −0.24 | 0.30 | 0.00 |

VASP's levels round the last filled one were these, in eV.

```
 spin component 1
 k-point     1 :       0.2300   -0.2300   -0.2500
  band No.  band energies     occupation
    293       1.8269      1.00000
    294       1.8479      1.00000
    295       1.9273      1.00000
    296       1.9456      1.00000
    297       2.0155      1.00000
    298       2.2900      0.87975
    299       2.3232      0.12025
    300       2.5028      0.00000
    301       2.5565      0.00000
    302       2.7272      0.00000
    303       6.3640      0.00000
    304       7.0886      0.00000
 spin component 2
 k-point     1 :       0.2300   -0.2300   -0.2500
  band No.  band energies     occupation
    282       1.7802      1.00000
    283       1.8083      1.00000
    284       1.8328      1.00000
    285       1.8965      1.00000
    286       1.9206      1.00000
    287       1.9861      1.00000
    288       3.8369      0.00000
    289       3.9646      0.00000
    290       3.9694      0.00000
    291       4.1729      0.00000
    292       4.3057      0.00000
    293       4.3579      0.00000
```

The mean potential at the atoms differs from the perfect cell's so that −0.008 eV is added to each, and the perfect cell's highest filled level, 1.893 eV, is taken away. The shares are from VASP's projections on the atoms.

| Spin | Band | Level (eV) | Filling | Atoms spanned | Largest shares |
|---|---|---|---|---|---|
| up | 297 | 0.11 | 1.00 | 3.8 | Ag104 45%, Ag103 22%, O60 5% |
| up | 298 | 0.39 | 0.88 | 3.2 | Mn100 53%, O91 13%, O71 8% |
| up | 299 | 0.42 | 0.12 | 4.6 | Mn101 41%, O69 14%, O74 14% |
| down | 287 | 0.09 | 1.00 | 3.8 | Ag104 46%, Ag103 21%, Ag106 6% |
| down | 288 | 1.94 | 0.00 | 1.2 | Mn99 93% |

E_defect − E_perfect = −1032.4700 − (−1039.6999) = 7.230 eV.

With the second sampling of k the same atoms gave this.

```
   1 F= -.10324555E+04 E0= -.10324518E+04  d E =-.743936E-02  mag=    11.0000
```

There the difference is −1032.4518 − (−1039.6811) = 7.229 eV. The error bar is √(0.001² + 0.022²), which is rounded to 0.02 eV.

Against the pure elements, with E_F = 0, E_f = 7.230 + (−5.676) = 1.55 ± 0.02 eV. It becomes 1.55 + (0.05) = 1.61 eV when O-rich and 1.55 + (−0.71) = 0.84 eV when O-poor.

##### Charge −1

VASP printed this energy after each step of the relaxation, in eV, and then these last iterations.

```
   1 F= -.10250186E+04 E0= -.10250153E+04  d E =-.673758E-02  mag=    10.0000
   1 F= -.10253562E+04 E0= -.10253490E+04  d E =-.102536E+04  mag=    10.6739
   2 F= -.10286639E+04 E0= -.10286584E+04  d E =-.102866E+04  mag=    12.0000
   3 F= -.10291007E+04 E0= -.10290953E+04  d E =-.102910E+04  mag=    12.0000
   4 F= -.10280833E+04 E0= -.10280779E+04  d E =-.102808E+04  mag=    12.0000
   5 F= -.10296855E+04 E0= -.10296799E+04  d E =-.102969E+04  mag=    12.0000
   6 F= -.10287463E+04 E0= -.10287411E+04  d E =-.102875E+04  mag=    12.0000
   7 F= -.10298519E+04 E0= -.10298464E+04  d E =-.102985E+04  mag=    12.0000
   8 F= -.10297277E+04 E0= -.10297224E+04  d E =-.102973E+04  mag=    12.0000
   9 F= -.10299923E+04 E0= -.10299868E+04  d E =-.102999E+04  mag=    12.0000
  10 F= -.10298142E+04 E0= -.10298096E+04  d E =-.102981E+04  mag=    12.0000
  11 F= -.10300415E+04 E0= -.10300363E+04  d E =-.103004E+04  mag=    12.0000
  12 F= -.10298929E+04 E0= -.10298901E+04  d E =-.102989E+04  mag=    12.0000
  13 F= -.10300341E+04 E0= -.10300293E+04  d E =-.103003E+04  mag=    12.0000
  14 F= -.10299058E+04 E0= -.10299010E+04  d E =-.102991E+04  mag=    12.0000
  15 F= -.10300931E+04 E0= -.10300885E+04  d E =-.103009E+04  mag=    12.0000
  16 F= -.10300467E+04 E0= -.10300422E+04  d E =-.103005E+04  mag=    12.0000
  17 F= -.10295884E+04 E0= -.10295840E+04  d E =-.102959E+04  mag=    12.0000
  18 F= -.10300011E+04 E0= -.10299967E+04  d E =-.103000E+04  mag=    12.0000
  19 F= -.10300096E+04 E0= -.10300055E+04  d E =-.103001E+04  mag=    12.0000
  20 F= -.10299949E+04 E0= -.10299909E+04  d E =-.102999E+04  mag=    12.0000
  21 F= -.10299317E+04 E0= -.10299279E+04  d E =-.102993E+04  mag=    12.0000
  22 F= -.10300652E+04 E0= -.10300613E+04  d E =-.103007E+04  mag=    12.0000
   1 F= -.10300690E+04 E0= -.10300650E+04  d E =-.786646E-02  mag=    12.0000
   1 F= -.10301010E+04 E0= -.10300966E+04  d E =-.881675E-02  mag=    12.0000

       N       E                     dE             d eps       ncg     rms          rms(c)
DAV:   1    -0.103010421859E+04   -0.10301E+04   -0.36175E-02   848   0.165E-01    0.403E+00
DAV:   2    -0.103010269899E+04    0.15196E-02   -0.22502E-03   760   0.137E-01    0.346E+00
DAV:   3    -0.103010096821E+04    0.17308E-02   -0.62315E-03   680   0.681E-02
   1 F= -.10301010E+04 E0= -.10300966E+04  d E =-.881675E-02  mag=    12.0000

  free  energy   TOTEN  =     -1030.10096821 eV
  energy  without entropy=    -1030.09215146  energy(sigma->0) =    -1030.09655983
```

It started from the perfect crystal's positions, with the bonds round one or two ions bent to hold the extra charge, slightly shaken. In 25 steps F fell by 5.08 eV, E0 ended at −1030.0966 eV, and the largest force ended at 0.538 eV/Å. The relaxation hadn't ended, with about 0.09 eV still to gain, so the energy is an upper bound. The cell's moment is 12.00 μB, against 9.00 without the defect. The relaxation and the second sampling of k took 241 min of wall time on 16 CPU cores.

Its atoms are B 1 to 36, O 37 to 98, Mn 99 to 101 and Ag 102 to 107. These are the relaxed atoms nearest to the defect, and any others that moved far, with the moments that VASP found in their spheres.

| Atom | From the defect (Å) | Offset x, y, z (Å) | Moved (Å) | Moment (μB) |
|---|---|---|---|---|
| B13 | 1.95 | 0.61 −1.74 0.63 | 0.45 | 0.01 |
| B17 | 2.04 | 0.32 1.65 1.16 | 0.49 | 0.01 |
| Mn100 | 2.04 | −1.90 −0.26 0.71 | 0.08 | 4.32 |
| O73 | 2.23 | −1.04 1.50 1.29 | 0.11 | 0.01 |
| O93 | 2.25 | −0.64 −1.77 1.24 | 0.15 | 0.01 |
| O78 | 2.29 | 1.67 −1.07 1.15 | 0.20 | 0.00 |
| O41 | 2.51 | 0.81 2.37 0.12 | 0.08 | 0.00 |
| O64 | 2.56 | 0.81 −2.37 −0.56 | 0.17 | 0.00 |
| O63 | 2.59 | 1.18 1.07 2.04 | 0.11 | 0.00 |
| B22 | 2.81 | 1.87 −0.10 2.10 | 0.04 | 0.00 |
| B8 | 3.13 | −0.04 3.04 −0.78 | 0.03 | 0.00 |
| O43 | 3.16 | 1.18 0.98 −2.76 | 0.05 | 0.00 |
| B3 | 3.17 | −2.10 2.34 0.42 | 0.08 | 0.00 |
| O71 | 3.26 | −3.00 1.28 −0.01 | 0.05 | 0.01 |

VASP's levels round the last filled one were these, in eV.

```
 spin component 1
 k-point     1 :       0.2300   -0.2300   -0.2500
  band No.  band energies     occupation
    294       1.7980      1.00000
    295       1.8393      1.00000
    296       1.8620      1.00000
    297       1.9389      1.00000
    298       2.0299      0.99895
    299       2.0633      0.76181
    300       2.0834      0.23923
    301       3.1196      0.00000
    302       3.3962      0.00000
    303       6.0959      0.00000
    304       6.8527      0.00000
    305       7.1403      0.00000
 spin component 2
 k-point     1 :       0.2300   -0.2300   -0.2500
  band No.  band energies     occupation
    282       1.7268      1.00000
    283       1.7538      1.00000
    284       1.7690      1.00000
    285       1.8161      1.00000
    286       1.8334      1.00000
    287       1.9120      1.00000
    288       4.7909      0.00000
    289       4.9596      0.00000
    290       5.0540      0.00000
    291       5.0962      0.00000
    292       5.1942      0.00000
    293       5.2090      0.00000
```

The mean potential at the atoms differs from the perfect cell's so that −0.069 eV is added to each, and the perfect cell's highest filled level, 1.893 eV, is taken away. The shares are from VASP's projections on the atoms.

| Spin | Band | Level (eV) | Filling | Atoms spanned | Largest shares |
|---|---|---|---|---|---|
| up | 299 | 0.10 | 0.76 | 15 | Mn100 17%, Mn99 10%, Mn101 10% |
| up | 300 | 0.12 | 0.24 | 10.5 | Mn100 20%, Mn99 17%, O90 8% |
| down | 287 | −0.05 | 1.00 | 2.8 | Ag104 59%, Ag103 7%, Ag106 6% |
| down | 288 | 2.83 | 0.00 | 1.5 | Mn99 82%, Mn100 6%, Mn101 5% |

The defect, or an ion beside it, has taken one or more electrons from the host, each of which leaves a hole. The orbital that holds the hole, or part of it, spans 15 atoms and lies near the valence band's edge, so the hole has gone to the band. From this start the defect doesn't localise that carrier, so this isn't counted as a charge state of its own. The carrier is taken as free, which leaves out any weaker binding.

##### Charge −2

VASP printed this energy after each step of the relaxation, in eV, and then these last iterations.

```
   1 F= -.10219283E+04 E0= -.10219243E+04  d E =-.793044E-02  mag=    11.0000
   1 F= -.10235937E+04 E0= -.10235937E+04  d E =-.102359E+04  mag=    11.0000
   2 F= -.10234525E+04 E0= -.10234495E+04  d E =-.102345E+04  mag=    13.0000
   3 F= -.10248687E+04 E0= -.10248687E+04  d E =-.102487E+04  mag=    13.0000
   4 F= -.10260964E+04 E0= -.10260964E+04  d E =-.102610E+04  mag=    13.0000
   5 F= -.10260807E+04 E0= -.10260807E+04  d E =-.102608E+04  mag=    13.0000
   6 F= -.10264443E+04 E0= -.10264443E+04  d E =-.102644E+04  mag=    13.0000
   7 F= -.10264405E+04 E0= -.10264404E+04  d E =-.102644E+04  mag=    13.0000
   8 F= -.10258622E+04 E0= -.10258620E+04  d E =-.102586E+04  mag=    13.0000
   9 F= -.10271032E+04 E0= -.10271032E+04  d E =-.102710E+04  mag=    13.0000
  10 F= -.10267109E+04 E0= -.10267109E+04  d E =-.102671E+04  mag=    13.0000
  11 F= -.10274241E+04 E0= -.10274241E+04  d E =-.102742E+04  mag=    13.0000
  12 F= -.10270098E+04 E0= -.10270098E+04  d E =-.102701E+04  mag=    13.0000
  13 F= -.10275535E+04 E0= -.10275535E+04  d E =-.102755E+04  mag=    13.0000
  14 F= -.10273812E+04 E0= -.10273812E+04  d E =-.102738E+04  mag=    13.0000
  15 F= -.10276448E+04 E0= -.10276448E+04  d E =-.102764E+04  mag=    13.0000
  16 F= -.10276629E+04 E0= -.10276629E+04  d E =-.102766E+04  mag=    13.0000
  17 F= -.10276043E+04 E0= -.10276043E+04  d E =-.102760E+04  mag=    13.0000
  18 F= -.10277535E+04 E0= -.10277535E+04  d E =-.102775E+04  mag=    13.0000
  19 F= -.10278209E+04 E0= -.10278209E+04  d E =-.102782E+04  mag=    13.0000
  20 F= -.10278553E+04 E0= -.10278553E+04  d E =-.102786E+04  mag=    13.0000
  21 F= -.10279059E+04 E0= -.10279059E+04  d E =-.102791E+04  mag=    13.0000
  22 F= -.10278575E+04 E0= -.10278575E+04  d E =-.102786E+04  mag=    13.0000
  23 F= -.10280980E+04 E0= -.10280980E+04  d E =-.102810E+04  mag=    13.0000
  24 F= -.10281934E+04 E0= -.10281934E+04  d E =-.102819E+04  mag=    13.0000
  25 F= -.10279925E+04 E0= -.10279925E+04  d E =-.102799E+04  mag=    13.0000
  26 F= -.10281922E+04 E0= -.10281922E+04  d E =-.102819E+04  mag=    13.0000
  27 F= -.10281356E+04 E0= -.10281356E+04  d E =-.102814E+04  mag=    13.0000
  28 F= -.10282116E+04 E0= -.10282116E+04  d E =-.102821E+04  mag=    13.0000
  29 F= -.10281434E+04 E0= -.10281434E+04  d E =-.102814E+04  mag=    13.0000
  30 F= -.10282588E+04 E0= -.10282588E+04  d E =-.102826E+04  mag=    13.0000
  31 F= -.10281948E+04 E0= -.10281948E+04  d E =-.102819E+04  mag=    13.0000
  32 F= -.10282773E+04 E0= -.10282773E+04  d E =-.102828E+04  mag=    13.0000
  33 F= -.10282821E+04 E0= -.10282821E+04  d E =-.102828E+04  mag=    13.0000
  34 F= -.10282375E+04 E0= -.10282375E+04  d E =-.102824E+04  mag=    13.0000
  35 F= -.10282902E+04 E0= -.10282902E+04  d E =-.102829E+04  mag=    13.0000
  36 F= -.10282799E+04 E0= -.10282799E+04  d E =-.102828E+04  mag=    13.0000
  37 F= -.10282610E+04 E0= -.10282610E+04  d E =-.102826E+04  mag=    13.0000
  38 F= -.10282744E+04 E0= -.10282744E+04  d E =-.102827E+04  mag=    13.0000
  39 F= -.10282131E+04 E0= -.10282131E+04  d E =-.102821E+04  mag=    13.0000
  40 F= -.10282949E+04 E0= -.10282949E+04  d E =-.102829E+04  mag=    13.0000
  41 F= -.10282819E+04 E0= -.10282819E+04  d E =-.102828E+04  mag=    13.0000
  42 F= -.10282752E+04 E0= -.10282752E+04  d E =-.102828E+04  mag=    13.0000
   1 F= -.10282760E+04 E0= -.10282760E+04  d E =-.532833E-52  mag=    13.0000
   1 F= -.10282960E+04 E0= -.10282960E+04  d E =-.143213E-44  mag=    13.0000

       N       E                     dE             d eps       ncg     rms          rms(c)
DAV:   1    -0.102829597444E+04   -0.10283E+04   -0.37895E-04   728   0.410E-02    0.309E-02
DAV:   2    -0.102829598016E+04   -0.57222E-05   -0.54971E-05   688   0.158E-02    0.312E-02
DAV:   3    -0.102829598235E+04   -0.21932E-05   -0.15285E-05   672   0.707E-03
   1 F= -.10282960E+04 E0= -.10282960E+04  d E =-.143213E-44  mag=    13.0000

  free  energy   TOTEN  =     -1028.29598235 eV
  energy  without entropy=    -1028.29598235  energy(sigma->0) =    -1028.29598235
```

It has 4 electrons more than the nominal charges would give. It started from the perfect crystal's positions, with the bonds round one or two ions bent to hold the extra charge, slightly shaken. In 45 steps F fell by 6.37 eV, E0 ended at −1028.2960 eV, and the largest force ended at 0.471 eV/Å. The cell's moment is 13.00 μB, against 9.00 without the defect. The relaxation and the second sampling of k took 155 min of wall time on 16 CPU cores.

Its atoms are B 1 to 36, O 37 to 98, Mn 99 to 101 and Ag 102 to 107. These are the relaxed atoms nearest to the defect, and any others that moved far, with the moments that VASP found in their spheres.

| Atom | From the defect (Å) | Offset x, y, z (Å) | Moved (Å) | Moment (μB) |
|---|---|---|---|---|
| B13 | 1.87 | 0.59 −1.68 0.57 | 0.39 | 0.01 |
| O78 | 2.06 | 1.59 −0.86 0.99 | 0.46 | 0.00 |
| B17 | 2.17 | 0.42 1.67 1.33 | 0.64 | 0.01 |
| O73 | 2.21 | −0.91 1.42 1.43 | 0.25 | 0.01 |
| O93 | 2.33 | −0.57 −1.87 1.28 | 0.23 | 0.02 |
| O64 | 2.53 | 0.79 −2.32 −0.63 | 0.12 | 0.00 |
| Mn100 | 2.56 | −2.01 −0.33 1.55 | 0.92 | 4.56 |
| O41 | 2.66 | 0.90 2.48 0.34 | 0.36 | 0.00 |
| O63 | 2.82 | 1.33 1.12 2.21 | 0.34 | 0.00 |
| B22 | 2.84 | 1.93 −0.09 2.07 | 0.06 | 0.00 |
| B3 | 3.00 | −1.99 2.18 0.50 | 0.19 | 0.00 |
| B8 | 3.06 | 0.06 2.99 −0.65 | 0.17 | 0.00 |
| O71 | 3.07 | −2.86 1.10 0.14 | 0.24 | 0.04 |
| O43 | 3.08 | 1.15 0.91 −2.71 | 0.15 | 0.00 |
| O75 | 4.12 | 2.87 −0.57 2.90 | 0.38 | 0.00 |
| O53 | 4.35 | −4.07 −0.47 1.46 | 0.42 | 0.02 |
| O86 | 5.24 | −4.60 1.87 1.68 | 0.33 | 0.00 |
| O60 | 5.31 | −5.25 0.71 −0.28 | 0.34 | 0.00 |

VASP's levels round the last filled one were these, in eV.

```
 spin component 1
 k-point     1 :       0.2300   -0.2300   -0.2500
  band No.  band energies     occupation
    295       1.8547      1.00000
    296       1.8790      1.00000
    297       1.9405      1.00000
    298       1.9509      1.00000
    299       1.9883      1.00000
    300       2.0284      1.00000
    301       3.3815      0.00000
    302       3.4774      0.00000
    303       6.0402      0.00000
    304       6.7368      0.00000
    305       7.1479      0.00000
    306       7.3263      0.00000
 spin component 2
 k-point     1 :       0.2300   -0.2300   -0.2500
  band No.  band energies     occupation
    282       1.8228      1.00000
    283       1.8590      1.00000
    284       1.9210      1.00000
    285       1.9256      1.00000
    286       1.9574      1.00000
    287       2.0130      1.00000
    288       4.8386      0.00000
    289       5.1213      0.00000
    290       5.1706      0.00000
    291       5.2802      0.00000
    292       5.2834      0.00000
    293       5.4487      0.00000
```

The mean potential at the atoms differs from the perfect cell's so that −0.117 eV is added to each, and the perfect cell's highest filled level, 1.893 eV, is taken away. The shares are from VASP's projections on the atoms.

| Spin | Band | Level (eV) | Filling | Atoms spanned | Largest shares |
|---|---|---|---|---|---|
| up | 300 | 0.02 | 1.00 | 6.5 | Ag104 31%, Ag103 20%, Ag105 7% |
| up | 301 | 1.37 | 0.00 | 2.6 | Mn101 59%, O74 10%, O94 10% |
| down | 287 | 0.00 | 1.00 | 4.2 | Ag104 42%, Ag103 23%, Ag106 4% |
| down | 288 | 2.83 | 0.00 | 1.4 | Mn101 85%, Mn99 5%, Mn100 3% |

VASP's potentials at the atoms were these, in eV.

```
       1 -31.8630       2 -32.0664       3 -32.3065       4 -32.2905       5 -31.8678
       6 -32.2884       7 -32.1675       8 -32.6890       9 -32.3230      10 -32.0595
      11 -32.1457      12 -32.1929      13 -32.9020      14 -31.9399      15 -32.1210
      16 -31.9020      17 -32.9167      18 -31.9850      19 -32.0263      20 -32.3391
      21 -32.2621      22 -33.1355      23 -32.6332      24 -32.1311      25 -31.9482
      26 -32.0148      27 -32.1593      28 -31.9152      29 -32.2761      30 -32.1394
      31 -32.2195      32 -32.1309      33 -32.1243      34 -32.1402      35 -32.1432
      36 -32.3107      37 -76.4064      38 -76.5352      39 -76.6134      40 -76.5681
      41 -77.5278      42 -76.6746      43 -76.5361      44 -76.4563      45 -76.6245
      46 -76.5798      47 -76.8333      48 -76.6831      49 -76.9274      50 -76.7172
      51 -76.1361      52 -76.7066      53 -76.1852      54 -77.0599      55 -77.0974
      56 -77.4202      57 -76.4988      58 -76.7306      59 -76.7575      60 -76.7555
      61 -76.7435      62 -76.7938      63 -77.8094      64 -77.4611      65 -76.4809
      66 -76.4230      67 -76.7493      68 -76.5106      69 -76.8470      70 -76.7243
      71 -76.1657      72 -76.7434      73 -77.4604      74 -76.9022      75 -77.5238
      76 -77.3503      77 -77.2970      78 -77.7587      79 -76.8678      80 -76.6934
      81 -76.6614      82 -76.3442      83 -76.5521      84 -76.6104      85 -76.5637
      86 -76.6288      87 -76.4632      88 -76.6006      89 -76.4782      90 -75.9514
      91 -76.1181      92 -76.2346      93 -77.3643      94 -76.8388      95 -76.0139
      96 -77.0413      97 -77.1992      98 -77.1041      99 -78.3195     100 -76.8559
     101 -78.4727     102 -78.4484     103 -78.5064     104 -78.5131     105 -78.4650
     106 -78.4368     107 -78.6160
```

The point-charge model gives +1.336 eV for the images. Beyond 5.25 Å the 51 far atoms' potentials differ from the model's by −0.378 V, with a scatter of 0.327 V. So E_corr = 1.336 − (−2)(−0.378) = +0.581 eV.

E_defect − E_perfect = −1028.2960 − (−1039.6999) = 11.404 eV.

With the second sampling of k the same atoms gave this.

```
   1 F= -.10282853E+04 E0= -.10282853E+04  d E =-.152990E-65  mag=    13.0000
```

There the difference is −1028.2853 − (−1039.6811) = 11.396 eV. The error bar is √(0.008² + 0.653² + 0.006²), which is rounded to 0.66 eV.

Against the pure elements, with E_F = 0, E_f = 11.404 + (0.581) + (−5.676) + (−2)(1.981) = 2.35 ± 0.66 eV. It becomes 2.35 + (0.05) = 2.40 eV when O-rich and 2.35 + (−0.71) = 1.64 eV when O-poor.

##### Its transition levels

Its lowest states cross where E_F = (1.55 − (1.43))/1 = 0.12 eV, from +1 to 0 and E_F = (2.35 − (1.55))/2 = 0.40 eV, from 0 to −2.

#### The O interstitial, from void 1

##### Charge 0, started as an atom caged in void 2

VASP printed this energy after each step of the relaxation, in eV, and then these last iterations.

```
   1 F= -.10421494E+04 E0= -.10421484E+04  d E =-.187629E-02  mag=    11.1843
   1 F= -.10416098E+04 E0= -.10416098E+04  d E =-.104161E+04  mag=    11.0000
   2 F= -.10424919E+04 E0= -.10424908E+04  d E =-.104249E+04  mag=    11.0710
   3 F= -.10427447E+04 E0= -.10427447E+04  d E =-.104274E+04  mag=    11.0000
   4 F= -.10423784E+04 E0= -.10423737E+04  d E =-.104238E+04  mag=    11.4330
   5 F= -.10413054E+04 E0= -.10413030E+04  d E =-.104131E+04  mag=    11.1754
   6 F= -.10426001E+04 E0= -.10425998E+04  d E =-.104260E+04  mag=    11.0170
   7 F= -.10425066E+04 E0= -.10425058E+04  d E =-.104251E+04  mag=    11.0455
   8 F= -.10427408E+04 E0= -.10427408E+04  d E =-.104274E+04  mag=    11.0000
   9 F= -.10422460E+04 E0= -.10422445E+04  d E =-.104225E+04  mag=    11.0955
  10 F= -.10428538E+04 E0= -.10428537E+04  d E =-.104285E+04  mag=    11.0005
  11 F= -.10426140E+04 E0= -.10426140E+04  d E =-.104261E+04  mag=    11.0000
  12 F= -.10429301E+04 E0= -.10429301E+04  d E =-.104293E+04  mag=    11.0000
  13 F= -.10427589E+04 E0= -.10427589E+04  d E =-.104276E+04  mag=    11.0000
  14 F= -.10429109E+04 E0= -.10429109E+04  d E =-.104291E+04  mag=    11.0000
  15 F= -.10429066E+04 E0= -.10429066E+04  d E =-.104291E+04  mag=    11.0000
  16 F= -.10428696E+04 E0= -.10428696E+04  d E =-.104287E+04  mag=    11.0000
  17 F= -.10429577E+04 E0= -.10429577E+04  d E =-.104296E+04  mag=    11.0000
  18 F= -.10429692E+04 E0= -.10429692E+04  d E =-.104297E+04  mag=    11.0000
  19 F= -.10429515E+04 E0= -.10429515E+04  d E =-.104295E+04  mag=    11.0000
  20 F= -.10429672E+04 E0= -.10429672E+04  d E =-.104297E+04  mag=    11.0000
  21 F= -.10429205E+04 E0= -.10429205E+04  d E =-.104292E+04  mag=    11.0000
  22 F= -.10429842E+04 E0= -.10429842E+04  d E =-.104298E+04  mag=    11.0000
  23 F= -.10429139E+04 E0= -.10429139E+04  d E =-.104291E+04  mag=    11.0000
  24 F= -.10429769E+04 E0= -.10429769E+04  d E =-.104298E+04  mag=    11.0000
  25 F= -.10429787E+04 E0= -.10429787E+04  d E =-.104298E+04  mag=    11.0000
  26 F= -.10429622E+04 E0= -.10429622E+04  d E =-.104296E+04  mag=    11.0000
  27 F= -.10429799E+04 E0= -.10429799E+04  d E =-.104298E+04  mag=    11.0000
  28 F= -.10429327E+04 E0= -.10429327E+04  d E =-.104293E+04  mag=    11.0000
  29 F= -.10429860E+04 E0= -.10429860E+04  d E =-.104299E+04  mag=    11.0000
   1 F= -.10429872E+04 E0= -.10429872E+04  d E =-.262297E-18  mag=    11.0000

       N       E                     dE             d eps       ncg     rms          rms(c)
DAV:   1    -0.104298721760E+04   -0.10430E+04   -0.63067E-05   656   0.175E-02    0.210E-02
DAV:   2    -0.104298722115E+04   -0.35465E-05   -0.64814E-06   656   0.624E-03    0.156E-02
DAV:   3    -0.104298722027E+04    0.87569E-06   -0.12221E-06   656   0.205E-03
   1 F= -.10429872E+04 E0= -.10429872E+04  d E =-.262297E-18  mag=    11.0000

  free  energy   TOTEN  =     -1042.98722027 eV
  energy  without entropy=    -1042.98722027  energy(sigma->0) =    -1042.98722027
```

It has 2 holes more than the nominal charges would give. It started from the perfect crystal's positions, slightly shaken. In 31 steps F fell by 0.84 eV, E0 ended at −1042.9872 eV, and the largest force ended at 0.135 eV/Å. The cell's moment is 11.00 μB, against 9.00 without the defect. The relaxation and the second sampling of k took 146 min of wall time on 16 CPU cores.

Its atoms are B 1 to 36, O 37 to 100, Mn 101 to 103 and Ag 104 to 109. These are the relaxed atoms nearest to the defect, and any others that moved far, with the moments that VASP found in their spheres.

| Atom | From the defect (Å) | Offset x, y, z (Å) | Moved (Å) | Moment (μB) |
|---|---|---|---|---|
| O100 (the defect's) | 0.00 | 0.00 0.00 0.00 |  | 1.38 |
| Ag105 | 2.09 | 0.01 0.02 −2.09 | 0.44 | 0.14 |
| O47 | 2.39 | 0.47 −2.34 −0.22 | 0.18 | 0.05 |
| O44 | 2.42 | −2.27 0.79 −0.22 | 0.19 | 0.05 |
| O46 | 2.42 | 1.81 1.60 −0.22 | 0.18 | 0.05 |
| O60 | 2.72 | −0.88 −1.95 1.69 | 0.11 | 0.00 |
| O63 | 2.72 | 2.14 0.22 1.67 | 0.11 | 0.00 |
| O58 | 2.73 | −1.24 1.76 1.68 | 0.11 | 0.00 |
| Ag107 | 2.82 | 0.00 0.01 2.82 | 0.28 | −0.02 |
| B8 | 2.88 | 1.82 −2.21 −0.33 | 0.09 | 0.00 |
| B11 | 2.88 | −2.83 −0.45 −0.33 | 0.10 | 0.00 |
| B7 | 2.90 | 1.03 2.70 −0.34 | 0.10 | 0.00 |
| O56 | 3.04 | −2.41 −1.33 −1.27 | 0.08 | 0.00 |
| O57 | 3.04 | 2.38 −1.40 −1.27 | 0.07 | 0.00 |

VASP's levels round the last filled one were these, in eV.

```
 spin component 1
 k-point     1 :       0.2300   -0.2300   -0.2500
  band No.  band energies     occupation
    299       1.8854      1.00000
    300       1.9108      1.00000
    301       1.9374      1.00000
    302       1.9610      1.00000
    303       1.9830      1.00000
    304       1.9991      1.00000
    305       2.6068      0.00000
    306       2.6190      0.00000
    307       2.6285      0.00000
    308       2.6672      0.00000
    309       2.6738      0.00000
    310       2.6904      0.00000
 spin component 2
 k-point     1 :       0.2300   -0.2300   -0.2500
  band No.  band energies     occupation
    288       1.8598      1.00000
    289       1.9135      1.00000
    290       1.9250      1.00000
    291       1.9580      1.00000
    292       1.9709      1.00000
    293       2.3509      1.00000
    294       3.5098      0.00000
    295       3.5401      0.00000
    296       3.8737      0.00000
    297       3.9383      0.00000
    298       3.9965      0.00000
    299       4.0515      0.00000
```

The mean potential at the atoms differs from the perfect cell's so that −0.052 eV is added to each, and the perfect cell's highest filled level, 1.893 eV, is taken away. The shares are from VASP's projections on the atoms.

| Spin | Band | Level (eV) | Filling | Atoms spanned | Largest shares |
|---|---|---|---|---|---|
| up | 304 | 0.05 | 1.00 | 4.2 | Ag107 46%, Ag104 10%, Ag109 10% |
| up | 305 | 0.66 | 0.00 | 6.2 | Mn101 35%, O71 11%, O53 10% |
| down | 293 | 0.41 | 1.00 | 2.8 | Ag105 52%, O100 29%, Ag107 10% |
| down | 294 | 1.57 | 0.00 | 1.8 | O100 74%, Ag105 12%, O44 4% |

E_defect − E_perfect = −1042.9872 − (−1039.6999) = −3.287 eV.

With the second sampling of k the same atoms gave this.

```
   1 F= -.10429692E+04 E0= -.10429692E+04  d E =-.351470E-11  mag=    11.0000
```

There the difference is −1042.9692 − (−1039.6811) = −3.288 eV. The error bar is √(0.001² + 0.006²), which is rounded to 0.01 eV.

Against the pure elements, with E_F = 0, E_f = −3.287 − (−5.676) = 2.39 ± 0.01 eV. It becomes 2.39 − (0.05) = 2.33 eV when O-rich and 2.39 − (−0.71) = 3.10 eV when O-poor.

##### Charge 0, another start

VASP printed this energy after each step of the relaxation, in eV, and then these last iterations.

```
   1 F= -.10425178E+04 E0= -.10425146E+04  d E =-.628272E-02  mag=     6.9985
   1 F= -.10399853E+04 E0= -.10399818E+04  d E =-.103999E+04  mag=     7.2668
   1 F= -.10434138E+04 E0= -.10434091E+04  d E =-.930191E-02  mag=     7.3464
   1 F= -.10427850E+04 E0= -.10427806E+04  d E =-.873453E-02  mag=     7.0000
   1 F= -.10434333E+04 E0= -.10434299E+04  d E =-.678961E-02  mag=     6.9967
   1 F= -.10430171E+04 E0= -.10430155E+04  d E =-.104302E+04  mag=     6.7165
   1 F= -.10434160E+04 E0= -.10434132E+04  d E =-.553311E-02  mag=     7.0048
   1 F= -.10432063E+04 E0= -.10432033E+04  d E =-.608440E-02  mag=     7.0000
   1 F= -.10438026E+04 E0= -.10437994E+04  d E =-.625717E-02  mag=     6.9943
   1 F= -.10432281E+04 E0= -.10432262E+04  d E =-.391918E-02  mag=     6.9965
   1 F= -.10440217E+04 E0= -.10440192E+04  d E =-.487413E-02  mag=     7.0000
   1 F= -.10435804E+04 E0= -.10435785E+04  d E =-.387560E-02  mag=     7.0046
   1 F= -.10440770E+04 E0= -.10440751E+04  d E =-.373579E-02  mag=     7.0000
   1 F= -.10439122E+04 E0= -.10439103E+04  d E =-.378825E-02  mag=     7.0017
   1 F= -.10441239E+04 E0= -.10441221E+04  d E =-.365098E-02  mag=     7.0000
   1 F= -.10440858E+04 E0= -.10440838E+04  d E =-.396856E-02  mag=     7.0000
   1 F= -.10441465E+04 E0= -.10441445E+04  d E =-.394624E-02  mag=     7.0002
   1 F= -.10441119E+04 E0= -.10441100E+04  d E =-.395284E-02  mag=     7.0000
   1 F= -.10441564E+04 E0= -.10441544E+04  d E =-.395116E-02  mag=     7.0000
   1 F= -.10441545E+04 E0= -.10441524E+04  d E =-.403242E-02  mag=     7.0000
   1 F= -.10441566E+04 E0= -.10441545E+04  d E =-.418102E-02  mag=     7.0000
   1 F= -.10441471E+04 E0= -.10441451E+04  d E =-.409432E-02  mag=     7.0000
   1 F= -.10441577E+04 E0= -.10441557E+04  d E =-.396698E-02  mag=     7.0000
   1 F= -.10441251E+04 E0= -.10441232E+04  d E =-.396299E-02  mag=     7.0000
   1 F= -.10441721E+04 E0= -.10441699E+04  d E =-.437817E-02  mag=     7.0002
   1 F= -.10441442E+04 E0= -.10441420E+04  d E =-.438685E-02  mag=     7.0000
   1 F= -.10441712E+04 E0= -.10441691E+04  d E =-.438396E-02  mag=     7.0000
   1 F= -.10441738E+04 E0= -.10441716E+04  d E =-.453740E-02  mag=     7.0000
   1 F= -.10441605E+04 E0= -.10441583E+04  d E =-.437666E-02  mag=     7.0000
   1 F= -.10441721E+04 E0= -.10441700E+04  d E =-.436309E-02  mag=     7.0000
   1 F= -.10441452E+04 E0= -.10441431E+04  d E =-.424893E-02  mag=     7.0000
   1 F= -.10441757E+04 E0= -.10441735E+04  d E =-.447988E-02  mag=     7.0000

       N       E                     dE             d eps       ncg     rms          rms(c)
...
DAV:  17    -0.104418284182E+04    0.24383E-03   -0.10753E-02  1380   0.265E-01    0.144E+00
DAV:  18    -0.104417877194E+04    0.40699E-02   -0.35946E-03  1155   0.191E-01    0.105E+00
DAV:  19    -0.104417666390E+04    0.21080E-02   -0.26969E-03   840   0.141E-01    0.708E-01
DAV:  20    -0.104417606220E+04    0.60169E-03   -0.13097E-03   855   0.940E-02    0.493E-01
DAV:  21    -0.104417571772E+04    0.34448E-03   -0.18059E-03   795   0.933E-02    0.223E-01
DAV:  22    -0.104417571860E+04   -0.87979E-06   -0.13605E-03   795   0.819E-02
   1 F= -.10441757E+04 E0= -.10441735E+04  d E =-.447988E-02  mag=     7.0000

  free  energy   TOTEN  =     -1044.17571860 eV
  energy  without entropy=    -1044.17123873  energy(sigma->0) =    -1044.17347866
```

It started from PET-MAD's structure, with the bonds round one or two ions bent to hold the extra charge, slightly shaken. In 32 steps F fell by 1.66 eV, E0 ended at −1044.1735 eV, and the largest force ended at 0.163 eV/Å. The cell's moment is 7.00 μB, against 9.00 without the defect. The last 28 of those steps, a run of their own, and the second sampling of k took 54 min of wall time on 60 CPU cores.

Its atoms are B 1 to 36, O 37 to 100, Mn 101 to 103 and Ag 104 to 109. These are the relaxed atoms nearest to the defect, and any others that moved far, with the moments that VASP found in their spheres.

| Atom | From the defect (Å) | Offset x, y, z (Å) | Moved (Å) | Moment (μB) |
|---|---|---|---|---|
| O100 (the defect's) | 0.00 | 0.00 0.00 0.00 |  | −0.02 |
| Mn102 | 1.65 | 0.01 0.01 −1.65 | 0.70 | 2.40 |
| Mn103 | 1.99 | 0.00 0.00 1.99 | 0.42 | 3.32 |
| O93 | 2.63 | −1.20 1.68 1.64 | 0.24 | −0.07 |
| O70 | 2.63 | 2.05 0.20 1.64 | 0.23 | −0.08 |
| O50 | 2.63 | −0.86 −1.88 1.64 | 0.25 | −0.07 |
| O94 | 2.64 | 1.26 −1.81 −1.46 | 0.43 | −0.02 |
| O74 | 2.65 | 0.94 2.00 −1.45 | 0.43 | −0.01 |
| O54 | 2.66 | −2.23 −0.18 −1.45 | 0.46 | −0.01 |
| O92 | 3.07 | −0.70 −1.49 −2.59 | 0.48 | −0.05 |
| O72 | 3.08 | −0.95 1.35 −2.59 | 0.47 | −0.05 |
| O49 | 3.08 | 1.65 0.15 −2.60 | 0.47 | −0.05 |
| B6 | 3.34 | 0.21 −2.62 −2.06 | 0.11 | 0.00 |
| B17 | 3.35 | 2.17 1.50 −2.06 | 0.11 | 0.00 |
| O76 | 4.94 | 4.94 −0.01 −0.13 | 0.30 | 0.00 |

VASP's levels round the last filled one were these, in eV.

```
 spin component 1
 k-point     1 :       0.2300   -0.2300   -0.2500
  band No.  band energies     occupation
    297       1.6096      1.00000
    298       1.6163      1.00000
    299       1.6478      1.00000
    300       1.6738      1.00000
    301       1.7136      0.99802
    302       1.7348      0.91624
    303       1.7737      0.08573
    304       2.3775      0.00000
    305       2.3815      0.00000
    306       2.4562      0.00000
    307       2.4658      0.00000
    308       2.7331      0.00000
 spin component 2
 k-point     1 :       0.2300   -0.2300   -0.2500
  band No.  band energies     occupation
    290       1.4360      1.00000
    291       1.4577      1.00000
    292       1.4997      1.00000
    293       1.5328      1.00000
    294       1.5474      1.00000
    295       1.5940      1.00000
    296       3.7772      0.00000
    297       3.7882      0.00000
    298       3.7900      0.00000
    299       3.9021      0.00000
    300       3.9034      0.00000
    301       4.0313      0.00000
```

The mean potential at the atoms differs from the perfect cell's so that −0.051 eV is added to each, and the perfect cell's highest filled level, 1.893 eV, is taken away. The shares are from VASP's projections on the atoms.

| Spin | Band | Level (eV) | Filling | Atoms spanned | Largest shares |
|---|---|---|---|---|---|
| up | 302 | −0.21 | 0.92 | 8.6 | Ag108 20%, Ag109 19%, Ag104 14% |
| up | 303 | −0.17 | 0.09 | 10.9 | Ag108 13%, Ag106 13%, Ag104 12% |
| up | 304 | 0.43 | 0.00 | 4.1 | Mn103 45%, O95 15%, O50 11% |
| up | 305 | 0.44 | 0.00 | 4 | Mn103 45%, O52 15%, O93 11% |
| up | 306 | 0.51 | 0.00 | 3.6 | Mn101 48%, O51 13%, O73 12% |
| up | 307 | 0.52 | 0.00 | 3.6 | Mn101 48%, O91 14%, O96 14% |
| down | 295 | −0.35 | 1.00 | 9.5 | Ag109 18%, Ag105 18%, Ag107 15% |
| down | 296 | 1.83 | 0.00 | 2.3 | Mn102 59%, Mn103 29%, O100 4% |

The orbital that holds the hole, or part of it, spans 10.9 atoms and lies near the valence band's edge, so the hole has gone to the band. Another start for this charge left no carrier in a band, and that one counts as the defect's own state. Its cell's energy is 1.19 eV higher than this, so in this functional it is only metastable.

Another start, from the atoms of charge −1, ended at nearly the same energy, in 29 min of wall time on 16 CPU cores.

```
1 F= -.10441679E+04 E0= -.10441657E+04  d E =-.433759E-02  mag=     7.0000
```

##### Charge 0, another start, started as an atom caged in void 3

VASP printed this energy after each step of the relaxation, in eV, and then these last iterations.

```
   1 F= -.10412085E+04 E0= -.10412085E+04  d E =-.348613E-16  mag=    11.0000
   1 F= -.10421678E+04 E0= -.10421678E+04  d E =-.104217E+04  mag=    11.0000
   2 F= -.10419400E+04 E0= -.10419400E+04  d E =-.104194E+04  mag=    11.0000
   3 F= -.10423663E+04 E0= -.10423663E+04  d E =-.104237E+04  mag=    11.0000
   4 F= -.10425972E+04 E0= -.10425972E+04  d E =-.104260E+04  mag=    11.0000
   5 F= -.10426925E+04 E0= -.10426925E+04  d E =-.104269E+04  mag=    11.0000
   6 F= -.10428438E+04 E0= -.10428438E+04  d E =-.104284E+04  mag=    11.0000
   7 F= -.10429725E+04 E0= -.10429725E+04  d E =-.104297E+04  mag=    11.0000
   8 F= -.10429879E+04 E0= -.10429876E+04  d E =-.104299E+04  mag=    11.0000
   9 F= -.10427967E+04 E0= -.10427967E+04  d E =-.104280E+04  mag=    11.0000
  10 F= -.10430500E+04 E0= -.10430493E+04  d E =-.104305E+04  mag=    10.9683
  11 F= -.10427358E+04 E0= -.10427354E+04  d E =-.104274E+04  mag=    11.0000
  12 F= -.10431415E+04 E0= -.10431415E+04  d E =-.104314E+04  mag=    11.0000
  13 F= -.10431510E+04 E0= -.10431507E+04  d E =-.104315E+04  mag=    11.0000
  14 F= -.10432400E+04 E0= -.10432396E+04  d E =-.104324E+04  mag=    11.0000
  15 F= -.10431270E+04 E0= -.10431258E+04  d E =-.104313E+04  mag=    11.0000
  16 F= -.10433610E+04 E0= -.10433603E+04  d E =-.104336E+04  mag=    11.0000
  17 F= -.10434083E+04 E0= -.10434072E+04  d E =-.104341E+04  mag=    11.0000
  18 F= -.10433827E+04 E0= -.10433811E+04  d E =-.104338E+04  mag=    11.0000
  19 F= -.10434297E+04 E0= -.10434279E+04  d E =-.104343E+04  mag=    11.0000
  20 F= -.10434261E+04 E0= -.10434247E+04  d E =-.104343E+04  mag=    11.0000
  21 F= -.10433779E+04 E0= -.10433761E+04  d E =-.104338E+04  mag=    11.0000
  22 F= -.10434793E+04 E0= -.10434774E+04  d E =-.104348E+04  mag=    11.0000
  23 F= -.10434644E+04 E0= -.10434626E+04  d E =-.104346E+04  mag=    11.0000
  24 F= -.10433329E+04 E0= -.10433304E+04  d E =-.104333E+04  mag=    11.0000
  25 F= -.10434729E+04 E0= -.10434709E+04  d E =-.104347E+04  mag=    11.0000
  26 F= -.10430879E+04 E0= -.10430850E+04  d E =-.104309E+04  mag=    11.0000
  27 F= -.10434744E+04 E0= -.10434722E+04  d E =-.104347E+04  mag=    11.0000
  28 F= -.10434260E+04 E0= -.10434235E+04  d E =-.104343E+04  mag=    11.0000
  29 F= -.10435185E+04 E0= -.10435164E+04  d E =-.104352E+04  mag=    11.0000
  30 F= -.10434917E+04 E0= -.10434894E+04  d E =-.104349E+04  mag=    11.0000
  31 F= -.10435531E+04 E0= -.10435509E+04  d E =-.104355E+04  mag=    11.0000
  32 F= -.10435775E+04 E0= -.10435753E+04  d E =-.104358E+04  mag=    11.0000
  33 F= -.10434732E+04 E0= -.10434702E+04  d E =-.104347E+04  mag=    11.0000
  34 F= -.10435902E+04 E0= -.10435877E+04  d E =-.104359E+04  mag=    11.0000
  35 F= -.10434989E+04 E0= -.10434966E+04  d E =-.104350E+04  mag=    11.0000
  36 F= -.10436261E+04 E0= -.10436237E+04  d E =-.104363E+04  mag=    11.0000
  37 F= -.10436398E+04 E0= -.10436376E+04  d E =-.104364E+04  mag=    11.0000
  38 F= -.10435665E+04 E0= -.10435640E+04  d E =-.104357E+04  mag=    11.0000
  39 F= -.10436904E+04 E0= -.10436882E+04  d E =-.104369E+04  mag=    11.0000
  40 F= -.10436254E+04 E0= -.10436237E+04  d E =-.104363E+04  mag=    11.0000
  41 F= -.10437256E+04 E0= -.10437235E+04  d E =-.104373E+04  mag=    11.0000
  42 F= -.10436489E+04 E0= -.10436467E+04  d E =-.104365E+04  mag=    11.0000
  43 F= -.10437534E+04 E0= -.10437514E+04  d E =-.104375E+04  mag=    11.0000
  44 F= -.10437225E+04 E0= -.10437205E+04  d E =-.104372E+04  mag=    11.0000
  45 F= -.10437724E+04 E0= -.10437702E+04  d E =-.104377E+04  mag=    11.0000
  46 F= -.10437313E+04 E0= -.10437291E+04  d E =-.104373E+04  mag=    11.0000
  47 F= -.10437785E+04 E0= -.10437767E+04  d E =-.104378E+04  mag=    11.0000
  48 F= -.10437125E+04 E0= -.10437105E+04  d E =-.104371E+04  mag=    11.0000
  49 F= -.10437847E+04 E0= -.10437827E+04  d E =-.104378E+04  mag=    11.0000
  50 F= -.10436928E+04 E0= -.10436901E+04  d E =-.104369E+04  mag=    11.0000
  51 F= -.10437686E+04 E0= -.10437661E+04  d E =-.104377E+04  mag=    11.0000
  52 F= -.10436788E+04 E0= -.10436765E+04  d E =-.104368E+04  mag=    11.0000
  53 F= -.10437582E+04 E0= -.10437554E+04  d E =-.104376E+04  mag=    11.0000
  54 F= -.10437469E+04 E0= -.10437457E+04  d E =-.104375E+04  mag=    11.0000
  55 F= -.10433440E+04 E0= -.10433412E+04  d E =-.104334E+04  mag=    11.0000
  56 F= -.10437764E+04 E0= -.10437736E+04  d E =-.104378E+04  mag=    11.0000
   1 F= -.10437813E+04 E0= -.10437783E+04  d E =-.598974E-02  mag=    11.0000

       N       E                     dE             d eps       ncg     rms          rms(c)
DAV:   1    -0.104378161996E+04   -0.10438E+04   -0.50608E-03   672   0.613E-02    0.495E-01
DAV:   2    -0.104378136758E+04    0.25238E-03   -0.32571E-04   632   0.337E-02    0.411E-01
DAV:   3    -0.104378126208E+04    0.10551E-03   -0.14307E-04   632   0.174E-02
   1 F= -.10437813E+04 E0= -.10437783E+04  d E =-.598974E-02  mag=    11.0000

  free  energy   TOTEN  =     -1043.78126208 eV
  energy  without entropy=    -1043.77527234  energy(sigma->0) =    -1043.77826721
```

It started from the perfect crystal's positions, slightly shaken. In 58 steps F fell by 2.57 eV, E0 ended at −1043.7783 eV, and the largest force ended at 0.322 eV/Å. The cell's moment is 11.00 μB, against 9.00 without the defect. The relaxation and the second sampling of k took 248 min of wall time on 16 CPU cores.

Its atoms are B 1 to 36, O 37 to 100, Mn 101 to 103 and Ag 104 to 109. These are the relaxed atoms nearest to the defect, and any others that moved far, with the moments that VASP found in their spheres.

| Atom | From the defect (Å) | Offset x, y, z (Å) | Moved (Å) | Moment (μB) |
|---|---|---|---|---|
| O100 (the defect's) | 0.00 | 0.00 0.00 0.00 |  | 0.71 |
| Mn103 | 1.84 | 0.02 0.54 1.76 | 0.56 | 2.99 |
| Mn102 | 2.18 | 0.05 0.34 −2.15 | 0.33 | 3.36 |
| O70 | 2.53 | 1.94 0.69 1.47 | 0.21 | 0.00 |
| O50 | 2.57 | −1.09 −1.84 1.43 | 0.63 | 0.13 |
| O94 | 2.59 | 1.30 −1.31 −1.82 | 0.23 | −0.07 |
| O54 | 2.66 | −1.97 0.16 −1.77 | 0.17 | −0.05 |
| O93 | 2.80 | −1.15 2.11 1.43 | 0.36 | −0.03 |
| O52 | 2.85 | 0.84 −0.98 2.54 | 0.53 | −0.03 |
| O74 | 2.90 | 0.87 2.17 −1.72 | 0.21 | −0.06 |
| O75 | 3.04 | −1.69 0.17 2.53 | 0.45 | −0.02 |
| B25 | 3.05 | 2.22 −0.73 1.96 | 0.19 | 0.01 |
| B18 | 3.19 | 0.02 −2.24 2.27 | 0.30 | 0.00 |
| O86 | 3.19 | 2.56 −1.67 0.92 | 0.08 | 0.00 |
| O46 | 3.60 | −3.29 −1.00 1.09 | 0.32 | 0.01 |
| O68 | 4.01 | 0.51 3.84 1.07 | 0.30 | 0.01 |
| O63 | 4.60 | −2.68 −2.01 3.16 | 0.35 | 0.04 |
| O76 | 4.90 | 4.89 0.20 −0.32 | 0.32 | 0.00 |
| O78 | 5.23 | 2.54 4.58 0.12 | 0.34 | 0.00 |

VASP's levels round the last filled one were these, in eV.

```
 spin component 1
 k-point     1 :       0.2300   -0.2300   -0.2500
  band No.  band energies     occupation
    299       1.4377      1.00000
    300       1.4745      1.00000
    301       1.5214      1.00000
    302       1.5478      1.00000
    303       1.5762      1.00000
    304       1.6035      1.00000
    305       2.3881      0.00000
    306       2.5145      0.00000
    307       2.5195      0.00000
    308       2.5388      0.00000
    309       3.2756      0.00000
    310       3.4405      0.00000
 spin component 2
 k-point     1 :       0.2300   -0.2300   -0.2500
  band No.  band energies     occupation
    288       1.5907      1.00000
    289       1.6053      1.00000
    290       1.6565      1.00000
    291       1.6628      1.00000
    292       1.7020      0.99982
    293       1.7366      0.87019
    294       1.7685      0.12999
    295       2.2474      0.00000
    296       3.8069      0.00000
    297       3.9129      0.00000
    298       3.9138      0.00000
    299       4.2299      0.00000
```

The mean potential at the atoms differs from the perfect cell's so that −0.053 eV is added to each, and the perfect cell's highest filled level, 1.893 eV, is taken away. The shares are from VASP's projections on the atoms.

| Spin | Band | Level (eV) | Filling | Atoms spanned | Largest shares |
|---|---|---|---|---|---|
| up | 304 | −0.34 | 1.00 | 5.7 | Ag106 33%, Ag105 22%, Ag104 13% |
| up | 305 | 0.44 | 0.00 | 3.6 | Mn102 47%, O72 14%, O94 11% |
| down | 293 | −0.21 | 0.87 | 4.7 | Ag106 40%, Ag105 21%, Ag104 8% |
| down | 294 | −0.18 | 0.13 | 9.3 | Ag107 20%, Ag104 17%, Ag109 13% |
| down | 295 | 0.30 | 0.00 | 3.6 | O100 49%, O50 12%, Mn103 12% |

The orbital that holds the hole, or part of it, spans 9.3 atoms and lies near the valence band's edge, so the hole has gone to the band. Another start for this charge left no carrier in a band, and that one counts as the defect's own state. Its cell's energy is 0.79 eV higher than this, so in this functional it is only metastable.

##### Charge 0, another start, started as an atom caged in void 1

VASP printed this energy after each step of the relaxation, in eV, and then these last iterations.

```
   1 F= -.10426646E+04 E0= -.10426646E+04  d E =-.498059E-16  mag=    11.0018
   1 F= -.10425534E+04 E0= -.10425527E+04  d E =-.104255E+04  mag=    11.3266
   2 F= -.10430579E+04 E0= -.10430578E+04  d E =-.104306E+04  mag=    10.9549
   1 F= -.10431230E+04 E0= -.10431228E+04  d E =-.403453E-03  mag=    10.9726
   1 F= -.10431163E+04 E0= -.10431147E+04  d E =-.319166E-02  mag=    11.0000
   1 F= -.10430386E+04 E0= -.10430380E+04  d E =-.136567E-02  mag=    11.0000
   1 F= -.10432741E+04 E0= -.10432724E+04  d E =-.339929E-02  mag=    11.0000
   1 F= -.10432670E+04 E0= -.10432660E+04  d E =-.186084E-02  mag=    10.9898
   1 F= -.10433131E+04 E0= -.10433118E+04  d E =-.265652E-02  mag=    11.0000
   1 F= -.10431669E+04 E0= -.10431631E+04  d E =-.761844E-02  mag=    10.8218
   1 F= -.10434306E+04 E0= -.10434287E+04  d E =-.379924E-02  mag=    10.9964
   1 F= -.10432801E+04 E0= -.10432777E+04  d E =-.468045E-02  mag=     9.0204
   1 F= -.10434677E+04 E0= -.10434632E+04  d E =-.899115E-02  mag=    10.5762
   1 F= -.10434190E+04 E0= -.10434163E+04  d E =-.544517E-02  mag=    11.0006
   1 F= -.10434978E+04 E0= -.10434955E+04  d E =-.462431E-02  mag=    10.9961
   1 F= -.10434716E+04 E0= -.10434690E+04  d E =-.511460E-02  mag=    11.0000
   1 F= -.10435110E+04 E0= -.10435088E+04  d E =-.424725E-02  mag=    11.0000
   1 F= -.10434899E+04 E0= -.10434877E+04  d E =-.458441E-02  mag=    11.0000
   1 F= -.10435159E+04 E0= -.10435136E+04  d E =-.443200E-02  mag=    11.0004
   1 F= -.10435086E+04 E0= -.10435066E+04  d E =-.404921E-02  mag=    10.9867
   1 F= -.10435173E+04 E0= -.10435151E+04  d E =-.449545E-02  mag=    10.9998
   1 F= -.10434896E+04 E0= -.10434873E+04  d E =-.448595E-02  mag=    10.9967
   1 F= -.10435187E+04 E0= -.10435164E+04  d E =-.459445E-02  mag=    10.9984
   1 F= -.10435128E+04 E0= -.10435107E+04  d E =-.414802E-02  mag=    10.9919
   1 F= -.10435190E+04 E0= -.10435168E+04  d E =-.436872E-02  mag=    11.0000
   1 F= -.10435027E+04 E0= -.10435005E+04  d E =-.440814E-02  mag=    10.9996
   1 F= -.10435188E+04 E0= -.10435169E+04  d E =-.388886E-02  mag=    11.0004

       N       E                     dE             d eps       ncg     rms          rms(c)
...
DAV:  11    -0.104352366959E+04    0.13091E-01   -0.74006E-02  1344   0.733E-01    0.132E+00
DAV:  12    -0.104352069028E+04    0.29793E-02   -0.21737E-02  1328   0.376E-01    0.915E-01
DAV:  13    -0.104351943131E+04    0.12590E-02   -0.91949E-03  1184   0.224E-01    0.578E-01
DAV:  14    -0.104351986326E+04   -0.43194E-03   -0.20444E-02  1168   0.255E-01    0.800E-01
DAV:  15    -0.104351898020E+04    0.88306E-03   -0.14425E-02  1088   0.228E-01    0.416E-01
DAV:  16    -0.104351883414E+04    0.14606E-03   -0.20608E-03   928   0.139E-01
   1 F= -.10435188E+04 E0= -.10435169E+04  d E =-.388886E-02  mag=    11.0004

  free  energy   TOTEN  =     -1043.51883414 eV
  energy  without entropy=    -1043.51494528  energy(sigma->0) =    -1043.51688971
```

It started from the perfect crystal's positions, slightly shaken. In 27 steps F fell by 0.85 eV, E0 ended at −1043.5169 eV, and the largest force ended at 0.156 eV/Å. The cell's moment is 11.00 μB, against 9.00 without the defect. The relaxation and the second sampling of k took 205 min of wall time on 16 CPU cores.

Its atoms are B 1 to 36, O 37 to 100, Mn 101 to 103 and Ag 104 to 109. These are the relaxed atoms nearest to the defect, and any others that moved far, with the moments that VASP found in their spheres.

| Atom | From the defect (Å) | Offset x, y, z (Å) | Moved (Å) | Moment (μB) |
|---|---|---|---|---|
| O100 (the defect's) | 0.00 | 0.00 0.00 0.00 |  | 1.01 |
| Mn102 | 2.04 | 0.04 0.04 −2.04 | 0.34 | 3.26 |
| Mn103 | 2.05 | −0.03 −0.03 2.05 | 0.33 | 3.27 |
| O54 | 2.58 | −1.99 −0.17 −1.63 | 0.19 | −0.02 |
| O70 | 2.59 | 2.00 0.18 1.63 | 0.18 | −0.02 |
| O93 | 2.63 | −1.25 1.63 1.64 | 0.21 | −0.04 |
| O94 | 2.63 | 1.26 −1.62 −1.65 | 0.21 | −0.04 |
| O50 | 2.66 | −0.86 −1.90 1.66 | 0.25 | −0.05 |
| O74 | 2.67 | 0.87 1.90 −1.66 | 0.24 | −0.05 |
| O92 | 3.35 | −0.66 −1.57 −2.89 | 0.22 | −0.07 |
| O95 | 3.36 | 0.67 1.58 2.89 | 0.21 | −0.07 |
| B6 | 3.38 | 0.27 −2.57 −2.18 | 0.04 | 0.01 |
| B15 | 3.38 | −0.26 2.58 2.18 | 0.05 | 0.01 |
| O52 | 3.40 | 1.01 −1.43 2.91 | 0.19 | −0.07 |

VASP's levels round the last filled one were these, in eV.

```
 spin component 1
 k-point     1 :       0.2300   -0.2300   -0.2500
  band No.  band energies     occupation
    299       1.4654      1.00000
    300       1.4997      1.00000
    301       1.5186      1.00000
    302       1.5574      1.00000
    303       1.5784      1.00000
    304       1.5989      1.00000
    305       2.5021      0.00000
    306       2.5176      0.00000
    307       2.5900      0.00000
    308       2.6127      0.00000
    309       2.6377      0.00000
    310       2.6807      0.00000
 spin component 2
 k-point     1 :       0.2300   -0.2300   -0.2500
  band No.  band energies     occupation
    288       1.5726      1.00000
    289       1.5971      1.00000
    290       1.6106      1.00000
    291       1.6499      1.00000
    292       1.6599      0.99999
    293       1.6997      0.92782
    294       1.7410      0.07219
    295       3.0435      0.00000
    296       3.8162      0.00000
    297       3.9202      0.00000
    298       3.9205      0.00000
    299       4.3307      0.00000
```

The mean potential at the atoms differs from the perfect cell's so that −0.050 eV is added to each, and the perfect cell's highest filled level, 1.893 eV, is taken away. The shares are from VASP's projections on the atoms.

| Spin | Band | Level (eV) | Filling | Atoms spanned | Largest shares |
|---|---|---|---|---|---|
| up | 304 | −0.34 | 1.00 | 7 | Ag109 30%, Ag108 20%, Ag104 6% |
| up | 305 | 0.56 | 0.00 | 3.5 | Mn101 48%, O53 14%, O71 14% |
| down | 293 | −0.24 | 0.93 | 6.7 | Ag104 26%, Ag107 26%, Ag106 6% |
| down | 294 | −0.20 | 0.07 | 12.2 | Ag105 13%, Ag106 13%, Ag107 11% |

The orbital that holds the hole, or part of it, spans 12.2 atoms and lies near the valence band's edge, so the hole has gone to the band. Another start for this charge left no carrier in a band, and that one counts as the defect's own state. Its cell's energy is 0.53 eV higher than this, so in this functional it is only metastable.

##### Charge 0, another start, started as an atom caged in void 4

VASP printed this energy after each step of the relaxation, in eV, and then these last iterations.

```
   1 F= -.10399339E+04 E0= -.10399339E+04  d E =-.336949E-07  mag=    11.0000
   1 F= -.10410604E+04 E0= -.10410604E+04  d E =-.104106E+04  mag=    11.0000
   2 F= -.10413468E+04 E0= -.10413468E+04  d E =-.104135E+04  mag=    11.0000
   3 F= -.10408852E+04 E0= -.10408852E+04  d E =-.104089E+04  mag=    11.0000
   4 F= -.10418241E+04 E0= -.10418241E+04  d E =-.104182E+04  mag=    11.0000
   5 F= -.10421006E+04 E0= -.10421006E+04  d E =-.104210E+04  mag=    11.0000
   6 F= -.10418783E+04 E0= -.10418783E+04  d E =-.104188E+04  mag=    11.0000
   7 F= -.10422699E+04 E0= -.10422699E+04  d E =-.104227E+04  mag=    11.0000
   8 F= -.10422712E+04 E0= -.10422712E+04  d E =-.104227E+04  mag=    11.0000
   9 F= -.10422785E+04 E0= -.10422785E+04  d E =-.104228E+04  mag=    11.0000
  10 F= -.10421096E+04 E0= -.10421096E+04  d E =-.104211E+04  mag=    11.0000
  11 F= -.10424257E+04 E0= -.10424257E+04  d E =-.104243E+04  mag=    11.0000
  12 F= -.10423664E+04 E0= -.10423664E+04  d E =-.104237E+04  mag=    11.0000
  13 F= -.10424858E+04 E0= -.10424858E+04  d E =-.104249E+04  mag=    11.0000
  14 F= -.10425393E+04 E0= -.10425393E+04  d E =-.104254E+04  mag=    11.0000
  15 F= -.10424399E+04 E0= -.10424399E+04  d E =-.104244E+04  mag=    11.0000
  16 F= -.10425546E+04 E0= -.10425546E+04  d E =-.104255E+04  mag=    11.0000
  17 F= -.10425548E+04 E0= -.10425548E+04  d E =-.104255E+04  mag=    11.0000
  18 F= -.10425493E+04 E0= -.10425493E+04  d E =-.104255E+04  mag=    11.0000
  19 F= -.10425482E+04 E0= -.10425482E+04  d E =-.104255E+04  mag=    11.0000
  20 F= -.10425559E+04 E0= -.10425559E+04  d E =-.104256E+04  mag=    11.0000
  21 F= -.10425441E+04 E0= -.10425441E+04  d E =-.104254E+04  mag=    11.0000
  22 F= -.10425460E+04 E0= -.10425460E+04  d E =-.104255E+04  mag=    11.0000
  23 F= -.10425228E+04 E0= -.10425228E+04  d E =-.104252E+04  mag=    11.0000
   1 F= -.10425473E+04 E0= -.10425473E+04  d E =-.303219E-17  mag=    11.0000

       N       E                     dE             d eps       ncg     rms          rms(c)
DAV:   1    -0.104254729540E+04   -0.10425E+04   -0.53956E-04   720   0.725E-02    0.845E-02
DAV:   2    -0.104254730146E+04   -0.60512E-05   -0.96831E-05   656   0.258E-02    0.663E-02
DAV:   3    -0.104254730145E+04    0.35798E-08   -0.21005E-05   644   0.902E-03
   1 F= -.10425473E+04 E0= -.10425473E+04  d E =-.303219E-17  mag=    11.0000

  free  energy   TOTEN  =     -1042.54730145 eV
  energy  without entropy=    -1042.54730145  energy(sigma->0) =    -1042.54730145
```

It has 2 holes more than the nominal charges would give. It started from the perfect crystal's positions, slightly shaken. In 25 steps F fell by 2.61 eV, E0 ended at −1042.5473 eV, and the largest force ended at 0.457 eV/Å. The cell's moment is 11.00 μB, against 9.00 without the defect. The relaxation and the second sampling of k took 117 min of wall time on 16 CPU cores.

Its atoms are B 1 to 36, O 37 to 100, Mn 101 to 103 and Ag 104 to 109. These are the relaxed atoms nearest to the defect, and any others that moved far, with the moments that VASP found in their spheres.

| Atom | From the defect (Å) | Offset x, y, z (Å) | Moved (Å) | Moment (μB) |
|---|---|---|---|---|
| O100 (the defect's) | 0.00 | 0.00 0.00 0.00 |  | 1.17 |
| Ag104 | 2.05 | 1.01 −1.06 −1.43 | 0.04 | 0.33 |
| O41 | 2.19 | −1.29 −1.66 −0.62 | 0.73 | 0.11 |
| O38 | 2.31 | 2.11 0.89 0.26 | 0.40 | 0.06 |
| B21 | 2.50 | −0.69 1.21 2.08 | 0.22 | 0.00 |
| B18 | 2.53 | 1.37 1.90 0.94 | 0.30 | 0.01 |
| B8 | 2.53 | −2.12 −0.73 −1.17 | 0.43 | 0.00 |
| O69 | 2.58 | 0.67 1.39 2.07 | 0.40 | 0.02 |
| O63 | 2.72 | −1.50 1.90 1.24 | 0.19 | 0.01 |
| O50 | 2.75 | 0.44 2.71 −0.03 | 0.21 | −0.07 |
| O57 | 2.82 | −1.74 0.05 −2.21 | 0.60 | 0.00 |
| O64 | 2.99 | −0.59 −2.54 1.47 | 0.38 | 0.00 |
| B17 | 3.01 | −1.60 −2.50 0.48 | 0.33 | 0.01 |
| B4 | 3.11 | −0.99 2.92 0.40 | 0.17 | 0.01 |
| B9 | 3.28 | −1.01 0.89 −2.98 | 0.35 | 0.00 |

VASP's levels round the last filled one were these, in eV.

```
 spin component 1
 k-point     1 :       0.2300   -0.2300   -0.2500
  band No.  band energies     occupation
    299       1.8412      1.00000
    300       1.8665      1.00000
    301       1.9042      1.00000
    302       1.9446      1.00000
    303       2.0136      1.00000
    304       2.0756      1.00000
    305       2.5264      0.00000
    306       2.5457      0.00000
    307       2.6501      0.00000
    308       2.6980      0.00000
    309       2.7374      0.00000
    310       2.7732      0.00000
 spin component 2
 k-point     1 :       0.2300   -0.2300   -0.2500
  band No.  band energies     occupation
    288       1.8475      1.00000
    289       1.8776      1.00000
    290       1.9174      1.00000
    291       1.9485      1.00000
    292       1.9829      1.00000
    293       2.0491      1.00000
    294       3.0463      0.00000
    295       3.8531      0.00000
    296       3.9186      0.00000
    297       3.9810      0.00000
    298       4.0390      0.00000
    299       4.0468      0.00000
```

The mean potential at the atoms differs from the perfect cell's so that −0.046 eV is added to each, and the perfect cell's highest filled level, 1.893 eV, is taken away. The shares are from VASP's projections on the atoms.

| Spin | Band | Level (eV) | Filling | Atoms spanned | Largest shares |
|---|---|---|---|---|---|
| up | 304 | 0.14 | 1.00 | 3.6 | Ag108 37%, Ag109 36%, O80 3% |
| up | 305 | 0.59 | 0.00 | 4 | Mn101 45%, O73 11%, O51 11% |
| down | 293 | 0.11 | 1.00 | 3.4 | Ag109 44%, Ag108 31%, O81 3% |
| down | 294 | 1.11 | 0.00 | 2.8 | Ag104 43%, O100 42%, O41 3% |

E_defect − E_perfect = −1042.5473 − (−1039.6999) = −2.847 eV.

With the second sampling of k the same atoms gave this.

```
   1 F= -.10425306E+04 E0= -.10425306E+04  d E =-.109035E-25  mag=    11.0000
```

There the difference is −1042.5306 − (−1039.6811) = −2.850 eV. The error bar is √(0.002² + 0.015²), which is rounded to 0.02 eV.

Against the pure elements, with E_F = 0, E_f = −2.847 − (−5.676) = 2.83 ± 0.02 eV. It becomes 2.83 − (0.05) = 2.77 eV when O-rich and 2.83 − (−0.71) = 3.54 eV when O-poor. The first start shown for this charge has a formation energy lower by 0.440 eV, and that one counts.

##### Charge −1

VASP printed this energy after each step of the relaxation, in eV, and then these last iterations.

```
   1 F= -.10414675E+04 E0= -.10414675E+04  d E =-.129425E-22  mag=     7.9913
   1 F= -.10400601E+04 E0= -.10400601E+04  d E =-.104006E+04  mag=     8.0003
   2 F= -.10419129E+04 E0= -.10419129E+04  d E =-.104191E+04  mag=     8.0029
   3 F= -.10415148E+04 E0= -.10415148E+04  d E =-.104151E+04  mag=     8.0001
   4 F= -.10420114E+04 E0= -.10420114E+04  d E =-.104201E+04  mag=     7.9998
   5 F= -.10417653E+04 E0= -.10417653E+04  d E =-.104177E+04  mag=     8.0002
   6 F= -.10422000E+04 E0= -.10422000E+04  d E =-.104220E+04  mag=     8.0006
   7 F= -.10419806E+04 E0= -.10419806E+04  d E =-.104198E+04  mag=     8.0000
   8 F= -.10422623E+04 E0= -.10422623E+04  d E =-.104226E+04  mag=     7.9999
   9 F= -.10421793E+04 E0= -.10421793E+04  d E =-.104218E+04  mag=     8.0004
  10 F= -.10422902E+04 E0= -.10422902E+04  d E =-.104229E+04  mag=     8.0002
  11 F= -.10422649E+04 E0= -.10422649E+04  d E =-.104226E+04  mag=     7.9998
  12 F= -.10423053E+04 E0= -.10423053E+04  d E =-.104231E+04  mag=     8.0000
  13 F= -.10422767E+04 E0= -.10422767E+04  d E =-.104228E+04  mag=     7.9997
  14 F= -.10423086E+04 E0= -.10423086E+04  d E =-.104231E+04  mag=     8.0001
  15 F= -.10423026E+04 E0= -.10423026E+04  d E =-.104230E+04  mag=     8.0001
  16 F= -.10423091E+04 E0= -.10423091E+04  d E =-.104231E+04  mag=     8.0000
  17 F= -.10422966E+04 E0= -.10422966E+04  d E =-.104230E+04  mag=     7.9999
  18 F= -.10423079E+04 E0= -.10423079E+04  d E =-.104231E+04  mag=     7.9998
  19 F= -.10422760E+04 E0= -.10422760E+04  d E =-.104228E+04  mag=     8.0000
   1 F= -.10423080E+04 E0= -.10423080E+04  d E =-.102922E-12  mag=     8.0000

       N       E                     dE             d eps       ncg     rms          rms(c)
...
DAV:   6    -0.104231526263E+04    0.29590E-01   -0.12838E-01  1344   0.101E+00    0.990E-01
DAV:   7    -0.104231044916E+04    0.48135E-02   -0.33770E-02  1360   0.506E-01    0.622E-01
DAV:   8    -0.104230925954E+04    0.11896E-02   -0.56478E-03  1576   0.272E-01    0.464E-01
DAV:   9    -0.104230824645E+04    0.10131E-02   -0.46266E-03  1368   0.248E-01    0.184E-01
DAV:  10    -0.104230799985E+04    0.24659E-03   -0.14019E-03  1240   0.130E-01    0.947E-02
DAV:  11    -0.104230799609E+04    0.37642E-05   -0.88645E-04  1056   0.856E-02
   1 F= -.10423080E+04 E0= -.10423080E+04  d E =-.102922E-12  mag=     8.0000

  free  energy   TOTEN  =     -1042.30799609 eV
  energy  without entropy=    -1042.30799609  energy(sigma->0) =    -1042.30799609
```

It has 1 hole more than the nominal charges would give. It started from PET-MAD's structure, with the bonds round one or two ions bent to hold the extra charge, slightly shaken. In 21 steps F fell by 0.84 eV, E0 ended at −1042.3080 eV, and the largest force ended at 0.230 eV/Å. The cell's moment is 8.00 μB, against 9.00 without the defect. The relaxation and the second sampling of k took 42 min of wall time on 16 CPU cores.

Its atoms are B 1 to 36, O 37 to 100, Mn 101 to 103 and Ag 104 to 109. These are the relaxed atoms nearest to the defect, and any others that moved far, with the moments that VASP found in their spheres.

| Atom | From the defect (Å) | Offset x, y, z (Å) | Moved (Å) | Moment (μB) |
|---|---|---|---|---|
| O100 (the defect's) | 0.00 | 0.00 0.00 0.00 |  | −0.02 |
| Mn102 | 1.67 | 0.01 −0.01 −1.67 | 0.65 | 2.50 |
| Mn103 | 1.95 | 0.01 −0.01 1.95 | 0.49 | 3.35 |
| O74 | 2.63 | 0.90 1.98 −1.48 | 0.37 | −0.02 |
| O54 | 2.63 | −2.17 −0.22 −1.48 | 0.37 | −0.02 |
| O93 | 2.65 | −1.22 1.68 1.64 | 0.28 | −0.07 |
| O94 | 2.65 | 1.29 −1.79 −1.47 | 0.39 | −0.02 |
| O70 | 2.66 | 2.08 0.21 1.64 | 0.27 | −0.07 |
| O50 | 2.66 | −0.85 −1.91 1.64 | 0.28 | −0.07 |
| O72 | 3.10 | −0.96 1.32 −2.64 | 0.41 | −0.06 |
| O92 | 3.12 | −0.66 −1.51 −2.64 | 0.40 | −0.05 |
| O49 | 3.12 | 1.65 0.17 −2.65 | 0.39 | −0.06 |
| B17 | 3.33 | 2.15 1.50 −2.05 | 0.08 | 0.01 |
| B26 | 3.33 | −2.38 1.09 −2.06 | 0.08 | 0.01 |

VASP's levels round the last filled one were these, in eV.

```
 spin component 1
 k-point     1 :       0.2300   -0.2300   -0.2500
  band No.  band energies     occupation
    298       1.8437      1.00000
    299       1.8501      1.00000
    300       1.8886      1.00000
    301       1.8985      1.00000
    302       1.9059      1.00000
    303       1.9415      1.00000
    304       2.3013      0.00000
    305       2.3275      0.00000
    306       2.4587      0.00000
    307       2.4697      0.00000
    308       2.7026      0.00000
    309       2.7130      0.00000
 spin component 2
 k-point     1 :       0.2300   -0.2300   -0.2500
  band No.  band energies     occupation
    290       1.8015      1.00000
    291       1.8124      1.00000
    292       1.8603      1.00000
    293       1.8624      1.00000
    294       1.8665      1.00000
    295       1.9092      1.00000
    296       3.7850      0.00000
    297       3.8104      0.00000
    298       3.8132      0.00000
    299       3.8967      0.00000
    300       3.8981      0.00000
    301       4.1144      0.00000
```

The mean potential at the atoms differs from the perfect cell's so that −0.067 eV is added to each, and the perfect cell's highest filled level, 1.893 eV, is taken away. The shares are from VASP's projections on the atoms.

| Spin | Band | Level (eV) | Filling | Atoms spanned | Largest shares |
|---|---|---|---|---|---|
| up | 303 | −0.02 | 1.00 | 8.6 | Ag106 23%, Ag108 15%, Ag109 11% |
| up | 304 | 0.34 | 0.00 | 4.6 | Mn103 42%, O95 16%, O50 11% |
| up | 305 | 0.37 | 0.00 | 4.3 | Mn103 43%, O75 13%, O52 10% |
| up | 306 | 0.50 | 0.00 | 3.7 | Mn101 48%, O53 13%, O71 13% |
| up | 307 | 0.51 | 0.00 | 3.6 | Mn101 48%, O91 14%, O96 14% |
| down | 295 | −0.05 | 1.00 | 8.6 | Ag106 22%, Ag108 16%, Ag109 12% |
| down | 296 | 1.83 | 0.00 | 1.2 | Mn101 93% |

VASP's potentials at the atoms were these, in eV.

```
       1 -32.3866       2 -32.0852       3 -31.9400       4 -32.1410       5 -32.3847
       6 -32.0255       7 -32.1421       8 -32.0325       9 -32.0866      10 -32.2861
      11 -32.2787      12 -32.0981      13 -31.9562      14 -32.3928      15 -32.1251
      16 -32.3856      17 -32.0176      18 -32.0984      19 -32.2820      20 -32.1334
      21 -32.1082      22 -32.0820      23 -32.0353      24 -32.2827      25 -32.1626
      26 -32.0204      27 -32.3890      28 -31.9629      29 -32.1025      30 -32.3835
      31 -32.0360      32 -32.2666      33 -32.2719      34 -32.1221      35 -32.1419
      36 -32.0832      37 -76.6530      38 -76.6277      39 -76.7875      40 -76.7834
      41 -76.5597      42 -76.5231      43 -76.7062      44 -76.6958      45 -76.4872
      46 -76.5954      47 -76.3725      48 -76.5147      49 -77.1615      50 -76.7458
      51 -77.3424      52 -77.1940      53 -77.3370      54 -76.3795      55 -77.2321
      56 -77.2268      57 -77.0075      58 -76.7881      59 -76.7851      60 -76.5125
      61 -76.5696      62 -76.6157      63 -76.6370      64 -76.5254      65 -76.4075
      66 -76.7064      67 -76.7033      68 -76.5722      69 -76.5102      70 -76.8012
      71 -77.3313      72 -77.1466      73 -77.3294      74 -76.3590      75 -77.1562
      76 -76.9971      77 -76.9984      78 -77.0611      79 -76.5029      80 -76.5467
      81 -76.6249      82 -76.6253      83 -76.7680      84 -76.7721      85 -76.5100
      86 -76.5788      87 -76.5492      88 -76.3965      89 -76.6900      90 -76.7071
      91 -77.3263      92 -77.1845      93 -76.7500      94 -76.3852      95 -77.1678
      96 -77.3418      97 -77.0720      98 -77.0538      99 -77.2100     100 -76.8195
     101 -79.9629     102 -79.8547     103 -79.5642     104 -78.5228     105 -78.4841
     106 -78.4969     107 -78.5097     108 -78.4974     109 -78.4771
```

The point-charge model gives +0.334 eV for the images. Beyond 5.25 Å the 43 far atoms' potentials differ from the model's by −0.052 V, with a scatter of 0.026 V. So E_corr = 0.334 − (−1)(−0.052) = +0.282 eV.

E_defect − E_perfect = −1042.3080 − (−1039.6999) = −2.608 eV.

With the second sampling of k the same atoms gave this.

```
   1 F= -.10423096E+04 E0= -.10423096E+04  d E =-.488780E-12  mag=     8.0001
```

There the difference is −1042.3096 − (−1039.6811) = −2.629 eV. The error bar is √(0.020² + 0.026² + 0.007²), which is rounded to 0.04 eV.

Against the pure elements, with E_F = 0, E_f = −2.608 + (0.282) − (−5.676) + (−1)(1.981) = 1.37 ± 0.04 eV. It becomes 1.37 − (0.05) = 1.31 eV when O-rich and 1.37 − (−0.71) = 2.08 eV when O-poor.

##### Charge −1, another start, from the atoms of charge 0

VASP printed this energy after each step of the relaxation, in eV, and then these last iterations.

```
   1 F= -.10403225E+04 E0= -.10403157E+04  d E =-.136585E-01  mag=    12.0000
   1 F= -.10391439E+04 E0= -.10391372E+04  d E =-.103914E+04  mag=    13.0200
   2 F= -.10404901E+04 E0= -.10404845E+04  d E =-.104049E+04  mag=    12.2425
   3 F= -.10395854E+04 E0= -.10395799E+04  d E =-.103959E+04  mag=    12.6800
   4 F= -.10405123E+04 E0= -.10405069E+04  d E =-.104051E+04  mag=    12.4201
   5 F= -.10401118E+04 E0= -.10401061E+04  d E =-.104011E+04  mag=    12.5741
   6 F= -.10405557E+04 E0= -.10405501E+04  d E =-.104056E+04  mag=    12.4588
   7 F= -.10404796E+04 E0= -.10404743E+04  d E =-.104048E+04  mag=    12.4881
   8 F= -.10404537E+04 E0= -.10404482E+04  d E =-.104045E+04  mag=    12.3911
   9 F= -.10398908E+04 E0= -.10398865E+04  d E =-.103989E+04  mag=    12.2161
  10 F= -.10383612E+04 E0= -.10383584E+04  d E =-.103836E+04  mag=    12.1229
  11 F= -.10396124E+04 E0= -.10396091E+04  d E =-.103961E+04  mag=    12.0000
  12 F= -.10402403E+04 E0= -.10402360E+04  d E =-.104024E+04  mag=    12.2449
  13 F= -.10403007E+04 E0= -.10402973E+04  d E =-.104030E+04  mag=    12.1916
   1 F= -.10403604E+04 E0= -.10403570E+04  d E =-.690386E-02  mag=    12.1603
   1 F= -.10405610E+04 E0= -.10405571E+04  d E =-.784480E-02  mag=    12.4432

       N       E                     dE             d eps       ncg     rms          rms(c)
DAV:   1    -0.104056128241E+04   -0.10406E+04   -0.63163E-03   832   0.152E-01    0.125E+00
DAV:   2    -0.104056156351E+04   -0.28110E-03   -0.96960E-04   672   0.669E-02    0.151E+00
DAV:   3    -0.104056099786E+04    0.56566E-03   -0.40123E-04   656   0.452E-02
   1 F= -.10405610E+04 E0= -.10405571E+04  d E =-.784480E-02  mag=    12.4432

  free  energy   TOTEN  =     -1040.56099786 eV
  energy  without entropy=    -1040.55315306  energy(sigma->0) =    -1040.55707546
```

It started from an earlier relaxed structure of charge 0, whose atoms had ended in other places. In 16 steps F fell by 0.24 eV, E0 ended at −1040.5571 eV, and the largest force ended at 0.566 eV/Å. The cell's moment is 12.21 μB, against 9.00 without the defect. The relaxation and the second sampling of k took 226 min of wall time on 16 CPU cores.

Its atoms are B 1 to 36, O 37 to 100, Mn 101 to 103 and Ag 104 to 109. These are the relaxed atoms nearest to the defect, and any others that moved far, with the moments that VASP found in their spheres.

| Atom | From the defect (Å) | Offset x, y, z (Å) | Moved (Å) | Moment (μB) |
|---|---|---|---|---|
| O100 (the defect's) | 0.00 | 0.00 0.00 0.00 |  | 1.39 |
| Ag105 | 2.07 | 0.01 −0.01 −2.07 | 0.42 | 0.18 |
| O47 | 2.38 | 0.47 −2.33 −0.18 | 0.15 | 0.07 |
| O44 | 2.40 | −2.26 0.78 −0.21 | 0.18 | 0.06 |
| O46 | 2.41 | 1.81 1.57 −0.19 | 0.18 | 0.06 |
| O58 | 2.75 | −1.28 1.73 1.72 | 0.12 | 0.00 |
| O60 | 2.76 | −0.86 −1.97 1.73 | 0.12 | 0.00 |
| O63 | 2.77 | 2.15 0.24 1.72 | 0.13 | 0.00 |
| Ag107 | 2.83 | 0.00 −0.01 2.83 | 0.29 | 0.00 |
| B8 | 2.87 | 1.81 −2.20 −0.31 | 0.07 | 0.00 |
| B11 | 2.87 | −2.81 −0.46 −0.33 | 0.08 | 0.00 |
| B7 | 2.88 | 1.02 2.67 −0.32 | 0.09 | 0.00 |
| O57 | 3.01 | 2.36 −1.39 −1.25 | 0.04 | 0.00 |
| O97 | 3.01 | 0.04 2.74 −1.26 | 0.05 | 0.00 |

VASP's levels round the last filled one were these, in eV.

```
 spin component 1
 k-point     1 :       0.2300   -0.2300   -0.2500
  band No.  band energies     occupation
    300       1.7817      1.00000
    301       1.8150      1.00000
    302       1.8438      1.00000
    303       1.8690      1.00000
    304       1.8948      1.00000
    305       2.0694      0.95284
    306       2.1094      0.12281
    307       2.1195      0.03073
    308       2.9730      0.00000
    309       3.0290      0.00000
    310       3.0983      0.00000
    311       6.7282      0.00000
 spin component 2
 k-point     1 :       0.2300   -0.2300   -0.2500
  band No.  band energies     occupation
    288       1.7253      1.00000
    289       1.7740      1.00000
    290       1.7995      1.00000
    291       1.8483      1.00000
    292       1.8787      1.00000
    293       2.0754      0.89362
    294       3.0968      0.00000
    295       3.1296      0.00000
    296       4.3902      0.00000
    297       4.5328      0.00000
    298       4.5981      0.00000
    299       4.6295      0.00000
```

The mean potential at the atoms differs from the perfect cell's so that −0.128 eV is added to each, and the perfect cell's highest filled level, 1.893 eV, is taken away. The shares are from VASP's projections on the atoms.

| Spin | Band | Level (eV) | Filling | Atoms spanned | Largest shares |
|---|---|---|---|---|---|
| up | 305 | 0.05 | 0.95 | 13.3 | Mn101 17%, Mn102 13%, Mn103 8% |
| up | 306 | 0.09 | 0.12 | 10.5 | Mn103 24%, O93 10%, O52 9% |
| down | 293 | 0.05 | 0.89 | 3.2 | Ag105 47%, O100 28%, Ag107 14% |
| down | 294 | 1.08 | 0.00 | 1.8 | O100 74%, Ag105 12%, O46 6% |

The orbital that holds the hole, or part of it, spans 10.5 atoms and lies near the valence band's edge, so the hole has gone to the band. Another start for this charge left no carrier in a band, and that one counts as the defect's own state. Its cell's energy is 1.75 eV lower than this.

##### Charge −2

VASP printed this energy after each step of the relaxation, in eV, and then these last iterations.

```
   1 F= -.10389213E+04 E0= -.10389158E+04  d E =-.109225E-01  mag=     9.0000
   1 F= -.10386243E+04 E0= -.10386198E+04  d E =-.103862E+04  mag=     9.0000
   2 F= -.10397464E+04 E0= -.10397421E+04  d E =-.103975E+04  mag=     9.0000
   3 F= -.10389633E+04 E0= -.10389630E+04  d E =-.103896E+04  mag=     9.0000
   4 F= -.10400844E+04 E0= -.10400822E+04  d E =-.104008E+04  mag=     9.0000
   5 F= -.10400651E+04 E0= -.10400651E+04  d E =-.104007E+04  mag=     9.0000
   6 F= -.10401480E+04 E0= -.10401480E+04  d E =-.104015E+04  mag=     9.0000
   7 F= -.10399379E+04 E0= -.10399379E+04  d E =-.103994E+04  mag=     9.0000
   8 F= -.10403487E+04 E0= -.10403487E+04  d E =-.104035E+04  mag=     9.0000
   9 F= -.10401927E+04 E0= -.10401927E+04  d E =-.104019E+04  mag=     9.0000
  10 F= -.10404428E+04 E0= -.10404428E+04  d E =-.104044E+04  mag=     9.0000
  11 F= -.10404110E+04 E0= -.10404110E+04  d E =-.104041E+04  mag=     9.0000
  12 F= -.10404985E+04 E0= -.10404985E+04  d E =-.104050E+04  mag=     9.0000
  13 F= -.10404849E+04 E0= -.10404849E+04  d E =-.104048E+04  mag=     9.0000
  14 F= -.10404975E+04 E0= -.10404975E+04  d E =-.104050E+04  mag=     9.0000
  15 F= -.10404673E+04 E0= -.10404673E+04  d E =-.104047E+04  mag=     9.0000
  16 F= -.10405497E+04 E0= -.10405497E+04  d E =-.104055E+04  mag=     9.0000
  17 F= -.10405271E+04 E0= -.10405271E+04  d E =-.104053E+04  mag=     9.0000
  18 F= -.10405704E+04 E0= -.10405704E+04  d E =-.104057E+04  mag=     9.0000
  19 F= -.10405697E+04 E0= -.10405697E+04  d E =-.104057E+04  mag=     9.0000
  20 F= -.10405502E+04 E0= -.10405502E+04  d E =-.104055E+04  mag=     9.0000
  21 F= -.10405675E+04 E0= -.10405675E+04  d E =-.104057E+04  mag=     9.0000
  22 F= -.10405065E+04 E0= -.10405065E+04  d E =-.104051E+04  mag=     9.0000
  23 F= -.10405747E+04 E0= -.10405747E+04  d E =-.104057E+04  mag=     9.0000
  24 F= -.10405627E+04 E0= -.10405627E+04  d E =-.104056E+04  mag=     9.0000
  25 F= -.10405515E+04 E0= -.10405515E+04  d E =-.104055E+04  mag=     9.0000
   1 F= -.10405522E+04 E0= -.10405522E+04  d E =-.263443E-23  mag=     9.0000
   1 F= -.10405757E+04 E0= -.10405757E+04  d E =-.141626E-11  mag=     9.0000

       N       E                     dE             d eps       ncg     rms          rms(c)
DAV:   1    -0.104057566856E+04   -0.10406E+04   -0.39513E-04   728   0.489E-02    0.110E-01
DAV:   2    -0.104057567292E+04   -0.43532E-05   -0.65598E-05   640   0.196E-02    0.945E-02
DAV:   3    -0.104057566898E+04    0.39318E-05   -0.18355E-05   632   0.777E-03
   1 F= -.10405757E+04 E0= -.10405757E+04  d E =-.141626E-11  mag=     9.0000

  free  energy   TOTEN  =     -1040.57566898 eV
  energy  without entropy=    -1040.57566898  energy(sigma->0) =    -1040.57566898
```

It started from PET-MAD's structure, slightly shaken. In 28 steps F fell by 1.65 eV, E0 ended at −1040.5757 eV, and the largest force ended at 0.397 eV/Å. The cell's moment is 9.00 μB, against 9.00 without the defect. The relaxation and the second sampling of k took 122 min of wall time on 16 CPU cores.

Its atoms are B 1 to 36, O 37 to 100, Mn 101 to 103 and Ag 104 to 109. These are the relaxed atoms nearest to the defect, and any others that moved far, with the moments that VASP found in their spheres.

| Atom | From the defect (Å) | Offset x, y, z (Å) | Moved (Å) | Moment (μB) |
|---|---|---|---|---|
| O100 (the defect's) | 0.00 | 0.00 0.00 0.00 |  | 0.03 |
| Mn102 | 1.77 | 0.23 −0.01 −1.76 | 0.68 | 3.05 |
| Mn103 | 1.77 | 0.16 −0.31 1.74 | 0.64 | 3.07 |
| O74 | 2.63 | 1.07 1.84 −1.55 | 0.40 | −0.03 |
| O70 | 2.66 | 2.20 −0.06 1.50 | 0.37 | −0.02 |
| O50 | 2.70 | −0.72 −2.09 1.56 | 0.32 | −0.04 |
| O94 | 2.78 | 1.42 −1.80 −1.57 | 0.35 | −0.01 |
| O93 | 2.79 | −1.38 1.92 1.49 | 0.67 | 0.00 |
| O54 | 2.81 | −2.33 −0.29 −1.54 | 0.62 | 0.01 |
| O95 | 2.96 | 0.69 1.34 2.55 | 0.55 | −0.04 |
| O75 | 3.01 | −1.54 −0.23 2.57 | 0.50 | −0.04 |
| O72 | 3.06 | −0.87 1.24 −2.66 | 0.47 | −0.05 |
| O92 | 3.07 | −0.59 −1.51 −2.61 | 0.57 | −0.04 |
| B15 | 3.27 | −0.23 2.51 2.08 | 0.13 | 0.00 |
| O86 | 3.87 | 2.83 −2.35 1.20 | 0.33 | 0.00 |
| O81 | 4.67 | −0.59 3.29 3.27 | 0.41 | −0.01 |
| O61 | 4.74 | −3.24 1.03 −3.30 | 0.36 | −0.01 |
| O80 | 4.78 | 0.77 −3.48 −3.19 | 0.32 | −0.01 |
| O77 | 4.84 | −2.46 4.16 −0.23 | 0.36 | 0.00 |
| O97 | 4.86 | −4.86 −0.04 0.16 | 0.34 | 0.00 |
| O76 | 5.06 | 5.05 −0.17 −0.26 | 0.37 | 0.00 |
| O98 | 5.16 | 2.55 −4.49 0.25 | 0.45 | 0.00 |
| B12 | 5.18 | −1.69 2.88 3.96 | 0.31 | 0.00 |

These pairs are much closer than any of their kind in the perfect crystal: Mn–Mn at 3.50 Å.

VASP's levels round the last filled one were these, in eV.

```
 spin component 1
 k-point     1 :       0.2300   -0.2300   -0.2500
  band No.  band energies     occupation
    299       1.8689      1.00000
    300       1.8935      1.00000
    301       1.9263      1.00000
    302       1.9466      1.00000
    303       1.9593      1.00000
    304       1.9842      1.00000
    305       2.2582      0.00000
    306       2.3604      0.00000
    307       2.5520      0.00000
    308       3.0655      0.00000
    309       3.2415      0.00000
    310       3.7600      0.00000
 spin component 2
 k-point     1 :       0.2300   -0.2300   -0.2500
  band No.  band energies     occupation
    290       1.8351      1.00000
    291       1.8548      1.00000
    292       1.8920      1.00000
    293       1.9009      1.00000
    294       1.9233      1.00000
    295       1.9561      1.00000
    296       3.7545      0.00000
    297       3.8711      0.00000
    298       3.8809      0.00000
    299       4.2762      0.00000
    300       4.3300      0.00000
    301       4.4840      0.00000
```

The mean potential at the atoms differs from the perfect cell's so that −0.107 eV is added to each, and the perfect cell's highest filled level, 1.893 eV, is taken away. The shares are from VASP's projections on the atoms.

| Spin | Band | Level (eV) | Filling | Atoms spanned | Largest shares |
|---|---|---|---|---|---|
| up | 304 | −0.02 | 1.00 | 8.1 | Ag105 22%, Ag106 21%, Ag108 11% |
| up | 305 | 0.26 | 0.00 | 4.3 | Mn101 44%, O71 14%, O53 13% |
| up | 306 | 0.36 | 0.00 | 3.7 | Mn101 47%, O96 11%, O91 11% |
| down | 295 | −0.04 | 1.00 | 7.3 | Ag106 24%, Ag105 23%, Ag109 10% |
| down | 296 | 1.75 | 0.00 | 1.1 | Mn101 94% |

The defect, or an ion beside it, has taken one or more electrons from the host, each of which leaves a hole. The orbital that holds the hole, or part of it, spans 4.3 atoms and lies near the valence band's edge, so the hole has gone to the band. From this start the defect doesn't localise that carrier, so this isn't counted as a charge state of its own. The carrier is taken as free, which leaves out any weaker binding.

##### Charge −3

VASP printed this energy after each step of the relaxation, in eV, and then these last iterations.

```
   1 F= -.10362787E+04 E0= -.10362753E+04  d E =-.690679E-02  mag=    10.0000
   1 F= -.10367872E+04 E0= -.10367872E+04  d E =-.103679E+04  mag=    10.0000
   2 F= -.10364932E+04 E0= -.10364932E+04  d E =-.103649E+04  mag=    10.0000
   3 F= -.10375509E+04 E0= -.10375509E+04  d E =-.103755E+04  mag=    10.0000
   4 F= -.10362941E+04 E0= -.10362941E+04  d E =-.103629E+04  mag=    10.0000
   5 F= -.10379963E+04 E0= -.10379963E+04  d E =-.103800E+04  mag=    10.0000
   6 F= -.10372821E+04 E0= -.10372821E+04  d E =-.103728E+04  mag=    10.0000
   7 F= -.10381921E+04 E0= -.10381921E+04  d E =-.103819E+04  mag=    10.0000
   8 F= -.10379545E+04 E0= -.10379545E+04  d E =-.103795E+04  mag=    10.0000
   9 F= -.10383061E+04 E0= -.10383061E+04  d E =-.103831E+04  mag=    10.0000
  10 F= -.10383001E+04 E0= -.10383001E+04  d E =-.103830E+04  mag=    10.0000
  11 F= -.10382836E+04 E0= -.10382836E+04  d E =-.103828E+04  mag=    10.0000
  12 F= -.10382624E+04 E0= -.10382624E+04  d E =-.103826E+04  mag=    10.0000
  13 F= -.10384161E+04 E0= -.10384161E+04  d E =-.103842E+04  mag=    10.0000
  14 F= -.10384545E+04 E0= -.10384545E+04  d E =-.103845E+04  mag=    10.0000
  15 F= -.10383990E+04 E0= -.10383990E+04  d E =-.103840E+04  mag=    10.0000
  16 F= -.10385004E+04 E0= -.10385004E+04  d E =-.103850E+04  mag=    10.0000
  17 F= -.10385122E+04 E0= -.10385122E+04  d E =-.103851E+04  mag=    10.0000
  18 F= -.10384725E+04 E0= -.10384725E+04  d E =-.103847E+04  mag=    10.0000
  19 F= -.10385406E+04 E0= -.10385406E+04  d E =-.103854E+04  mag=    10.0000
  20 F= -.10385297E+04 E0= -.10385297E+04  d E =-.103853E+04  mag=    10.0000
  21 F= -.10385267E+04 E0= -.10385267E+04  d E =-.103853E+04  mag=    10.0000
  22 F= -.10385122E+04 E0= -.10385122E+04  d E =-.103851E+04  mag=    10.0000
  23 F= -.10385237E+04 E0= -.10385237E+04  d E =-.103852E+04  mag=    10.0000
  24 F= -.10384994E+04 E0= -.10384994E+04  d E =-.103850E+04  mag=    10.0000
  25 F= -.10385691E+04 E0= -.10385691E+04  d E =-.103857E+04  mag=    10.0000
  26 F= -.10385943E+04 E0= -.10385943E+04  d E =-.103859E+04  mag=    10.0000
  27 F= -.10385280E+04 E0= -.10385280E+04  d E =-.103853E+04  mag=    10.0000
  28 F= -.10385888E+04 E0= -.10385888E+04  d E =-.103859E+04  mag=    10.0000
  29 F= -.10386002E+04 E0= -.10386002E+04  d E =-.103860E+04  mag=    10.0000
  30 F= -.10385743E+04 E0= -.10385743E+04  d E =-.103857E+04  mag=    10.0000
  31 F= -.10386186E+04 E0= -.10386186E+04  d E =-.103862E+04  mag=    10.0000
  32 F= -.10386052E+04 E0= -.10386052E+04  d E =-.103861E+04  mag=    10.0000
  33 F= -.10386117E+04 E0= -.10386117E+04  d E =-.103861E+04  mag=    10.0000
  34 F= -.10385706E+04 E0= -.10385706E+04  d E =-.103857E+04  mag=    10.0000
  35 F= -.10386263E+04 E0= -.10386263E+04  d E =-.103863E+04  mag=    10.0000
  36 F= -.10385861E+04 E0= -.10385861E+04  d E =-.103859E+04  mag=    10.0000
  37 F= -.10386289E+04 E0= -.10386289E+04  d E =-.103863E+04  mag=    10.0000
  38 F= -.10386172E+04 E0= -.10386172E+04  d E =-.103862E+04  mag=    10.0000
  39 F= -.10386211E+04 E0= -.10386211E+04  d E =-.103862E+04  mag=    10.0000
  40 F= -.10385986E+04 E0= -.10385986E+04  d E =-.103860E+04  mag=    10.0000
  41 F= -.10386270E+04 E0= -.10386270E+04  d E =-.103863E+04  mag=    10.0000
  42 F= -.10386055E+04 E0= -.10386055E+04  d E =-.103861E+04  mag=    10.0000
   1 F= -.10386275E+04 E0= -.10386275E+04  d E =-.337912E-21  mag=    10.0000

       N       E                     dE             d eps       ncg     rms          rms(c)
DAV:   1    -0.103862753007E+04   -0.10386E+04   -0.26584E-04   688   0.436E-02    0.716E-02
DAV:   2    -0.103862753265E+04   -0.25868E-05   -0.56204E-05   636   0.181E-02    0.588E-02
DAV:   3    -0.103862753145E+04    0.12034E-05   -0.16591E-05   632   0.727E-03
   1 F= -.10386275E+04 E0= -.10386275E+04  d E =-.337912E-21  mag=    10.0000

  free  energy   TOTEN  =     -1038.62753145 eV
  energy  without entropy=    -1038.62753145  energy(sigma->0) =    -1038.62753145
```

It has 1 electron more than the nominal charges would give. It started from PET-MAD's structure, with the bonds round one or two ions bent to hold the extra charge, slightly shaken. In 44 steps F fell by 2.35 eV, E0 ended at −1038.6275 eV, and the largest force ended at 0.276 eV/Å. The cell's moment is 10.00 μB, against 9.00 without the defect. The relaxation and the second sampling of k took 69 min of wall time on 16 CPU cores.

Its atoms are B 1 to 36, O 37 to 100, Mn 101 to 103 and Ag 104 to 109. These are the relaxed atoms nearest to the defect, and any others that moved far, with the moments that VASP found in their spheres.

| Atom | From the defect (Å) | Offset x, y, z (Å) | Moved (Å) | Moment (μB) |
|---|---|---|---|---|
| O100 (the defect's) | 0.00 | 0.00 0.00 0.00 |  | −0.06 |
| Mn102 | 1.76 | −0.35 0.47 −1.66 | 0.68 | 3.08 |
| Mn103 | 1.80 | −0.04 0.05 1.80 | 0.71 | 3.17 |
| O70 | 2.60 | 1.99 0.30 1.64 | 0.41 | −0.03 |
| O94 | 2.63 | 1.27 −1.80 −1.43 | 0.68 | −0.03 |
| O50 | 2.64 | −1.01 −1.80 1.64 | 0.38 | −0.02 |
| O54 | 2.71 | −2.29 0.25 −1.42 | 0.42 | −0.04 |
| O74 | 2.73 | 0.55 2.23 −1.46 | 0.33 | −0.03 |
| O49 | 2.85 | 1.37 0.37 −2.48 | 0.57 | −0.03 |
| O92 | 2.86 | −0.83 −1.19 −2.46 | 0.58 | −0.03 |
| O93 | 3.08 | −1.55 2.17 1.56 | 0.57 | 0.01 |
| B6 | 3.12 | 0.12 −2.37 −2.02 | 0.11 | 0.01 |
| O95 | 3.18 | 0.47 1.67 2.67 | 0.55 | −0.05 |
| O75 | 3.19 | −1.74 0.08 2.68 | 0.55 | −0.04 |
| B28 | 3.36 | −2.31 −1.07 −2.20 | 0.33 | 0.01 |
| O86 | 3.53 | 2.59 −2.00 1.31 | 0.35 | 0.00 |
| O87 | 4.08 | −2.97 2.55 −1.16 | 0.41 | 0.00 |
| B36 | 4.44 | −2.25 3.69 −1.02 | 0.34 | 0.00 |
| O80 | 4.51 | 0.46 −3.11 −3.23 | 0.46 | −0.01 |
| O98 | 4.76 | 2.34 −4.13 0.32 | 0.43 | 0.00 |
| O81 | 4.98 | −0.84 3.62 3.31 | 0.37 | −0.01 |
| B23 | 5.00 | 1.56 −2.69 −3.92 | 0.38 | 0.00 |
| O77 | 5.38 | −2.66 4.67 −0.19 | 0.49 | 0.00 |
| B12 | 5.51 | −1.92 3.22 4.03 | 0.31 | 0.00 |

These pairs are much closer than any of their kind in the perfect crystal: Mn–Mn at 3.50 Å.

VASP's levels round the last filled one were these, in eV.

```
 spin component 1
 k-point     1 :       0.2300   -0.2300   -0.2500
  band No.  band energies     occupation
    300       1.8713      1.00000
    301       1.9188      1.00000
    302       1.9364      1.00000
    303       1.9764      1.00000
    304       2.0159      1.00000
    305       2.0452      1.00000
    306       2.4529      0.00000
    307       2.9213      0.00000
    308       3.2258      0.00000
    309       3.4818      0.00000
    310       3.6087      0.00000
    311       6.7594      0.00000
 spin component 2
 k-point     1 :       0.2300   -0.2300   -0.2500
  band No.  band energies     occupation
    290       1.8585      1.00000
    291       1.8949      1.00000
    292       1.9143      1.00000
    293       1.9544      1.00000
    294       1.9954      1.00000
    295       2.0188      1.00000
    296       4.2211      0.00000
    297       4.2315      0.00000
    298       4.3839      0.00000
    299       4.6661      0.00000
    300       4.8212      0.00000
    301       4.8734      0.00000
```

The mean potential at the atoms differs from the perfect cell's so that −0.162 eV is added to each, and the perfect cell's highest filled level, 1.893 eV, is taken away. The shares are from VASP's projections on the atoms.

| Spin | Band | Level (eV) | Filling | Atoms spanned | Largest shares |
|---|---|---|---|---|---|
| up | 305 | −0.01 | 1.00 | 7.1 | Ag109 30%, Ag108 16%, Ag104 12% |
| up | 306 | 0.40 | 0.00 | 4.7 | Mn103 40%, O100 18%, O52 10% |
| down | 295 | −0.04 | 1.00 | 4.9 | Ag109 41%, Ag108 13%, Ag107 9% |
| down | 296 | 2.17 | 0.00 | 2.1 | Mn103 61%, Mn102 32% |

VASP's potentials at the atoms were these, in eV.

```
       1 -31.9934       2 -31.8233       3 -32.2131       4 -32.2616       5 -31.9516
       6 -31.8004       7 -32.2451       8 -32.3031       9 -32.2770      10 -32.0596
      11 -32.2472      12 -31.9994      13 -31.7093      14 -32.0054      15 -31.8718
      16 -31.9280      17 -32.3310      18 -32.1762      19 -32.0759      20 -32.2443
      21 -32.2606      22 -32.2353      23 -31.9558      24 -32.2517      25 -32.2071
      26 -32.2345      27 -32.2315      28 -32.3576      29 -32.2223      30 -32.1934
      31 -32.2509      32 -32.1968      33 -32.1693      34 -32.2294      35 -32.2040
      36 -32.1857      37 -76.7153      38 -76.6608      39 -76.6908      40 -76.5573
      41 -76.6740      42 -76.7724      43 -76.4927      44 -76.6038      45 -76.3325
      46 -76.6686      47 -76.7370      48 -76.5743      49 -77.0434      50 -76.6737
      51 -76.8121      52 -76.9752      53 -76.8168      54 -76.9584      55 -77.0933
      56 -77.2241      57 -77.1777      58 -76.5063      59 -76.7155      60 -76.6669
      61 -76.7420      62 -76.6871      63 -76.6882      64 -76.6487      65 -76.2582
      66 -76.6052      67 -76.5242      68 -76.6209      69 -76.6766      70 -76.7022
      71 -76.7495      72 -76.7308      73 -76.8160      74 -76.8837      75 -77.1240
      76 -77.1267      77 -76.9964      78 -77.1427      79 -76.4317      80 -76.4228
      81 -76.4640      82 -76.5456      83 -76.5772      84 -76.5757      85 -76.4956
      86 -76.6851      87 -76.7281      88 -76.5432      89 -76.5951      90 -76.5324
      91 -76.1112      92 -77.0467      93 -75.7238      94 -75.5538      95 -77.1060
      96 -76.0732      97 -77.1555      98 -77.0036      99 -77.1458     100 -76.4274
     101 -78.3609     102 -79.2708     103 -79.3194     104 -78.4609     105 -78.4921
     106 -78.4887     107 -78.4252     108 -78.4744     109 -78.4593
```

Mn101, 7.1 Å away, lies 1.6 V from the far atoms' median, and its moment has gone from 3.37 to 3.85 μB, so it holds a carrier. So the alignment leaves out O51, O53, Mn101, O71, O73, O91 and O96.

The point-charge model gives +3.007 eV for the images. Beyond 5.25 Å the 37 remaining far atoms' potentials differ from the model's by −0.431 V, with a scatter of 0.184 V. So E_corr = 3.007 − (−3)(−0.431) = +1.714 eV.

E_defect − E_perfect = −1038.6275 − (−1039.6999) = 1.072 eV.

With the second sampling of k the same atoms gave this.

```
   1 F= -.10386249E+04 E0= -.10386249E+04  d E =-.180588E-16  mag=    10.0000
```

There the difference is −1038.6249 − (−1039.6811) = 1.056 eV. The error bar is √(0.016² + 0.551² + 0.007²), which is rounded to 0.55 eV.

Against the pure elements, with E_F = 0, E_f = 1.072 + (1.714) − (−5.676) + (−3)(1.981) = 2.52 ± 0.55 eV. It becomes 2.52 − (0.05) = 2.46 eV when O-rich and 2.52 − (−0.71) = 3.23 eV when O-poor.

##### Its transition levels

Of these states, that at −1 is lowest for every Fermi level in the gap.

### All the formation energies

| Defect | Charge | O-rich (eV) | O-poor (eV) | Error bar (eV) |
|---|---|---|---|---|
| Mn vacancy | −1 | 2.39 | 3.91 | 0.03 |
| Mn vacancy | −4 | 5.45 | 6.97 | 1.16 |
| Mn interstitial | 0 | 2.81 | 1.28 | 0.01 |
| Mn interstitial | −1 | 2.99 | 1.47 | 0.22 |
| Mn-on-Ag antisite | −2 | 1.55 | 0.41 | 0.79 |
| Mn-on-B antisite | −1 | 2.52 | 2.14 | 0.19 |
| Ag vacancy | −1 | 0.95 | 1.34 | 0.03 |
| Ag vacancy | −4 | 3.68 | 4.06 | 1.70 |
| Ag interstitial | +1 | 0.31 | −0.08 | 0.05 |
| Ag interstitial | 0 | 0.40 | 0.01 | 0.01 |
| Ag interstitial | −2 | 0.85 | 0.46 | 0.81 |
| Ag-on-Mn antisite | −1 | 0.87 | 2.02 | 0.03 |
| Ag-on-B antisite | 0 | 1.92 | 2.68 | 0.02 |
| Ag-on-B antisite | −4 | 6.02 | 6.78 | 1.44 |
| B vacancy | 0 | 2.55 | 3.70 | 0.01 |
| B vacancy | −1 | 2.72 | 3.87 | 0.20 |
| B vacancy | −3 | 3.78 | 4.93 | 1.15 |
| B interstitial | +1 | 4.83 | 3.68 | 0.19 |
| B-on-Mn antisite | 0 | 0.36 | 0.75 | 0.04 |
| B-on-Mn antisite | −1 | 0.59 | 0.97 | 0.04 |
| O vacancy | +1 | 1.49 | 0.72 | 0.07 |
| O vacancy | 0 | 1.61 | 0.84 | 0.02 |
| O vacancy | −2 | 2.40 | 1.64 | 0.66 |
| O interstitial | 0 | 2.33 | 3.10 | 0.01 |
| O interstitial | −1 | 1.31 | 2.08 | 0.04 |
| O interstitial | −3 | 2.46 | 3.23 | 0.55 |

These are for a Fermi level at the valence band's top, and each grows by its charge times the Fermi level.

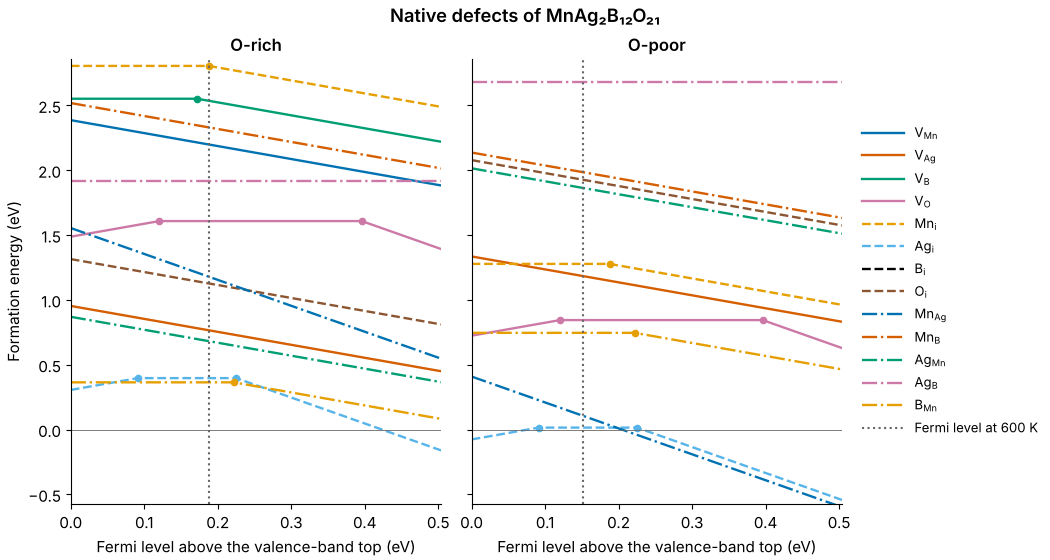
Each defect's formation energy against the Fermi level, in the lowest of the charge states that gave an energy, under O-rich and O-poor conditions. A line's slope is the charge, and a dot is a transition level. Vacancies (V) are solid, interstitials (i) dashed and antisites dash-dotted. The dotted line is the Fermi level at which the undoped crystal is neutral at 600 K. Lines above 2.9 eV or below −0.6 eV are cut off.

| Defect | Transition levels (eV above the valence band's top) |
|---|---|
| Mn vacancy | −1 throughout, of the charges tried |
| Mn interstitial | (0/−1) at 0.19 ± 0.22 |
| Mn-on-Ag antisite | −2 throughout, of the charges tried |
| Mn-on-B antisite | −1 throughout, of the charges tried |
| Ag vacancy | −1 throughout, of the charges tried |
| Ag interstitial | (+1/0) at 0.09 ± 0.05; (0/−2) at 0.22 ± 0.40 |
| Ag-on-Mn antisite | −1 throughout, of the charges tried |
| Ag-on-B antisite | 0 throughout, of the charges tried |
| B vacancy | (0/−1) at 0.17 ± 0.20 (no energy for charge −2) |
| B interstitial | +1 throughout, of the charges tried |
| B-on-Mn antisite | (0/−1) at 0.22 ± 0.05 (doubtful: partly filled orbitals at 0) |
| O vacancy | (+1/0) at 0.12 ± 0.07; (0/−2) at 0.40 ± 0.33 |
| O interstitial | −1 throughout, of the charges tried |

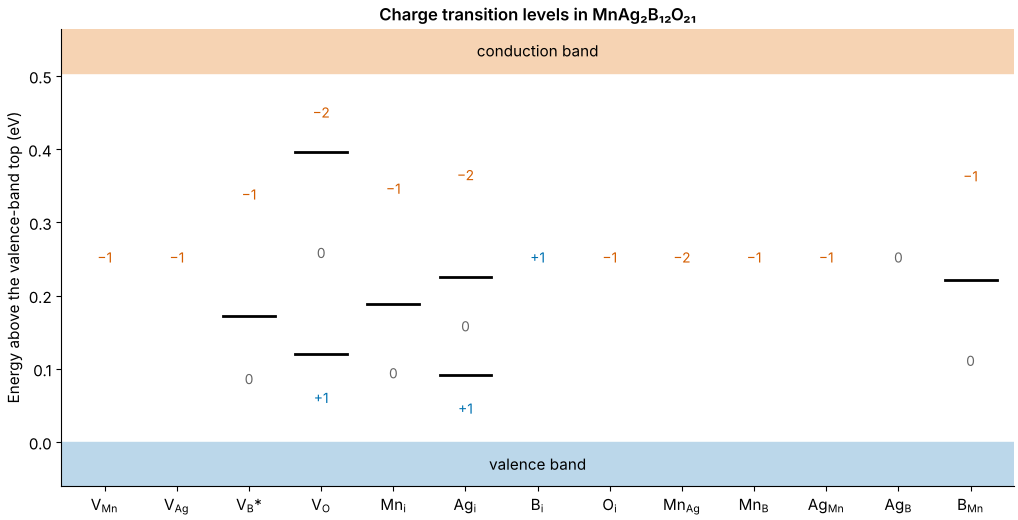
Each defect's transition levels in the gap, as black bars, with the charge that it takes for a Fermi level between them. Only some charges were tried, so a level can be missing, most of all for a dear defect. A defect without a bar keeps one of those charges across the gap, and a range too narrow for a label has none. A star marks one for which some charge gave no energy, so that its levels may be incomplete or misplaced.

### Disorder that keeps the composition

A set of defects that changes neither the composition nor the charge has an energy that depends on no chemical potential or band edge. Its members are far apart, and take the cheapest of their calculated charges that cancel, one for each kind. Where a charge gave no energy, that can force unlikely ones, and the sum is only an upper bound. In its error bar their changes with k add with their signs.

| Set | Defects | Their E_f against the pure elements (eV) | Sum (eV) | For each defect (eV) |
|---|---|---|---|---|
| Ag Frenkel pair | Ag vacancy at −1, Ag interstitial at +1 | (1.54) + (−0.28) | 1.26 ± 0.06 | 0.63 |
| O Frenkel pair | O vacancy at +1, O interstitial at −1 | (1.43) + (1.37) | 2.80 ± 0.08 | 1.40 |
| Schottky set | 2 × Ag vacancy at −4, 12 × B vacancy at −1, Mn vacancy at −1, 21 × O vacancy at +1 | 2 × (4.27) + 12 × (9.21) + (8.85) + 21 × (1.43), with 36 atoms returned to the crystal at −2.342 each | 73.67 ± 4.41 | 2.05 |
| B Frenkel pair | B vacancy at −1, B interstitial at +1 | (9.21) + (−1.66) | 7.55 ± 0.28 | 3.77 |

### A larger supercell

The error bars leave out the supercell's size, so the leading defects were relaxed again in 216 atoms, a cell with edges of 13.35, 13.35 and 13.35 Å. Only the directions in which it grew are tested. Each started from the smaller cell's displacements, with the k-point (0.230, −0.230, −0.250).

The perfect supercell's runs took 71 min of wall time on 16 CPU cores. VASP's last iterations for it, and its energy in eV, were these.

```
       N       E                     dE             d eps       ncg     rms          rms(c)
DAV:   1    -0.207939981190E+04   -0.20794E+04   -0.99204E-05  1224   0.198E-02    0.349E-02
DAV:   2    -0.207939981277E+04   -0.86780E-06   -0.19001E-05  1224   0.778E-03    0.280E-02
DAV:   3    -0.207939981185E+04    0.91991E-06   -0.43723E-06  1224   0.293E-03
   1 F= -.20793998E+04 E0= -.20793998E+04  d E =-.263112E-61  mag=    18.0000

  free  energy   TOTEN  =     -2079.39981185 eV
  energy  without entropy=    -2079.39981185  energy(sigma->0) =    -2079.39981185
```

It printed this electrostatic potential at each atom, as an electron's energy in eV. Its atoms are B 1 to 72, O 73 to 198, Mn 199 to 204 and Ag 205 to 216.

```
       1 -32.2644       2 -32.2708       3 -32.2627       4 -32.2733       5 -32.2713
       6 -32.2689       7 -32.1777       8 -32.1632       9 -32.1685      10 -32.1653
      11 -32.1666      12 -32.1710      13 -32.2767      14 -32.2621      15 -32.2714
      16 -32.2726      17 -32.2699      18 -32.2711      19 -32.1686      20 -32.1692
      21 -32.1701      22 -32.1697      23 -32.1732      24 -32.1624      25 -32.2681
      26 -32.2737      27 -32.2723      28 -32.2707      29 -32.2682      30 -32.2698
      31 -32.1672      32 -32.1704      33 -32.1700      34 -32.1687      35 -32.1632
      36 -32.1724      37 -32.2706      38 -32.2750      39 -32.2699      40 -32.2656
      41 -32.2747      42 -32.2716      43 -32.1628      44 -32.1667      45 -32.1638
      46 -32.1741      47 -32.1748      48 -32.1736      49 -32.2745      50 -32.2728
      51 -32.2764      52 -32.2790      53 -32.2721      54 -32.2679      55 -32.1702
      56 -32.1686      57 -32.1683      58 -32.1682      59 -32.1710      60 -32.1720
      61 -32.2679      62 -32.2704      63 -32.2739      64 -32.2700      65 -32.2722
      66 -32.2786      67 -32.1669      68 -32.1773      69 -32.1747      70 -32.1688
      71 -32.1684      72 -32.1638      73 -76.6814      74 -76.6920      75 -76.6853
      76 -76.6816      77 -76.6786      78 -76.6833      79 -76.6045      80 -76.6069
      81 -76.6002      82 -76.6101      83 -76.5954      84 -76.6122      85 -77.2122
      86 -77.2175      87 -77.2078      88 -77.2382      89 -77.2058      90 -77.2212
      91 -77.1056      92 -77.1082      93 -77.1099      94 -76.6779      95 -76.6893
      96 -76.6816      97 -76.6957      98 -76.6832      99 -76.6818     100 -76.6041
     101 -76.6140     102 -76.6023     103 -76.6072     104 -76.6035     105 -76.6018
     106 -77.2352     107 -77.2204     108 -77.2059     109 -77.2116     110 -77.2138
     111 -77.2303     112 -77.1110     113 -77.1118     114 -77.1154     115 -76.6835
     116 -76.6819     117 -76.6841     118 -76.6796     119 -76.6908     120 -76.6861
     121 -76.6069     122 -76.5999     123 -76.6031     124 -76.6033     125 -76.6140
     126 -76.6079     127 -77.2092     128 -77.2331     129 -77.2276     130 -77.2243
     131 -77.2101     132 -77.2152     133 -77.1125     134 -77.1064     135 -77.1110
     136 -76.6935     137 -76.6756     138 -76.6909     139 -76.6869     140 -76.6867
     141 -76.6880     142 -76.6059     143 -76.6087     144 -76.6103     145 -76.5917
     146 -76.6036     147 -76.6021     148 -77.2013     149 -77.2124     150 -77.2208
     151 -77.2187     152 -77.2339     153 -77.2079     154 -77.1187     155 -77.1171
     156 -77.1051     157 -76.6898     158 -76.6902     159 -76.6843     160 -76.6856
     161 -76.6896     162 -76.6838     163 -76.5993     164 -76.6042     165 -76.6036
     166 -76.6092     167 -76.6018     168 -76.6036     169 -77.2232     170 -77.2178
     171 -77.2352     172 -77.2122     173 -77.2310     174 -77.2119     175 -77.1134
     176 -77.1199     177 -77.1138     178 -76.6852     179 -76.6847     180 -76.6851
     181 -76.6827     182 -76.6895     183 -76.6898     184 -76.6055     185 -76.5938
     186 -76.6032     187 -76.6065     188 -76.6064     189 -76.6027     190 -77.2175
     191 -77.2045     192 -77.2062     193 -77.2115     194 -77.2245     195 -77.2396
     196 -77.1117     197 -77.1160     198 -77.1200     199 -79.8762     200 -79.8703
     201 -79.8676     202 -79.8771     203 -79.8700     204 -79.8757     205 -78.4820
     206 -78.4815     207 -78.4801     208 -78.4828     209 -78.4834     210 -78.4807
     211 -78.4838     212 -78.4806     213 -78.4815     214 -78.4830     215 -78.4838
     216 -78.4814
```

#### The Mn-on-Ag antisite at −2

VASP's energies, step by step, were these.

```
   1 F= -.20667309E+04 E0= -.20667227E+04  d E =-.164013E-01  mag=    16.0000
   1 F= -.20637169E+04 E0= -.20637101E+04  d E =-.206372E+04  mag=    16.0000
   2 F= -.20695392E+04 E0= -.20695324E+04  d E =-.206954E+04  mag=    16.0000
   3 F= -.20656917E+04 E0= -.20656875E+04  d E =-.206569E+04  mag=    16.0000
   4 F= -.20705605E+04 E0= -.20705562E+04  d E =-.207056E+04  mag=    16.0000
   5 F= -.20689097E+04 E0= -.20689058E+04  d E =-.206891E+04  mag=    16.0000
   6 F= -.20712059E+04 E0= -.20712022E+04  d E =-.207121E+04  mag=    16.0000
   7 F= -.20713045E+04 E0= -.20713019E+04  d E =-.207130E+04  mag=    16.0000
   8 F= -.20705717E+04 E0= -.20705694E+04  d E =-.207057E+04  mag=    16.0000
   9 F= -.20714909E+04 E0= -.20714885E+04  d E =-.207149E+04  mag=    16.0000
  10 F= -.20708699E+04 E0= -.20708692E+04  d E =-.207087E+04  mag=    16.0000
  11 F= -.20715165E+04 E0= -.20715129E+04  d E =-.207152E+04  mag=    16.0000
  12 F= -.20713250E+04 E0= -.20713247E+04  d E =-.207133E+04  mag=    16.0000
  13 F= -.20717110E+04 E0= -.20717098E+04  d E =-.207171E+04  mag=    16.0000
  14 F= -.20716675E+04 E0= -.20716662E+04  d E =-.207167E+04  mag=    16.0000
  15 F= -.20717117E+04 E0= -.20717094E+04  d E =-.207171E+04  mag=    16.0000
  16 F= -.20716124E+04 E0= -.20716110E+04  d E =-.207161E+04  mag=    16.0000
  17 F= -.20717237E+04 E0= -.20717224E+04  d E =-.207172E+04  mag=    16.0000
  18 F= -.20715894E+04 E0= -.20715893E+04  d E =-.207159E+04  mag=    16.0000
  19 F= -.20717348E+04 E0= -.20717345E+04  d E =-.207173E+04  mag=    16.0000
  20 F= -.20716733E+04 E0= -.20716733E+04  d E =-.207167E+04  mag=    16.0000
  21 F= -.20717440E+04 E0= -.20717440E+04  d E =-.207174E+04  mag=    16.0000
  22 F= -.20717085E+04 E0= -.20717085E+04  d E =-.207171E+04  mag=    16.0000
  23 F= -.20717567E+04 E0= -.20717567E+04  d E =-.207176E+04  mag=    16.0000
  24 F= -.20717149E+04 E0= -.20717149E+04  d E =-.207171E+04  mag=    16.0000
  25 F= -.20717618E+04 E0= -.20717618E+04  d E =-.207176E+04  mag=    16.0000
  26 F= -.20717414E+04 E0= -.20717413E+04  d E =-.207174E+04  mag=    16.0000
  27 F= -.20717729E+04 E0= -.20717729E+04  d E =-.207177E+04  mag=    16.0000
  28 F= -.20717583E+04 E0= -.20717583E+04  d E =-.207176E+04  mag=    16.0000
  29 F= -.20717607E+04 E0= -.20717607E+04  d E =-.207176E+04  mag=    16.0000
  30 F= -.20717424E+04 E0= -.20717424E+04  d E =-.207174E+04  mag=    16.0000
  31 F= -.20717465E+04 E0= -.20717465E+04  d E =-.207175E+04  mag=    16.0000
  32 F= -.20716668E+04 E0= -.20716668E+04  d E =-.207167E+04  mag=    16.0000
  33 F= -.20717159E+04 E0= -.20717159E+04  d E =-.207172E+04  mag=    16.0000
  34 F= -.20717522E+04 E0= -.20717522E+04  d E =-.207175E+04  mag=    16.0000
   1 F= -.20717535E+04 E0= -.20717535E+04  d E =-.910027E-07  mag=    16.0000
   1 F= -.20717736E+04 E0= -.20717736E+04  d E =-.546708E-07  mag=    16.0000

  free  energy   TOTEN  =     -2071.77356040 eV
  energy  without entropy=    -2071.77356034  energy(sigma->0) =    -2071.77356037
```

Its potentials at the atoms were these. Its atoms are B 1 to 72, O 73 to 198, Mn 199 to 205 and Ag 206 to 216.

```
       1 -32.3713       2 -32.0007       3 -32.4876       4 -32.4235       5 -31.9779
       6 -31.9790       7 -32.2534       8 -32.2110       9 -32.0250      10 -32.0233
      11 -32.2435      12 -32.0523      13 -31.7592      14 -32.4612      15 -32.1565
      16 -31.8823      17 -32.4606      18 -32.4538      19 -32.0845      20 -32.4801
      21 -32.4517      22 -32.4681      23 -31.9563      24 -32.4640      25 -32.1698
      26 -32.3603      27 -31.8991      28 -31.7696      29 -32.3638      30 -32.3753
      31 -31.9525      32 -32.0980      33 -32.2093      34 -32.1945      35 -32.4886
      36 -32.1947      37 -32.4915      38 -32.0231      39 -32.4230      40 -32.3756
      41 -32.0345      42 -32.0280      43 -32.2466      44 -32.2505      45 -32.0433
      46 -32.0363      47 -32.2134      48 -32.0266      49 -31.8789      50 -32.3881
      51 -31.7634      52 -32.1739      53 -32.3848      54 -32.3763      55 -32.5037
      56 -31.9601      57 -32.2157      58 -32.2187      59 -32.0835      60 -32.2178
      61 -32.4146      62 -31.8346      63 -32.3703      64 -32.4821      65 -31.8485
      66 -31.8495      67 -32.2028      68 -32.2366      69 -32.0718      70 -32.0820
      71 -32.2428      72 -32.0647      73 -76.3943      74 -76.7629      75 -76.5091
      76 -76.7636      77 -76.7723      78 -76.5251      79 -76.4651      80 -76.7059
      81 -76.4926      82 -76.7024      83 -76.7355      84 -76.4583      85 -77.3525
      86 -77.3796      87 -77.3676      88 -75.8990      89 -76.7309      90 -76.6739
      91 -77.1004      92 -77.1012      93 -77.1058      94 -76.7372      95 -77.0671
      96 -76.7584      97 -77.0770      98 -77.0566      99 -77.0201     100 -76.9159
     101 -76.3136     102 -76.9166     103 -76.5440     104 -76.8037     105 -76.9157
     106 -76.0061     107 -76.0099     108 -76.0265     109 -77.3908     110 -77.3815
     111 -77.3937     112 -77.6186     113 -77.1076     114 -77.5914     115 -76.7580
     116 -76.5362     117 -77.0192     118 -76.5369     119 -76.5480     120 -76.7441
     121 -76.6379     122 -76.7942     123 -76.6312     124 -76.3053     125 -76.5509
     126 -76.6458     127 -76.6244     128 -76.6318     129 -76.6207     130 -77.3688
     131 -77.4194     132 -77.3943     133 -77.0856     134 -77.5883     135 -77.0949
     136 -76.5137     137 -76.7267     138 -76.5312     139 -76.7513     140 -76.7321
     141 -76.4035     142 -76.4203     143 -76.7235     144 -76.4160     145 -76.7033
     146 -76.6950     147 -76.4275     148 -77.3761     149 -77.3629     150 -77.3831
     151 -76.7390     152 -76.6842     153 -75.8917     154 -77.1023     155 -77.1180
     156 -77.0985     157 -77.0350     158 -76.4476     159 -76.7465     160 -76.4304
     161 -76.4513     162 -76.7585     163 -76.7183     164 -76.5444     165 -76.7312
     166 -76.8273     167 -76.3185     168 -76.7128     169 -76.6584     170 -76.6485
     171 -76.6457     172 -77.4093     173 -77.3813     174 -77.3942     175 -77.0983
     176 -77.0773     177 -77.1053     178 -76.5070     179 -76.8234     180 -76.3908
     181 -76.8137     182 -76.8074     183 -76.4980     184 -76.5023     185 -76.6996
     186 -76.4786     187 -76.7261     188 -76.7033     189 -76.4936     190 -77.3807
     191 -77.3695     192 -77.3556     193 -76.6678     194 -75.8978     195 -76.7550
     196 -77.1130     197 -77.1014     198 -77.1073     199 -78.2690     200 -80.0043
     201 -77.2052     202 -80.0008     203 -78.2897     204 -79.9886     205 -78.2839
     206 -78.4967     207 -78.3345     208 -78.5843     209 -78.4409     210 -78.5857
     211 -78.5302     212 -78.3553     213 -78.3459     214 -78.5801     215 -78.5392
     216 -78.3184
```

The difference from the perfect cell is −2071.7736 − (−2079.3998) = 7.626 eV, and E_corr = 1.074 − (−2)(−0.296) = +0.483 eV. So the formation energy changes by (8.109) − (7.543) = +0.57 eV. That is so large that the two runs may have ended in different states. The relaxation took 178 min of wall time on 60 CPU cores.

#### The Ag interstitial at +1

VASP's energies, step by step, were these.

```
   1 F= -.21000323E+04 E0= -.21000323E+04  d E =-.438819E-14  mag=    17.9914
   1 F= -.20983136E+04 E0= -.20983136E+04  d E =-.209831E+04  mag=    17.9985
   2 F= -.21016557E+04 E0= -.21016557E+04  d E =-.210166E+04  mag=    18.0001
   3 F= -.21001449E+04 E0= -.21001449E+04  d E =-.210014E+04  mag=    18.0001
   4 F= -.21019611E+04 E0= -.21019611E+04  d E =-.210196E+04  mag=    17.9998
   5 F= -.21012852E+04 E0= -.21012852E+04  d E =-.210129E+04  mag=    18.0014
   6 F= -.21021994E+04 E0= -.21021994E+04  d E =-.210220E+04  mag=    18.0000
   7 F= -.21025280E+04 E0= -.21025280E+04  d E =-.210253E+04  mag=    18.0001
   8 F= -.21018999E+04 E0= -.21018999E+04  d E =-.210190E+04  mag=    18.0002
   9 F= -.21028251E+04 E0= -.21028251E+04  d E =-.210283E+04  mag=    17.9995
  10 F= -.21027392E+04 E0= -.21027392E+04  d E =-.210274E+04  mag=    17.9999
  11 F= -.21029134E+04 E0= -.21029134E+04  d E =-.210291E+04  mag=    17.9993
  12 F= -.21027808E+04 E0= -.21027808E+04  d E =-.210278E+04  mag=    17.9999
  13 F= -.21029506E+04 E0= -.21029506E+04  d E =-.210295E+04  mag=    18.0001
  14 F= -.21028759E+04 E0= -.21028759E+04  d E =-.210288E+04  mag=    18.0001
  15 F= -.21029439E+04 E0= -.21029439E+04  d E =-.210294E+04  mag=    18.0001
  16 F= -.21029448E+04 E0= -.21029448E+04  d E =-.210294E+04  mag=    17.9997
  17 F= -.21029246E+04 E0= -.21029246E+04  d E =-.210292E+04  mag=    18.0006
  18 F= -.21029631E+04 E0= -.21029631E+04  d E =-.210296E+04  mag=    17.9997
  19 F= -.21029012E+04 E0= -.21029012E+04  d E =-.210290E+04  mag=    18.0002
  20 F= -.21029597E+04 E0= -.21029597E+04  d E =-.210296E+04  mag=    17.9997
  21 F= -.21029492E+04 E0= -.21029492E+04  d E =-.210295E+04  mag=    18.0003
  22 F= -.21029530E+04 E0= -.21029530E+04  d E =-.210295E+04  mag=    17.9999
  23 F= -.21029295E+04 E0= -.21029295E+04  d E =-.210293E+04  mag=    17.9997
  24 F= -.21029564E+04 E0= -.21029564E+04  d E =-.210296E+04  mag=    17.9998
  25 F= -.21029338E+04 E0= -.21029338E+04  d E =-.210293E+04  mag=    17.9999
   1 F= -.21029568E+04 E0= -.21029568E+04  d E =-.129538E-15  mag=    18.0000

  free  energy   TOTEN  =     -2102.95683535 eV
  energy  without entropy=    -2102.95683535  energy(sigma->0) =    -2102.95683535
```

Its potentials at the atoms were these. Its atoms are B 1 to 72, O 73 to 198, Mn 199 to 204 and Ag 205 to 217.

```
       1 -32.1552       2 -32.0971       3 -32.1331       4 -32.1611       5 -32.2194
       6 -32.1461       7 -32.1377       8 -32.0972       9 -32.1562      10 -32.0581
      11 -32.1100      12 -31.9692      13 -32.3285      14 -32.1162      15 -32.3150
      16 -32.3124      17 -32.1192      18 -32.2194      19 -32.2674      20 -32.2802
      21 -32.2340      22 -31.9769      23 -32.2842      24 -32.0263      25 -32.0973
      26 -32.1085      27 -32.1047      28 -32.1172      29 -32.2259      30 -32.1329
      31 -32.0190      32 -32.0221      33 -32.0490      34 -32.2356      35 -31.9968
      36 -31.9775      37 -32.0890      38 -32.1914      39 -32.1028      40 -32.0855
      41 -32.1628      42 -32.1292      43 -31.9564      44 -31.9830      45 -31.9894
      46 -32.1686      47 -31.9689      48 -32.0398      49 -32.1463      50 -32.2516
      51 -32.1152      52 -32.1164      53 -32.1483      54 -32.1133      55 -32.0117
      56 -32.0001      57 -31.9769      58 -32.0399      59 -32.0150      60 -32.2452
      61 -32.2588      62 -32.1565      63 -32.2761      64 -32.2496      65 -32.1063
      66 -32.2034      67 -32.0816      68 -32.0845      69 -32.0357      70 -31.9636
      71 -32.0939      72 -32.1599      73 -76.7632      74 -76.5302      75 -76.7499
      76 -76.5301      77 -76.6335      78 -76.7635      79 -76.5069      80 -76.5365
      81 -76.4345      82 -76.5612      83 -76.5121      84 -76.5078      85 -77.1300
      86 -77.0957      87 -77.0845      88 -77.1672      89 -77.1653      90 -77.1522
      91 -77.0138      92 -77.0566      93 -77.0609      94 -77.0132      95 -76.5228
      96 -77.0242      97 -76.5547      98 -76.6923      99 -77.0045     100 -76.4034
     101 -76.8943     102 -76.4794     103 -76.8702     104 -76.8968     105 -76.5988
     106 -77.1285     107 -77.1262     108 -77.0927     109 -77.1015     110 -77.1268
     111 -77.0837     112 -76.9543     113 -77.1525     114 -77.1525     115 -76.5353
     116 -76.5581     117 -76.5415     118 -76.6647     119 -76.5539     120 -76.5525
     121 -76.6002     122 -76.4364     123 -76.4042     124 -76.4582     125 -76.4603
     126 -76.5085     127 -77.1558     128 -77.1217     129 -77.0924     130 -77.1005
     131 -77.0881     132 -77.1028     133 -77.1472     134 -76.9469     135 -76.9708
     136 -76.5055     137 -76.5363     138 -76.5023     139 -76.6577     140 -76.5461
     141 -76.5183     142 -76.4999     143 -76.4246     144 -76.4972     145 -76.4057
     146 -76.4239     147 -76.4510     148 -77.1456     149 -77.0917     150 -77.1575
     151 -77.0802     152 -77.0953     153 -77.0649     154 -77.0794     155 -76.9223
     156 -76.9348     157 -76.5116     158 -76.6787     159 -76.5227     160 -76.5462
     161 -76.5466     162 -76.5297     163 -76.5057     164 -76.4698     165 -76.6049
     166 -76.4732     167 -76.4608     168 -76.4061     169 -77.0955     170 -77.0973
     171 -77.1355     172 -77.0911     173 -77.1363     174 -77.0864     175 -76.9746
     176 -76.9413     177 -76.9362     178 -76.5552     179 -76.6277     180 -76.5261
     181 -76.5133     182 -76.5470     183 -76.5287     184 -76.4484     185 -76.6151
     186 -76.5052     187 -76.5926     188 -76.6111     189 -76.4882     190 -77.0846
     191 -77.0903     192 -77.1112     193 -77.1126     194 -77.0955     195 -77.0650
     196 -76.9057     197 -77.0052     198 -76.9945     199 -79.7685     200 -79.7586
     201 -79.7497     202 -79.7600     203 -79.7562     204 -79.7541     205 -78.3441
     206 -78.5220     207 -78.3328     208 -79.1942     209 -78.3452     210 -78.3097
     211 -78.3622     212 -78.3140     213 -78.3419     214 -78.2943     215 -78.3434
     216 -78.4231     217 -79.1636
```

The difference from the perfect cell is −2102.9568 − (−2079.3998) = −23.557 eV, and E_corr = 0.269 − (+1)(−0.061) = +0.329 eV. So the formation energy changes by (−23.228) − (−23.299) = +0.07 eV. The relaxation took 99 min of wall time on 16 CPU cores.

The tables and diagrams keep the smaller cell's energies, so that all the defects are treated alike.

### Equilibrium

A charge state's concentration is its sites per cm³ times exp(−E_f/kT), held below the number of sites, which a defect's charges share, and the Fermi level is where all charges cancel. Different defects don't compete for a site. Only the chosen site and its equivalents are counted. The entropy of vibrations and of spins is left out, as are clusters of defects. Free carriers follow Boltzmann's statistics in one parabolic valley, whose mass comes from the curvatures along x, y and z at the band's very edge. Those are taken from the calculation that relaxed the crystal with no Hubbard term and parallel spins. In a band this undercounts the states, and so the carriers, if there are several valleys, other bands near the edge, or a heavy direction between the axes. For holes the inverse masses along x, y and z are 0.336, 0.336 and 0.147, so the mass is (1² × 2.98 × 2.98 × 6.80)^(1/3) = 3.92, where the first factor is the edge's degeneracy. For electrons the inverse masses along x, y and z are 0.157, 0.157 and 0.084, so the mass is (2² × 6.37 × 6.37 × 11.90)^(1/3) = 12.45, where the first factor is the edge's degeneracy. With a net moment each edge is taken to have one spin, so a band offers (2πmkT/h²)^(3/2) states, which at 600 K is 2.8×10²⁰ cm⁻³ for holes and 1.6×10²¹ cm⁻³ for electrons. The temperatures are chosen to show the trend, and aren't a recipe for growth. The crystal may not survive the higher ones.

#### O-rich

|  | 450 K | 600 K | 750 K | 900 K | E_f at 600 K (eV) |
|---|---|---|---|---|---|
| Fermi level (eV) | 0.20 | 0.19 | 0.18 | 0.17 |  |
| Ag interstitial at 0 (cm⁻³) | 6.0×10¹⁷ | 7.8×10¹⁸ | 3.6×10¹⁹ | 9.9×10¹⁹ | 0.40 |
| B-on-Mn antisite at 0 (cm⁻³) | 2.3×10¹⁷ | 2.4×10¹⁸ | 9.9×10¹⁸ | 2.5×10¹⁹ | 0.36 |
| Ag interstitial at −2 (cm⁻³) | 2.0×10¹⁷ | 1.9×10¹⁸ | 8.0×10¹⁸ | 2.3×10¹⁹ | 0.47 |
| B-on-Mn antisite at −1 (cm⁻³) | 1.4×10¹⁷ | 1.3×10¹⁸ | 4.9×10¹⁸ | 1.2×10¹⁹ | 0.40 |
| Ag interstitial at +1 (cm⁻³) | 3.3×10¹⁶ | 1.2×10¹⁸ | 9.6×10¹⁸ | 3.7×10¹⁹ | 0.49 |
| Ag-on-Mn antisite at −1 (cm⁻³) | 9.6×10¹³ | 5.2×10¹⁵ | 6.1×10¹⁶ | 3.2×10¹⁷ | 0.68 |
| Ag vacancy at −1 (cm⁻³) | 2.2×10¹³ | 2.1×10¹⁵ | 3.3×10¹⁶ | 2.2×10¹⁷ | 0.77 |
| O interstitial at −1 (cm⁻³) | 2.0×10⁹ | 1.9×10¹² | 1.2×10¹⁴ | 2.1×10¹⁵ | 1.13 |
| Mn-on-Ag antisite at −2 (cm⁻³) | 7.8×10⁸ | 7.0×10¹¹ | 4.7×10¹³ | 8.2×10¹⁴ | 1.18 |
| O vacancy at 0 (cm⁻³) | 1.6×10⁴ | 5.2×10⁸ | 2.6×10¹¹ | 1.6×10¹³ | 1.61 |
| O vacancy at +1 (cm⁻³) | 1.9×10³ | 1.4×10⁸ | 1.1×10¹¹ | 9.0×10¹² | 1.68 |
| Ag-on-B antisite at 0 (cm⁻³) | 5.5×10⁰ | 1.3×10⁶ | 2.2×10⁹ | 3.0×10¹¹ | 1.92 |
| O interstitial at −3 (cm⁻³) | 9.5×10⁰ | 6.1×10⁵ | 5.5×10⁸ | 5.7×10¹⁰ | 1.90 |
| O vacancy at −2 (cm⁻³) | under 1 | 1.7×10⁵ | 2.9×10⁸ | 4.5×10¹⁰ | 2.02 |
| Free holes (cm⁻³) | 9.4×10¹⁷ | 7.3×10¹⁸ | 2.5×10¹⁹ | 5.8×10¹⁹ |  |
| Free electrons (cm⁻³) | 4.3×10¹⁷ | 3.5×10¹⁸ | 1.4×10¹⁹ | 3.7×10¹⁹ |  |
| Fermi level after cooling to 300 K (eV) | 0.18 | 0.17 | 0.17 | 0.17 |  |
| Free holes after cooling (cm⁻³) | 9.1×10¹⁶ | 1.5×10¹⁷ | 1.5×10¹⁷ | 1.5×10¹⁷ |  |
| Free electrons after cooling (cm⁻³) | 2.0×10¹⁵ | 1.2×10¹⁵ | 1.2×10¹⁵ | 1.2×10¹⁵ |  |

For example, the Ag interstitial at 0 has 1.7×10²² sites per cm³, and at 600 K it costs 0.397 eV, where kT is 0.0517 eV. That gives 7.8×10¹⁸ cm⁻³.

The neutrality was solved again 300 times, with each formation energy drawn independently from its error bar. The middle 68% of those put the Fermi level at 600 K at −0.11 to 0.20 eV and the Ag interstitial at 0 at 5.8×10¹⁸ to 9.0×10¹⁸ cm⁻³, and after cooling gave 1.2×10¹⁷ to 2.3×10²¹ free holes and 7.9×10¹⁰ to 1.5×10¹⁵ free electrons per cm³.

#### O-poor

|  | 450 K | 600 K | 750 K | 900 K | E_f at 600 K (eV) |
|---|---|---|---|---|---|
| Fermi level (eV) | 0.16 | 0.15 | 0.15 | 0.14 |  |
| Ag interstitial at 0 (cm⁻³) | 6.2×10²¹ | 6.2×10²¹ | 6.0×10²¹ | 5.8×10²¹ | 0.01 |
| Ag interstitial at +1 (cm⁻³) | 1.2×10²¹ | 1.9×10²¹ | 2.6×10²¹ | 3.1×10²¹ | 0.07 |
| Mn-on-Ag antisite at −2 (cm⁻³) | 4.2×10²⁰ | 6.2×10²⁰ | 7.8×10²⁰ | 9.0×10²⁰ | 0.11 |
| Ag interstitial at −2 (cm⁻³) | 1.7×10²⁰ | 3.5×10²⁰ | 5.2×10²⁰ | 6.7×10²⁰ | 0.16 |
| B-on-Mn antisite at 0 (cm⁻³) | 1.2×10¹³ | 1.5×10¹⁵ | 2.7×10¹⁶ | 1.8×10¹⁷ | 0.75 |
| O vacancy at 0 (cm⁻³) | 5.8×10¹² | 1.3×10¹⁵ | 3.5×10¹⁶ | 3.1×10¹⁷ | 0.84 |
| O vacancy at +1 (cm⁻³) | 2.3×10¹² | 7.4×10¹⁴ | 2.4×10¹⁶ | 2.4×10¹⁷ | 0.87 |
| B-on-Mn antisite at −1 (cm⁻³) | 2.2×10¹² | 3.8×10¹⁴ | 8.3×10¹⁵ | 6.5×10¹⁶ | 0.82 |
| Ag vacancy at −1 (cm⁻³) | 3.4×10⁸ | 6.2×10¹¹ | 5.6×10¹³ | 1.1×10¹⁵ | 1.18 |
| Mn interstitial at 0 (cm⁻³) | 8.2×10⁷ | 3.1×10¹¹ | 4.3×10¹³ | 1.2×10¹⁵ | 1.28 |
| Mn interstitial at −1 (cm⁻³) | 3.6×10⁷ | 1.5×10¹¹ | 2.3×10¹³ | 6.3×10¹⁴ | 1.31 |
| O vacancy at −2 (cm⁻³) | 2.4×10⁷ | 1.0×10¹¹ | 1.5×10¹³ | 4.3×10¹⁴ | 1.33 |
| Ag-on-Mn antisite at −1 (cm⁻³) | 4.1×10⁰ | 6.1×10⁵ | 7.6×10⁸ | 8.9×10¹⁰ | 1.86 |
| O interstitial at −1 (cm⁻³) | 1.6×10⁰ | 3.6×10⁵ | 5.7×10⁸ | 7.8×10¹⁰ | 1.93 |
| Free holes (cm⁻³) | 3.2×10¹⁸ | 1.5×10¹⁹ | 4.0×10¹⁹ | 8.2×10¹⁹ |  |
| Free electrons (cm⁻³) | 1.3×10¹⁷ | 1.7×10¹⁸ | 8.6×10¹⁸ | 2.6×10¹⁹ |  |
| Fermi level after cooling to 300 K (eV) | 0.14 | 0.14 | 0.13 | 0.13 |  |
| Free holes after cooling (cm⁻³) | 3.7×10¹⁷ | 5.0×10¹⁷ | 6.0×10¹⁷ | 6.7×10¹⁷ |  |
| Free electrons after cooling (cm⁻³) | 5.0×10¹⁴ | 3.6×10¹⁴ | 3.1×10¹⁴ | 2.7×10¹⁴ |  |

The neutrality was solved again 300 times, with each formation energy drawn independently from its error bar. The middle 68% of those put the Fermi level at 600 K at −0.12 to 0.22 eV and the Ag interstitial at 0 at 1.7×10²⁰ to 6.6×10²¹ cm⁻³, and after cooling gave 8.1×10¹⁶ to 8.5×10²¹ free holes and 2.2×10¹⁰ to 2.2×10¹⁵ free electrons per cm³.

When O-poor, the Ag interstitial at 0 fills 37% of the sites equivalent to its own at 600 K, which is beyond the dilute limit, so the figures only show that such disorder is easy.

In cooling, each kind of defect keeps the number that it had when hot, and only its charge changes.

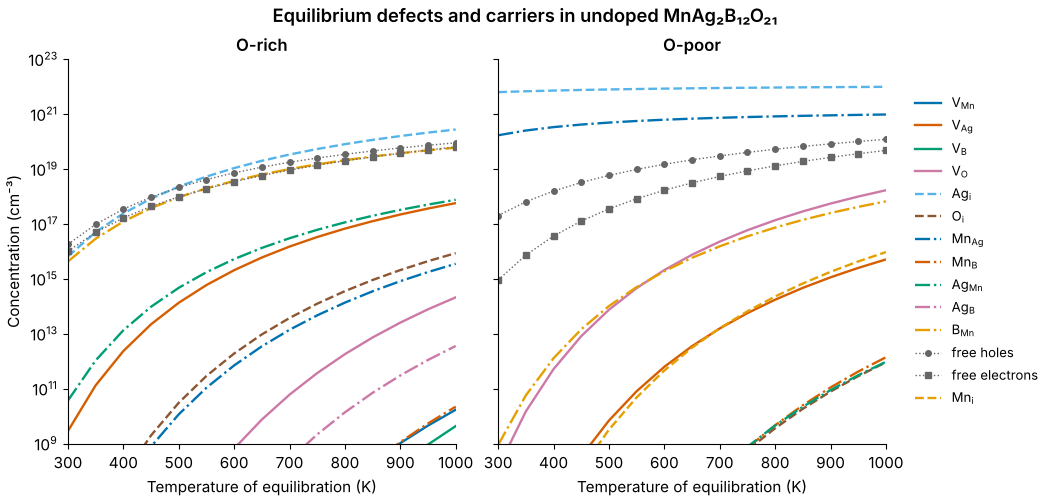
The concentrations of defects, summed over their charge states, and of carriers, if the crystal reaches equilibrium at each temperature. The formation energies and chemical potentials are those at 0 K. Two defects that compensate each other have nearly the same curve, so one can hide the other. What stays below the axis is left out.

### Limits on doping

Doping moves the Fermi level towards a band, which makes the defects of opposite sign cheaper, and it stops where one of them costs nothing. Each limit is taken at the point of the chemical potentials' region that favours it most, which a linear programme finds, and which can lie between corners. For p-type doping that is Δμ = −6.46 eV for Mn, −0.59 eV for Ag, −6.49 eV for B and 0.05 eV for O. For n-type doping that is Δμ = −6.46 eV for Mn, −0.59 eV for Ag, −6.49 eV for B and 0.05 eV for O. No native donor forbids p-type doping under the best conditions: the first, the Ag interstitial at +1, would cost nothing only with the Fermi level 0.31 eV inside the band. Even under the best conditions for n-type doping, the Ag interstitial at −2 costs nothing once the Fermi level rises to 0.42 eV, which is 0.08 eV short of the conduction band. This says nothing of whether a suitable dopant exists.

### Limits

The supercell has 108 atoms. In 216 atoms the energy changed by +0.57 eV for the Mn-on-Ag antisite at −2 and +0.07 eV for the Ag interstitial at +1. Each kind was calculated on one site, from one start for each charge, except for the few that were started again, where the lowest corrected formation energy counts. Clusters and impurities are left out, so the commonest defect is only that among defects of single atoms. The crystal has covalent B–O bonds, so a defect of a whole bonded group, which wasn't tried, could be cheaper. The diagrams, the sets and the equilibrium lack the B vacancy at −2 and B-on-Ag antisite at −1, for which no run reached a usable energy. In 26 of the states that count the energy had nearly stopped falling, but a force of over 0.1 eV/Å was left. The B-on-Ag antisite has no usable state. The error bars cover the k-points, the charge correction and the unfinished relaxation, and leave out the cell's size, the functional and any lower minimum that no start found. The gap of 0.50 eV is that of r²SCAN+rVV10+U, against 2.02 eV in HSE06, and the free carriers and doping limits depend on it. Charges beyond those listed weren't tried. Semilocal DFT tends to bind holes on anions too weakly. Self-trapping wasn't tried. In so narrow a gap a defect's own level is hard to tell from a band's, so a state that was counted as the one may be the other. The filling of the shells with U wasn't controlled, so part of an energy's change with k may be a change of filling. Spin–orbit coupling is left out. The balance between an ion's charges, and so the levels and chemical potentials, depends on U. The ions' moments start parallel. A Hubbard term is added, with U − J = 1.6 eV on the d shell of Mn (fitted so that the shell has HSE06's moment), in the crystal and in every phase that holds that element.

The Mn-on-B antisite seemed to leave an electron in a band at 0, but a hole in a further run at +1, so it's probably at one of those, neither of which is counted, and cheaper than the state listed at −1; its levels and formation energy are therefore probably wrong.

### A later check

The B-on-Mn antisite at 0 has partly filled orbitals, one of which is a band's, so its carrier may be free rather than bound, and its concentration is doubtful.

Further known sources of error: the electrons' incomplete convergence.

